# Simulated properties of SrEuCdSe3O9, polymorph F3

The nominal charges in SrEuCdSe3O9 are Sr +2, Eu +2, Cd +2, Se +4 and O -2. A structure search gave the polymorphs and their orderings their names. “The learned potential” is the interatomic potential of that search. Our DFT code, like VASP, is a plane-wave DFT code. r²SCAN+EpsX is a hybrid whose share of exact exchange is set by the crystal's calculated ε∞. These logs supplement a report on the compound, whose other calculations supply the inputs that aren't derived here.

F3-27, an ordering of polymorph F3, as relaxed in r²SCAN+rVV10 with no U, in fractional coordinates:
P1; a 6.568, b 7.011, c 19.512, α 92.0, β 92.1, γ 101.1
Sr 0.498 0.816 0.825
Sr 0.049 0.885 0.311
Sr 0.512 0.698 0.180
Sr 0.822 0.967 0.517
Eu 0.672 0.327 0.350
Eu 0.338 0.177 0.660
Eu 0.957 0.597 0.689
Eu 0.193 0.536 0.488
Cd 0.657 0.505 0.986
Cd 0.132 0.285 0.855
Cd 0.878 0.320 0.165
Cd 0.366 0.996 0.017
Se 0.688 0.435 0.535
Se 0.820 0.032 0.967
Se 0.004 0.708 0.875
Se 0.606 0.341 0.814
Se 0.834 0.058 0.703
Se 0.463 0.703 0.641
Se 0.185 0.408 0.035
Se 0.325 0.063 0.470
Se 0.545 0.794 0.363
Se 0.176 0.418 0.300
Se 0.414 0.150 0.188
Se 0.958 0.820 0.105
O 0.209 0.185 0.529
O 0.263 0.507 0.622
O 0.022 0.251 0.735
O 0.972 0.980 0.638
O 0.698 0.293 0.603
O 0.446 0.836 0.570
O 0.499 0.479 0.873
O 0.623 0.828 0.966
O 0.885 0.629 0.557
O 0.243 0.253 0.971
O 0.952 0.511 0.925
O 0.827 0.079 0.882
O 0.344 0.825 0.700
O 0.396 0.152 0.802
O 0.218 0.851 0.914
O 0.118 0.599 0.810
O 0.838 0.874 0.757
O 0.585 0.464 0.741
O 0.673 0.190 0.998
O 0.430 0.485 0.070
O 0.582 0.358 0.219
O 0.584 0.067 0.135
O 0.158 0.561 0.232
O 0.089 0.235 0.091
O 0.053 0.530 0.361
O 0.130 0.868 0.449
O 0.218 0.815 0.101
O 0.814 0.322 0.475
O 0.556 0.648 0.431
O 0.314 0.201 0.400
O 0.841 0.578 0.097
O 0.978 0.226 0.276
O 0.737 0.990 0.385
O 0.919 0.865 0.188
O 0.417 0.004 0.256
O 0.667 0.679 0.303
Sr has 8 or 9 O at 2.51–3.07 Å (uncounted ones from 3.05); Eu has 8 or 9 O at 2.54–3.05 Å (uncounted ones from 3.11); Cd has 6 or 7 O at 2.18–2.66 Å; Se has 3 O at 1.68–1.73 Å.
By those neighbours, the Sr polyhedra share edges with one another and form isolated groups and chains; the Eu polyhedra share corners and edges with one another and form sheets; the Cd polyhedra share corners with one another and form sheets; no two Se share an anion. All the bonds between cations and anions together form a three-dimensional network.

F3-1, one ordering of polymorph F3, as partly relaxed in r²SCAN+rVV10 with no U, in fractional coordinates:
P1; a 6.553, b 6.995, c 19.484, α 92.0, β 91.9, γ 100.9
Sr 0.497 0.814 0.826
Sr 0.338 0.175 0.658
Sr 0.824 0.965 0.515
Sr 0.959 0.597 0.688
Eu 0.678 0.328 0.349
Eu 0.048 0.884 0.310
Eu 0.510 0.700 0.180
Eu 0.196 0.533 0.486
Cd 0.654 0.504 0.988
Cd 0.132 0.284 0.856
Cd 0.874 0.315 0.166
Cd 0.361 0.994 0.018
Se 0.691 0.435 0.533
Se 0.817 0.032 0.969
Se 0.002 0.707 0.876
Se 0.606 0.341 0.816
Se 0.835 0.060 0.703
Se 0.464 0.701 0.640
Se 0.182 0.408 0.037
Se 0.328 0.062 0.467
Se 0.544 0.792 0.361
Se 0.181 0.421 0.299
Se 0.407 0.148 0.188
Se 0.953 0.818 0.106
O 0.209 0.182 0.527
O 0.267 0.507 0.620
O 0.024 0.248 0.736
O 0.963 0.976 0.638
O 0.703 0.297 0.603
O 0.452 0.838 0.570
O 0.499 0.478 0.875
O 0.621 0.827 0.967
O 0.888 0.629 0.554
O 0.242 0.255 0.972
O 0.951 0.513 0.928
O 0.827 0.079 0.884
O 0.348 0.824 0.700
O 0.399 0.150 0.804
O 0.215 0.853 0.914
O 0.118 0.597 0.812
O 0.834 0.875 0.757
O 0.583 0.464 0.743
O 0.668 0.189 0.998
O 0.427 0.482 0.073
O 0.577 0.355 0.220
O 0.579 0.064 0.135
O 0.158 0.562 0.230
O 0.083 0.231 0.091
O 0.052 0.530 0.360
O 0.132 0.868 0.445
O 0.215 0.812 0.103
O 0.815 0.319 0.473
O 0.560 0.647 0.429
O 0.316 0.205 0.398
O 0.836 0.576 0.099
O 0.980 0.227 0.275
O 0.740 0.988 0.381
O 0.913 0.867 0.189
O 0.410 0.995 0.255
O 0.673 0.680 0.301
Sr has 8 or 9 O at 2.53–3.09 Å (uncounted ones from 3.08); Eu has 8 or 9 O at 2.47–3.05 Å (uncounted ones from 3.03); Cd has 6 or 7 O at 2.18–2.62 Å; Se has 3 O at 1.68–1.74 Å.
By those neighbours, the Sr polyhedra share corners and edges with one another and form sheets; the Eu polyhedra share edges with one another and form sheets; the Cd polyhedra share corners with one another and form sheets; no two Se share an anion. All the bonds between cations and anions together form a three-dimensional network.

A calculation below may use another cell or other axes, or relax the structure again.

## Magnetism of SrEuCdSe3O9, polymorph F3

These runs look for the magnetic ground state. They fix a Hubbard U, try several fillings of the open shells, and go on to compare spin orders where there are any to compare.

Starting structure, polymorph F3 (state F3-27), as r²SCAN+rVV10 relaxed it
atoms  volume (Å³ an atom)
60     14.668

Our DFT code, linear response in r²SCAN+U, polymorph F3, in a first state, with U in = Eu 4.0 eV, cell repeated 1×1×1
Crystal: 60 atoms, lattice volume = 880.102 Å³
The response gave no U.

Mean energy of the shell's filled levels (eV), polymorph F3, and the U at which r²SCAN+U meets HSE06: U in + (HSE06 − at U in) / (at U in + 1 − at U in)
element  measured from                      HSE06  at U in  at U in + 1  U (eV)
Eu       the mean of the filled O p levels  6.053  5.16     4.704        2.04

Our DFT code, linear response in r²SCAN+U, polymorph F3, in the lowest state of the search below, with U in = Eu 2.04 eV, cell repeated 1×1×1
Crystal: 60 atoms, lattice volume = 880.102 Å³
The response gave no U.

Mean energy of the shell's filled levels (eV), polymorph F3, and the U at which r²SCAN+U meets HSE06: U in + (HSE06 − at U in) / (at U in + 1 − at U in)
element  measured from                      HSE06  at U in  at U in + 1  U (eV)
Eu       the mean of the filled O p levels  6.053  5.939    5.564        1.74

U by element, polymorph F3. The U used comes from the state before the last search, as the mean over that element's sites, and the last column is how far it moves when recalculated in that search's lowest state
element  U used (eV)  from              change (eV)
Eu       2.04         matched to HSE06  -0.3

Occupation-matrix control in r²SCAN+U, polymorph F3, Eu with 7 electrons: 1 of 1 starts converged (its two orbital bases give 1 distinct high-spin filling), and the lowest 1 are listed
start                                              above lowest (eV an ion)  gap (eV)  moments (μB)
↑ x3 y3 z3 x(y2-z2) y(z2-x2) z(x2-y2) xyz, ↓ none  0.0000                    0.75      Eu |m| 6.78 to 6.79

Our DFT code, U-ramping in r²SCAN+U, polymorph F3 (some columns)
ramp step   1: up U = 0.0000 eV  F+E_penalty+E_count = -168628.63049667 eV  (n_scf = 67, accepted)
ramp step   2: up U = 0.2500 eV  F+E_penalty+E_count = -168628.57101607 eV  (n_scf = 13, accepted)
ramp step   3: up U = 0.5000 eV  F+E_penalty+E_count = -168628.51636967 eV  (n_scf = 13, accepted)
ramp step   4: up U = 1.0000 eV  F+E_penalty+E_count = -168628.42021484 eV  (n_scf = 13, accepted)
ramp step   5: up U = 1.5000 eV  F+E_penalty+E_count = -168628.33900483 eV  (n_scf = 13, accepted)
ramp step   6: up U = 2.0400 eV  F+E_penalty+E_count = -168628.26452406 eV  (n_scf = 12, accepted)

The routes to the ground state at that U, polymorph F3. Each is named for its start, which the run is free to leave. The fillings tried have the nominal charge's count of electrons, or one within an electron of it. Where none of them beat the state that the search began with, an element's lowest filling is that state's
route                          E (eV)         gap (eV)  moments (μB)
lowest of all                  -168628.26452  0.754     Eu +6.79,+6.78,+6.78,+6.79
each element's lowest filling  -168628.26451  0.752     Eu +6.79,+6.78,+6.78,+6.79
Our code's search              -168628.26452  0.754     Eu +6.79,+6.78,+6.78,+6.79
U-ramping                      -168628.26452  0.754     Eu +6.79,+6.78,+6.78,+6.79

The state that goes on, after relaxation of the cell and atoms in r²SCAN+U+D4, polymorph F3
state      atoms  volume (Å³ an atom)  space group  E (eV)         gap (eV)  moments (μB)
filling 1  60     14.812               P1           -168633.59965  1.029     Eu +6.81,+6.80,+6.81,+6.81

The primitive cell to which the supercells and wavevectors below refer, and its spins, polymorph F3
a =   6.5981   0.0075   0.0012  (Å; length 6.598)
b =  -1.3787   6.9014  -0.0085  (Å; length 7.038)
c =  -0.6923  -0.7702  19.5134  (Å; length 19.541)
element  fractional position   moment (μB)
Eu       0.6728 0.3264 0.3486  +6.81
Eu       0.3382 0.1773 0.6593  +6.80
Eu       0.9549 0.5958 0.6893  +6.81
Eu       0.1937 0.5365 0.4873  +6.81

Collinear spin orders in r²SCAN+U, polymorph F3: the lowest 14 of 30, each against parallel spins in its own supercell (rows of the matrix on the primitive cell)
supercell    spins     above parallel (meV a primitive cell)  gap (eV)
200/010/001  uududdud  -0.142                                 1.03
200/010/001  ududdudu  -0.142                                 1.03
100/010/001  uuuu      -0.002                                 1.03
200/010/001  uuuudddd  0.240                                  1.04
200/010/001  duuududd  0.245                                  1.04
200/010/001  uudddduu  0.287                                  1.04
200/010/001  uuuddddu  0.421                                  1.04
200/010/001  udduduud  0.517                                  1.04
100/011/002  uuuudddd  0.602                                  1.04
100/010/001  uddu      0.794                                  1.04
100/011/002  uduududd  0.828                                  1.03
100/011/002  udddduuu  0.913                                  1.04
100/010/001  uudu      0.918                                  1.03
101/011/002  ududdudu  0.925                                  1.06

The order that is called the lowest from here on, polymorph F3
uuuu in 100/010/001
It lies 0.142 meV a primitive cell above uududdud in 200/010/001, and is taken because a parallel start turned some spins over, so that the fit below places its supercell's energies.

Heisenberg fit, E = −Σ J s·s′ over pairs of unit spins within 13.5 Å, polymorph F3: 29 orders, rms energy 0.957 meV, rms miss of an order that is left out 0.056 meV
pair   distance (Å)  pairs a cell  J (meV)         error (meV)
Eu–Eu  4.28–4.46     5             0.107           0.003
Eu–Eu  4.54–4.66     2             0.054           0.005
Eu–Eu  5.44–5.44     1             0.089           0.007
Eu–Eu  6.22–6.33     2             0.032           0.005
Eu–Eu  6.56–6.60     6             0.018           0.002
Eu–Eu  6.77–6.95     2             0.009           0.005
Eu–Eu  7.04–7.04     4             0.006           0.003
Eu–Eu  7.59–7.74     3             0.003           0.004
Eu–Eu  8.52–8.67     7             0.003           0.002
Eu–Eu  8.76–8.91     5             not determined
Eu–Eu  8.99–9.02     2             not determined
Eu–Eu  9.28–9.39     3             not determined
Eu–Eu  9.89–10.01    3             not determined
Eu–Eu  10.11–10.22   3             not determined
Eu–Eu  10.41–10.58   9             not determined
Eu–Eu  10.73–10.82   5             not determined
Eu–Eu  10.96–10.96   1             not determined
Eu–Eu  11.69–11.77   2             not determined
Eu–Eu  11.99–12.15   3             not determined
Eu–Eu  12.55–12.73   10            0.003           0.001
Eu–Eu  12.78–12.93   3             not determined
Eu–Eu  12.99–13.12   3             not determined
Eu–Eu  13.20–13.23   5             not determined

Our DFT code, HSE06, polymorph F3, the lowest order, run in supercell 100/011/002
Crystal: 120 atoms, lattice volume = 1777.465 Å³
Magnetization: 28.0000 μB (610.0000 up, 582.0000 down)
Absolute magnetization: 56.4732 μB (∫|ρ↑−ρ↓|, with the PAW one-centre terms)
E sigma→0 (E₀):  -336727.717744 eV

Our DFT code, HSE06, polymorph F3, a rival (uuuudddd in 100/011/002), run in supercell 100/011/002
Crystal: 120 atoms, lattice volume = 1777.465 Å³
Magnetization: 14.0000 μB (603.0000 up, 589.0000 down)
Absolute magnetization: 56.5032 μB (∫|ρ↑−ρ↓|, with the PAW one-centre terms)
E sigma→0 (E₀):  -336727.717713 eV

That rival above the lowest order, polymorph F3. It is the closest among the orders that fit one supercell with the lowest, kept their moments before the hybrid and differ from it in the fitted pairs' alignments. The hybrid's difference is rounded to a hundredth of a meV
functional  meV a primitive cell
r²SCAN+U    0.602
HSE06       0.020
other orders that lie below that rival in r²SCAN+U and weren't run in HSE06: 8, the nearest within 0.002 meV of the lowest
in the hybrid's run of the lowest order and of the rival, some moments turned over or changed size, so its difference can't be relied on to rank these two orders

Classical Monte Carlo on the fitted couplings, without anisotropy, polymorph F3. Those that aren't determined keep the damped fit's own values. The order parameter m is the root of the spins' share in their strongest wavevector, and the other columns are the largest cell's. χ is from the net moment's mean square with nothing subtracted, so in a cell with a net moment it grows with the cell
T (K)  m, 288 spins  m, 1600 spins  m, 3136 spins  C (k_B a spin)  χ (μB/T a spin)  net moment / saturation  wavevector
0.278  0.792         0.808          0.640          1.19            2.83e+04         0.481                    0 0 0.25
0.369  0.790         0.683          0.687          1.19            1.39e+04         0.393                    0 0 0.25
0.49   0.724         0.643          0.647          0.93            2.73e+04         0.639                    0 0 0
0.65   0.721         0.601          0.658          1.23            2.52e+03         0.201                    0 0 0.25
0.863  0.634         0.560          0.517          1.23            4.44e+03         0.326                    0 0 0.25
1.15   0.543         0.432          0.403          2.05            815              0.159                    0 0 0.25
1.52   0.324         0.186          0.144          1.18            138              0.074                    0 0 0.25
2      0.245         0.124          0.094          0.53            28.6             0.038                    0 0 0.25
2.49   0.231         0.110          0.081          0.24            12.7             0.029                    0 0 0.25

Peaks in that Monte Carlo, polymorph F3
spins  peak of m's variance (K)  maximum of smoothed C (K)  its height (k_B a spin)
288    0.35                      1.23                       1.80
1600   0.39                      1.32                       1.59
3136   0.88                      1.23                       1.90
peak of m's variance for 8 sets of couplings drawn from the fit's errors, each cooled through half as many temperatures, 288 spins (K): 0.21, 0.38, 0.23, 0.16, 0.37, 0.52, 0.5, 0.16
their standard deviation (K): 0.15
m at the lowest temperature (0.0474 K), from the smallest cell to the largest: 0.778, 0.766, 0.807
the largest cell's strongest wavevector at the 42 temperatures below the peak: 0 0 0 at 21; 0 0 0.25 at 20; 0 0 0.5 at 1
its highest m there: 0.873
changes of that wavevector where m > 0.7: 0.09–0.1 K, [0.0, 0.0, 0.0] to [0.0, 0.0, 0.25]; 0.11–0.12 K, [0.0, 0.0, 0.25] to [0.0, 0.0, 0.0]; 0.14–0.15 K, [0.0, 0.0, 0.0] to [0.0, 0.0, 0.25]

The lowest order after its own relaxation in r²SCAN+U+D4, polymorph F3
state         atoms  volume (Å³ an atom)  space group  E (eV)         gap (eV)  moments (μB)
lowest order  60     14.812               P1           -168633.59965  1.029     Eu +6.81,+6.80,+6.81,+6.81



Our DFT code, the lowest of the runs with spin–orbit coupling, polymorph F3. Fully relativistic potentials give this energy a zero of its own
Magnetization: |M| = 27.9013 μB,  M = (+0.0000, +27.9013, +0.0001) μB
E sigma→0 (E₀):  -168465.426154 eV
--- Hubbard shell moments (per corrected site; Tr N in electrons; μ in μ_B) ---
  shell 0 (Eu): Tr N=6.9891  μ_S=(+0.0000, +6.9265, +0.0000)  μ_L=(-0.0004, -0.0039, +0.0006)  μ=(-0.0004, +6.9226, +0.0006)
  shell 1 (Eu): Tr N=6.9860  μ_S=(+0.0000, +6.9248, -0.0000)  μ_L=(-0.0010, -0.0047, +0.0011)  μ=(-0.0009, +6.9201, +0.0011)
  shell 2 (Eu): Tr N=6.9853  μ_S=(+0.0001, +6.9240, -0.0000)  μ_L=(-0.0011, -0.0074, +0.0014)  μ=(-0.0011, +6.9166, +0.0014)
  shell 3 (Eu): Tr N=6.9883  μ_S=(+0.0000, +6.9267, -0.0000)  μ_L=(-0.0005, -0.0040, +0.0007)  μ=(-0.0005, +6.9227, +0.0007)

Our DFT code, high-frequency dielectric tensor by linear response in HSE06, polymorph F3, and the hybrid's share of exact exchange
  3.225    0.098   -0.091
  0.098    3.429    0.009
 -0.091    0.009    3.471
3 / trace = 3 / 10.125 = 0.296
Our DFT code warned that the k-mesh looks too coarse for this response.

On the structure relaxed in r2SCAN+EpsX+D4, polymorph F3 (60 atoms, P1, 14.547 Å³ an atom). The gaps are between the points of a coarse k-mesh, and so are upper limits
method and order              E (eV)         gap (eV)  net moment (μB)  moments (μB)
r2SCAN+EpsX+D4, lowest order  -168588.40051  2.951     22.0             Eu +6.86,+6.86,+0.99,+6.86
HSE06+D4, lowest order        -168375.68013  2.403     28.0             Eu +6.83,+6.83,+6.83,+6.83
runs in which some moments turned over or changed size, to under a third, and which so ended in another state than they started in: the first row
runs in which an ion fell to a lower spin than it had in that relaxation, so that their energies don't compare spin orders: the first row

The lowest order's own cell after that relaxation, and its moments over 0.3 μB, polymorph F3
a =   6.5506   0.0123  -0.0036  (Å; length 6.551)
b =  -1.3637   6.8593  -0.0122  (Å; length 6.994)
c =  -0.7021  -0.7797  19.4189  (Å; length 19.447)
element  fractional position   moment (μB)
Eu       0.6716 0.3270 0.3482  +6.86
Eu       0.3377 0.1753 0.6589  +6.86
Eu       0.9540 0.5959 0.6892  +6.86
Eu       0.1944 0.5347 0.4866  +6.86

### Limits

An order is the lowest only among the collinear ones that were tried, and on the one state of the open shells that they started from. Any temperature is for classical spins with fitted couplings. For an open f shell that isn't half filled, those leave out the shell's large anisotropy, and the temperature is no prediction.

## Charges and bonding of SrEuCdSe3O9 in polymorph F3

Values are weighted means over 2 orderings of this polymorph, ordering F3-27 (P1) (59%) and ordering F3-1 (P1) (40%), which together stand for 99% of its weight at 300 K. Each one's share includes the orderings that it stands for, which have no DFT of their own.

Bader's analysis divides space at the surfaces across which the electron density has no gradient, so that each nucleus has a basin. The basins were found in the density of all electrons, rebuilt from the projector-augmented waves, with the weights of Yu and Trinkle in critic2. The smooth valence density was then added up in them, since a grid can't resolve the cusps at the nuclei.

### Ordering F3-27 (P1)

The cell has 60 atoms, and these vectors in Å, which fix the axes x, y and z and all fractional coordinates: a₁ = (6.5676, 0.0122, -0.0026); a₂ = (-1.3673, 6.8760, -0.0127); a₃ = (-0.7009, -0.7822, 19.4835). The density is that of r²SCAN+rVV10 in VASP at 600 eV, on a 3×3×1 mesh of k-points, and is tabulated on a grid of 96×108×288 points. A Hubbard U − J of 5.8 eV on the f shell of Eu is added, as calculated in VASP for this composition, chosen within the range tried to match HSE06's gap, and the structure is kept as it was relaxed, without a U and with the relaxation's own spins. The spins are in the lowest collinear order that was found for a cell of 60 atoms, with all parallel.

```
       N       E                     dE             d eps       ncg     rms          rms(c)
DAV:   1     0.681144491334E+04    0.68114E+04   -0.21333E+05  6080   0.187E+03
DAV:   2     0.538011804297E+03   -0.62734E+04   -0.56911E+04  8320   0.828E+02
DAV:   3    -0.809781418185E+03   -0.13478E+04   -0.12717E+04  9488   0.330E+02
DAV:   4    -0.951506686453E+03   -0.14173E+03   -0.13796E+03  9848   0.115E+02
DAV:   5    -0.962131828238E+03   -0.10625E+02   -0.10464E+02 10368   0.319E+01
DAV:   6    -0.962930749918E+03   -0.79892E+00   -0.79242E+00 10456   0.886E+00    0.826E+01
DAV:   7    -0.802480919369E+03    0.16045E+03   -0.49308E+01  8928   0.282E+01    0.539E+01
DAV:   8    -0.790823228697E+03    0.11658E+02   -0.11308E+02  9616   0.326E+01    0.441E+01
DAV:   9    -0.792888056583E+03   -0.20648E+01   -0.14055E+01 10056   0.107E+01    0.405E+01
DAV:  10    -0.792650467101E+03    0.23759E+00   -0.18423E+00  9960   0.621E+00    0.350E+01
DAV:  11    -0.793283203393E+03   -0.63274E+00   -0.70873E+00  9456   0.143E+01    0.309E+01
DAV:  12    -0.792813163995E+03    0.47004E+00   -0.21334E+00  9072   0.672E+00    0.887E+00
DAV:  13    -0.792802045104E+03    0.11119E-01   -0.51318E-01 11096   0.208E+00    0.567E+00
DAV:  14    -0.792782483535E+03    0.19562E-01   -0.34015E-01 10800   0.202E+00    0.253E+00
DAV:  15    -0.792792785664E+03   -0.10302E-01   -0.12962E-01 11208   0.115E+00    0.159E+00
DAV:  16    -0.792796519255E+03   -0.37336E-02   -0.58436E-02 11848   0.804E-01    0.138E+00
DAV:  17    -0.792798814103E+03   -0.22948E-02   -0.40621E-02 11784   0.552E-01    0.100E+00
DAV:  18    -0.792799861942E+03   -0.10478E-02   -0.21291E-02 11128   0.359E-01    0.521E-01
DAV:  19    -0.792799840836E+03    0.21106E-04   -0.12741E-02 11784   0.327E-01    0.314E-01
DAV:  20    -0.792799527886E+03    0.31295E-03   -0.78417E-03 11176   0.349E-01    0.138E-01
DAV:  21    -0.792799407806E+03    0.12008E-03   -0.56099E-03 11352   0.305E-01    0.947E-02
DAV:  22    -0.792799766142E+03   -0.35834E-03   -0.47652E-03 10272   0.174E-01    0.118E-01
DAV:  23    -0.792799991574E+03   -0.22543E-03   -0.23561E-03 11312   0.935E-02    0.127E-01
DAV:  24    -0.792800116937E+03   -0.12536E-03   -0.13877E-03  8800   0.723E-02    0.116E-01
DAV:  25    -0.792800100357E+03    0.16580E-04   -0.78726E-04  6664   0.891E-02    0.565E-02
DAV:  26    -0.792800106396E+03   -0.60383E-05   -0.59790E-04  7968   0.699E-02    0.416E-02
DAV:  27    -0.792800129924E+03   -0.23529E-04   -0.40882E-04  8160   0.523E-02    0.474E-02
DAV:  28    -0.792800156667E+03   -0.26743E-04   -0.25548E-04  5760   0.344E-02    0.251E-02
DAV:  29    -0.792800169611E+03   -0.12944E-04   -0.14461E-04  4416   0.403E-02
   1 F= -.79280017E+03 E0= -.79280017E+03  d E =-.889511E-13  mag=    28.0000
```

This is critic2's table, with the atoms in order of atomic number. Volumes are in bohr³, each of 0.14818 Å³. The last column has the valence electrons in each basin, and the columns cp, ncp and mult, which label the sites, aren't used. Nor are Pop and Lap, the sums of the whole density and its Laplacian, which the cusps spoil.

```
* Integrated atomic properties
# Integrable properties 1 to 4
# Id   cp   ncp   Name  Z   mult     Volume            Pop             Lap          electrons
  1    1    1      O    8   --   9.66759950E+01  9.19498698E+00 -7.65071205E-02  7.18294692E+00
  2    2    2      O    8   --   9.50221653E+01  9.18526070E+00  5.78297469E-01  7.17643911E+00
  3    3    3      O    8   --   9.51633642E+01  9.18901489E+00  1.20547909E-01  7.14998112E+00
  4    4    4      O    8   --   9.68078337E+01  9.20015051E+00  1.45690011E-01  7.17964492E+00
  5    5    5      O    8   --   1.02748662E+02  9.19752919E+00 -4.10442152E+00  7.18920007E+00
  6    6    6      O    8   --   1.03364114E+02  9.23689991E+00  9.24987963E-01  7.18800837E+00
  7    7    7      O    8   --   9.11571560E+01  9.15723967E+00  2.46704824E-01  7.15145069E+00
  8    8    8      O    8   --   9.62368004E+01  9.16598625E+00 -2.79096270E-01  7.15551203E+00
  9    9    9      O    8   --   9.58895475E+01  9.24244050E+00  2.57630233E+00  7.18263682E+00
  10   10   10     O    8   --   8.65966447E+01  9.10601527E+00 -2.77582786E-01  7.12638195E+00
  11   11   11     O    8   --   9.02266944E+01  9.11193939E+00 -9.36005649E-02  7.13657524E+00
  12   12   12     O    8   --   9.08776500E+01  9.12512479E+00  5.51850132E-02  7.14004876E+00
  13   13   13     O    8   --   9.73463444E+01  9.20819689E+00  6.05487053E-01  7.18377713E+00
  14   14   14     O    8   --   1.00349795E+02  9.18435131E+00  6.22811871E-01  7.15537147E+00
  15   15   15     O    8   --   1.03123896E+02  9.27330007E+00 -4.42843373E-01  7.15457570E+00
  16   16   16     O    8   --   9.27528993E+01  9.13827465E+00  4.15133392E-01  7.16325956E+00
  17   17   17     O    8   --   9.73347625E+01  9.16064252E+00  9.25689863E-02  7.17032699E+00
  18   18   18     O    8   --   1.00389286E+02  9.18423260E+00  7.72315219E-01  7.18277563E+00
  19   19   19     O    8   --   9.15391100E+01  9.07917159E+00  3.57507058E-01  7.12144384E+00
  20   20   20     O    8   --   9.60194387E+01  9.14324377E+00 -1.98704101E-01  7.14447333E+00
  21   21   21     O    8   --   9.01817024E+01  9.20473405E+00 -1.41159450E-01  7.17138818E+00
  22   22   22     O    8   --   9.50826467E+01  9.22087269E+00 -1.26013510E-01  7.13350392E+00
  23   23   23     O    8   --   1.02606518E+02  9.17568422E+00  2.37066625E-01  7.17404954E+00
  24   24   24     O    8   --   9.09247922E+01  9.09674579E+00  1.69555695E-01  7.12715255E+00
  25   25   25     O    8   --   9.74302435E+01  9.31019777E+00 -7.60509333E-02  7.18387130E+00
  26   26   26     O    8   --   9.84485527E+01  9.17290540E+00  2.85463728E-01  7.18716028E+00
  27   27   27     O    8   --   9.28939436E+01  9.36143685E+00  1.11584985E+00  7.12962367E+00
  28   28   28     O    8   --   9.65036337E+01  9.19384262E+00 -6.83752626E-01  7.18595394E+00
  29   29   29     O    8   --   1.02557524E+02  9.21255709E+00  2.02008530E-01  7.19179643E+00
  30   30   30     O    8   --   1.03338539E+02  9.22404716E+00  7.32491923E-02  7.19495716E+00
  31   31   31     O    8   --   9.08928733E+01  9.13445235E+00 -1.66697996E-01  7.14510397E+00
  32   32   32     O    8   --   9.70866601E+01  9.13679397E+00  4.06794584E-02  7.15847320E+00
  33   33   33     O    8   --   9.84081038E+01  9.23495142E+00  4.94677332E-01  7.18636532E+00
  34   34   34     O    8   --   1.02329308E+02  9.16432705E+00  4.89157122E-01  7.16096879E+00
  35   35   35     O    8   --   1.03810676E+02  9.21167831E+00  1.28493568E-01  7.19998897E+00
  36   36   36     O    8   --   9.63388483E+01  9.19479920E+00 -1.86614990E-01  7.19263023E+00
  37   37   37     Se   34  --   9.07424091E+01  7.23747402E+01  5.46964839E+00  4.09693871E+00
  38   38   38     Se   34  --   8.95057521E+01  3.04577303E+01 -1.26966777E-01  4.04373291E+00
  39   39   39     Se   34  --   9.25098381E+01  3.08487275E+01  6.06661860E-02  4.05107313E+00
  40   40   40     Se   34  --   9.21028461E+01  3.08166375E+01  1.73697388E-01  4.06872724E+00
  41   41   41     Se   34  --   9.40152671E+01  3.08334280E+01 -1.53615848E-01  4.10503925E+00
  42   42   42     Se   34  --   9.10049883E+01  3.05668823E+01  2.75281575E-02  4.10713937E+00
  43   43   43     Se   34  --   9.39090857E+01  3.52042221E+01  9.42913882E-02  4.00578913E+00
  44   44   44     Se   34  --   9.10412488E+01  3.11491294E+01 -3.91196004E-01  4.09080145E+00
  45   45   45     Se   34  --   9.17609570E+01  3.05437693E+01 -7.13203424E-02  4.09181979E+00
  46   46   46     Se   34  --   9.12715234E+01  3.09282802E+01  1.10675871E-01  4.08321526E+00
  47   47   47     Se   34  --   9.32251097E+01  3.25217609E+01 -2.10622597E-01  4.04856651E+00
  48   48   48     Se   34  --   9.58245235E+01  3.08171832E+01 -1.32949555E+00  4.04873175E+00
  49   49   49     Sr   38  --   1.12208841E+02  3.67451461E+01 -8.81129359E-01  8.32369179E+00
  50   50   50     Sr   38  --   1.14839846E+02  3.47603311E+01  1.02121544E-02  8.31226294E+00
  51   51   51     Sr   38  --   1.12787467E+02  3.57162602E+01 -1.40659929E-01  8.32670589E+00
  52   52   52     Sr   38  --   1.13804623E+02  3.52580081E+01  2.13428362E+00  8.32140961E+00
  53   53   53     Cd   48  --   9.84085851E+01  4.53016322E+01  1.54798239E-01  1.06164452E+01
  54   54   54     Cd   48  --   1.01902357E+02  4.52211533E+01  1.08086951E-01  1.06067062E+01
  55   55   55     Cd   48  --   1.03711326E+02  4.47989027E+01 -2.83253447E-01  1.06330677E+01
  56   56   56     Cd   48  --   1.05988660E+02  4.51407202E+01  1.35020832E-01  1.06346778E+01
  57   57   57     Eu   63  --   1.22314888E+02  5.77041054E+01  9.33530526E-01  1.53572304E+01
  58   58   58     Eu   63  --   1.23195953E+02  6.05040458E+01 -8.28813951E-01  1.53556112E+01
  59   59   59     Eu   63  --   1.22145107E+02  5.87853900E+01 -5.39622745E-01  1.53567387E+01
  60   60   60     Eu   63  --   1.22550308E+02  5.84633524E+01 -8.35243811E+00  1.53560635E+01
------------------------------------------------------------------------------------------------
  Sum                            5.93922824E+03  1.30619557E+03 -5.29816191E-11  4.44000003E+02
```

critic2 took 10.5 s, reading the grids included, with 16 threads (AMD EPYC).

The basins hold 444.000 of the cell's 444 valence electrons, and fill 880.10 of its 880.10 Å³. An atom's charge is the valence count that the calculation gives it, less the electrons N in its basin. Its radius is that of a sphere of the basin's volume.

The moments are sums of VASP's spin density in soft-edged spheres round the atoms, as large as can be without overlapping (radii Eu 1.15 Å). They miss the spin between the spheres, so they can lie below VASP's projected moments.

| Site | Atoms | Fractional position | Valence | N | Charge (e) | Volume (Å³) | Radius (Å) | Moment in a sphere (μB) |
| --- | --- | --- | --- | --- | --- | --- | --- | --- |
| Sr1 | 1 | 0.498 0.816 0.825 | 10 | 8.324 | +1.676 | 16.63 | 1.58 | 0.00 |
| Sr2 | 1 | 0.049 0.885 0.311 | 10 | 8.312 | +1.688 | 17.02 | 1.60 | 0.00 |
| Sr3 | 1 | 0.512 0.698 0.180 | 10 | 8.327 | +1.673 | 16.71 | 1.59 | 0.00 |
| Sr4 | 1 | 0.822 0.967 0.517 | 10 | 8.321 | +1.679 | 16.86 | 1.59 | 0.00 |
| Eu1 | 1 | 0.672 0.327 0.350 | 17 | 15.357 | +1.643 | 18.13 | 1.63 | +6.84 |
| Eu2 | 1 | 0.338 0.177 0.660 | 17 | 15.356 | +1.644 | 18.26 | 1.63 | +6.84 |
| Eu3 | 1 | 0.957 0.597 0.689 | 17 | 15.357 | +1.643 | 18.10 | 1.63 | +6.84 |
| Eu4 | 1 | 0.193 0.536 0.488 | 17 | 15.356 | +1.644 | 18.16 | 1.63 | +6.84 |
| Cd1 | 1 | 0.657 0.505 0.986 | 12 | 10.616 | +1.384 | 14.58 | 1.52 | 0.00 |
| Cd2 | 1 | 0.132 0.285 0.855 | 12 | 10.607 | +1.393 | 15.10 | 1.53 | 0.00 |
| Cd3 | 1 | 0.878 0.320 0.165 | 12 | 10.633 | +1.367 | 15.37 | 1.54 | 0.00 |
| Cd4 | 1 | 0.366 0.996 0.017 | 12 | 10.635 | +1.365 | 15.71 | 1.55 | 0.00 |
| Se1 | 1 | 0.688 0.435 0.535 | 6 | 4.097 | +1.903 | 13.45 | 1.48 | 0.00 |
| Se2 | 1 | 0.820 0.032 0.967 | 6 | 4.044 | +1.956 | 13.26 | 1.47 | 0.00 |
| Se3 | 1 | 0.004 0.708 0.875 | 6 | 4.051 | +1.949 | 13.71 | 1.48 | 0.00 |
| Se4 | 1 | 0.606 0.341 0.814 | 6 | 4.069 | +1.931 | 13.65 | 1.48 | 0.00 |
| Se5 | 1 | 0.834 0.058 0.703 | 6 | 4.105 | +1.895 | 13.93 | 1.49 | 0.00 |
| Se6 | 1 | 0.463 0.703 0.641 | 6 | 4.107 | +1.893 | 13.49 | 1.48 | 0.00 |
| Se7 | 1 | 0.185 0.408 0.035 | 6 | 4.006 | +1.994 | 13.92 | 1.49 | 0.00 |
| Se8 | 1 | 0.325 0.063 0.470 | 6 | 4.091 | +1.909 | 13.49 | 1.48 | 0.00 |
| Se9 | 1 | 0.545 0.794 0.363 | 6 | 4.092 | +1.908 | 13.60 | 1.48 | 0.00 |
| Se10 | 1 | 0.176 0.418 0.300 | 6 | 4.083 | +1.917 | 13.53 | 1.48 | 0.00 |
| Se11 | 1 | 0.414 0.150 0.188 | 6 | 4.049 | +1.951 | 13.81 | 1.49 | 0.00 |
| Se12 | 1 | 0.958 0.820 0.105 | 6 | 4.049 | +1.951 | 14.20 | 1.50 | 0.00 |
| O1 | 1 | 0.209 0.185 0.529 | 6 | 7.183 | -1.183 | 14.33 | 1.51 | -0.01 |
| O2 | 1 | 0.263 0.507 0.622 | 6 | 7.176 | -1.176 | 14.08 | 1.50 | -0.02 |
| O3 | 1 | 0.022 0.251 0.735 | 6 | 7.150 | -1.150 | 14.10 | 1.50 | -0.01 |
| O4 | 1 | 0.972 0.980 0.638 | 6 | 7.180 | -1.180 | 14.35 | 1.51 | -0.01 |
| O5 | 1 | 0.698 0.292 0.603 | 6 | 7.189 | -1.189 | 15.23 | 1.54 | -0.01 |
| O6 | 1 | 0.446 0.836 0.570 | 6 | 7.188 | -1.188 | 15.32 | 1.54 | -0.01 |
| O7 | 1 | 0.499 0.479 0.873 | 6 | 7.152 | -1.152 | 13.51 | 1.48 | 0.00 |
| O8 | 1 | 0.623 0.828 0.966 | 6 | 7.155 | -1.155 | 14.26 | 1.50 | 0.00 |
| O9 | 1 | 0.885 0.629 0.557 | 6 | 7.183 | -1.183 | 14.21 | 1.50 | -0.01 |
| O10 | 1 | 0.243 0.253 0.971 | 6 | 7.126 | -1.126 | 12.83 | 1.45 | 0.00 |
| O11 | 1 | 0.952 0.511 0.925 | 6 | 7.137 | -1.137 | 13.37 | 1.47 | 0.00 |
| O12 | 1 | 0.827 0.079 0.882 | 6 | 7.140 | -1.140 | 13.47 | 1.48 | 0.00 |
| O13 | 1 | 0.344 0.825 0.700 | 6 | 7.184 | -1.184 | 14.43 | 1.51 | -0.01 |
| O14 | 1 | 0.396 0.152 0.802 | 6 | 7.155 | -1.155 | 14.87 | 1.53 | 0.00 |
| O15 | 1 | 0.218 0.851 0.914 | 6 | 7.155 | -1.155 | 15.28 | 1.54 | 0.00 |
| O16 | 1 | 0.118 0.599 0.810 | 6 | 7.163 | -1.163 | 13.74 | 1.49 | -0.01 |
| O17 | 1 | 0.838 0.874 0.757 | 6 | 7.170 | -1.170 | 14.42 | 1.51 | -0.01 |
| O18 | 1 | 0.585 0.464 0.741 | 6 | 7.183 | -1.183 | 14.88 | 1.53 | -0.01 |
| O19 | 1 | 0.673 0.190 0.998 | 6 | 7.121 | -1.121 | 13.56 | 1.48 | 0.00 |
| O20 | 1 | 0.430 0.485 0.070 | 6 | 7.144 | -1.144 | 14.23 | 1.50 | 0.00 |
| O21 | 1 | 0.582 0.358 0.219 | 6 | 7.171 | -1.171 | 13.36 | 1.47 | -0.01 |
| O22 | 1 | 0.584 0.067 0.135 | 6 | 7.133 | -1.133 | 14.09 | 1.50 | 0.00 |
| O23 | 1 | 0.158 0.561 0.232 | 6 | 7.174 | -1.174 | 15.20 | 1.54 | 0.00 |
| O24 | 1 | 0.089 0.235 0.091 | 6 | 7.127 | -1.127 | 13.47 | 1.48 | 0.00 |
| O25 | 1 | 0.053 0.530 0.361 | 6 | 7.184 | -1.184 | 14.44 | 1.51 | -0.01 |
| O26 | 1 | 0.130 0.868 0.449 | 6 | 7.187 | -1.187 | 14.59 | 1.52 | -0.01 |
| O27 | 1 | 0.218 0.815 0.101 | 6 | 7.130 | -1.130 | 13.77 | 1.49 | 0.00 |
| O28 | 1 | 0.814 0.322 0.475 | 6 | 7.186 | -1.186 | 14.30 | 1.51 | -0.01 |
| O29 | 1 | 0.556 0.648 0.431 | 6 | 7.192 | -1.192 | 15.20 | 1.54 | -0.01 |
| O30 | 1 | 0.314 0.201 0.400 | 6 | 7.195 | -1.195 | 15.31 | 1.54 | -0.01 |
| O31 | 1 | 0.841 0.578 0.097 | 6 | 7.145 | -1.145 | 13.47 | 1.48 | 0.00 |
| O32 | 1 | 0.978 0.226 0.276 | 6 | 7.159 | -1.159 | 14.39 | 1.51 | -0.01 |
| O33 | 1 | 0.737 0.990 0.385 | 6 | 7.186 | -1.186 | 14.58 | 1.52 | -0.01 |
| O34 | 1 | 0.919 0.865 0.188 | 6 | 7.161 | -1.161 | 15.16 | 1.54 | 0.00 |
| O35 | 1 | 0.417 0.004 0.256 | 6 | 7.200 | -1.200 | 15.38 | 1.54 | 0.00 |
| O36 | 1 | 0.667 0.679 0.303 | 6 | 7.193 | -1.193 | 14.28 | 1.50 | -0.01 |

For an error bar the charges were found again in r²SCAN+U with lighter settings: 500 eV, a 2×2×1 mesh, a grid of 80×90×240 points and no rVV10.

```
* Integrated atomic properties
# Integrable properties 1 to 4
# Id   cp   ncp   Name  Z   mult     Volume            Pop             Lap          electrons
  1    1    1      O    8   --   9.66117780E+01  9.22083029E+00 -1.22024567E+00  7.18170861E+00
  2    2    2      O    8   --   9.49567240E+01  9.14588740E+00  3.56950612E-01  7.17548746E+00
  3    3    3      O    8   --   9.51584682E+01  9.08828713E+00  2.66901837E-01  7.14934522E+00
  4    4    4      O    8   --   9.69013320E+01  9.19385047E+00  1.25401676E-01  7.17923460E+00
  5    5    5      O    8   --   1.02598484E+02  9.21378785E+00 -2.54051306E-01  7.18757435E+00
  6    6    6      O    8   --   1.03262419E+02  9.17726494E+00  4.75131292E-03  7.18660391E+00
  7    7    7      O    8   --   9.11564738E+01  9.16062889E+00  2.46459947E-01  7.15096668E+00
  8    8    8      O    8   --   9.62529489E+01  9.12601708E+00  6.42936483E-01  7.15538298E+00
  9    9    9      O    8   --   9.58374340E+01  9.11871220E+00  1.26358684E+00  7.18127477E+00
  10   10   10     O    8   --   8.67108043E+01  9.11080133E+00  1.60476512E-01  7.12678927E+00
  11   11   11     O    8   --   9.01661618E+01  9.46557577E+00 -1.46870328E-01  7.13559955E+00
  12   12   12     O    8   --   9.08103367E+01  9.25447557E+00  5.41675389E-01  7.13908708E+00
  13   13   13     O    8   --   9.72790632E+01  9.15687674E+00 -1.89672059E+00  7.18262124E+00
  14   14   14     O    8   --   1.00286117E+02  9.08123956E+00  8.25456192E-01  7.15419178E+00
  15   15   15     O    8   --   1.03066174E+02  9.07758111E+00  1.71192234E-01  7.15418527E+00
  16   16   16     O    8   --   9.27172846E+01  9.09825753E+00 -3.37773340E-01  7.16278366E+00
  17   17   17     O    8   --   9.73381895E+01  9.13198843E+00 -3.13704331E-02  7.16957535E+00
  18   18   18     O    8   --   1.00270359E+02  9.29041226E+00  5.92450041E-02  7.18157575E+00
  19   19   19     O    8   --   9.14789163E+01  9.10535851E+00 -5.13484770E-01  7.12087084E+00
  20   20   20     O    8   --   9.60569419E+01  9.09335547E+00  7.21819272E-02  7.14437296E+00
  21   21   21     O    8   --   9.01582104E+01  9.09855985E+00 -1.14846950E+00  7.17092987E+00
  22   22   22     O    8   --   9.50268103E+01  9.11052650E+00 -3.61403044E-01  7.13256304E+00
  23   23   23     O    8   --   1.02555249E+02  9.10158728E+00 -9.63832199E-02  7.17281609E+00
  24   24   24     O    8   --   9.09183855E+01  9.38398741E+00  2.30366743E-01  7.12684824E+00
  25   25   25     O    8   --   9.76612202E+01  9.14936223E+00 -5.42920027E-01  7.18366096E+00
  26   26   26     O    8   --   9.83848029E+01  9.14695610E+00 -9.11706830E-01  7.18596424E+00
  27   27   27     O    8   --   9.28774011E+01  9.08315710E+00  4.06214825E-01  7.12929424E+00
  28   28   28     O    8   --   9.65430374E+01  9.44426629E+00 -7.73855608E-02  7.18529649E+00
  29   29   29     O    8   --   1.02379851E+02  9.10262306E+00 -1.85865495E-01  7.19027121E+00
  30   30   30     O    8   --   1.03219595E+02  9.45558100E+00 -4.37395691E-02  7.19371807E+00
  31   31   31     O    8   --   9.08467021E+01  9.22932454E+00 -1.25659619E-01  7.14467797E+00
  32   32   32     O    8   --   9.71197436E+01  9.19146542E+00  7.61427771E-01  7.15753018E+00
  33   33   33     O    8   --   9.84723607E+01  9.24698939E+00 -5.34299557E-01  7.18541170E+00
  34   34   34     O    8   --   1.02396099E+02  9.15551141E+00  1.58452828E+00  7.16029927E+00
  35   35   35     O    8   --   1.03594639E+02  9.11868507E+00 -1.91310885E-01  7.19871498E+00
  36   36   36     O    8   --   9.63339822E+01  9.18979724E+00  1.90085881E-01  7.19163317E+00
  37   37   37     Se   34  --   9.06934321E+01  3.20349336E+01 -3.98805403E-01  4.09951175E+00
  38   38   38     Se   34  --   8.94889353E+01  3.07608002E+01  4.74160717E-01  4.04601389E+00
  39   39   39     Se   34  --   9.24811060E+01  3.08045018E+01 -2.52806574E-01  4.05368710E+00
  40   40   40     Se   34  --   9.20712586E+01  3.03854868E+01 -8.32454878E-02  4.07113581E+00
  41   41   41     Se   34  --   9.39864644E+01  3.06386107E+01 -7.35090640E-02  4.10763046E+00
  42   42   42     Se   34  --   9.09659074E+01  3.27539121E+01 -1.31810094E-01  4.10954592E+00
  43   43   43     Se   34  --   9.39493629E+01  3.04360993E+01 -1.12142342E-01  4.00871641E+00
  44   44   44     Se   34  --   9.10260069E+01  3.11782353E+01  3.85729050E-02  4.09385552E+00
  45   45   45     Se   34  --   9.17372315E+01  3.04646750E+01  1.96256313E-01  4.09476972E+00
  46   46   46     Se   34  --   9.12464977E+01  3.13026931E+01 -3.20983582E-01  4.08599707E+00
  47   47   47     Se   34  --   9.31815288E+01  3.10263849E+01 -1.88206173E-01  4.05069261E+00
  48   48   48     Se   34  --   9.58033691E+01  3.08285347E+01 -9.36927959E-01  4.05164015E+00
  49   49   49     Sr   38  --   1.12333042E+02  3.49655771E+01 -4.27991482E-01  8.32376655E+00
  50   50   50     Sr   38  --   1.14868662E+02  3.49016269E+01 -5.19244895E-02  8.31166672E+00
  51   51   51     Sr   38  --   1.12892722E+02  3.89376416E+01  1.13683259E+00  8.32668798E+00
  52   52   52     Sr   38  --   1.13870198E+02  4.09701757E+01 -1.38159785E-01  8.32108787E+00
  53   53   53     Cd   48  --   9.84554433E+01  4.37459290E+01  1.47932353E-01  1.06157300E+01
  54   54   54     Cd   48  --   1.01938665E+02  4.45839036E+01  3.15759402E-01  1.06060088E+01
  55   55   55     Cd   48  --   1.03721744E+02  4.49383545E+01 -1.38478699E+00  1.06317694E+01
  56   56   56     Cd   48  --   1.06065229E+02  4.52499811E+01 -4.70116306E-01  1.06334884E+01
  57   57   57     Eu   63  --   1.22505239E+02  5.93778242E+01  8.44397162E-01  1.53574717E+01
  58   58   58     Eu   63  --   1.23396190E+02  6.31974434E+01  9.16855313E-01  1.53560959E+01
  59   59   59     Eu   63  --   1.22386977E+02  5.69734592E+01 -4.09633531E-01  1.53574923E+01
  60   60   60     Eu   63  --   1.22758525E+02  5.80703279E+01  2.02010278E+00  1.53566710E+01
------------------------------------------------------------------------------------------------
  Sum                            5.93922824E+03  1.26904668E+03 -1.02065023E-11  4.43999994E+02
```

critic2 took 9.6 s, reading the grids included, with 16 threads (AMD EPYC).

Then they were found with those settings in the hybrid HSE06, with no U.

```
       N       E                     dE             d eps       ncg     rms          rms(c)
DAV:   1    -0.521330733155E+03   -0.52133E+03   -0.92967E+00  4592   0.115E+01    0.801E+00
DAV:   2    -0.521495352506E+03   -0.16462E+00   -0.11435E+00  6888   0.419E+00    0.948E+00
DAV:   3    -0.521499254308E+03   -0.39018E-02   -0.11631E-01  7152   0.972E-01    0.816E+00
DAV:   4    -0.521494781622E+03    0.44727E-02   -0.21623E-02  5704   0.389E-01    0.661E+00
DAV:   5    -0.521491642730E+03    0.31389E-02   -0.83255E-03  3896   0.251E-01    0.507E+00
DAV:   6    -0.521489871645E+03    0.17711E-02   -0.42676E-03  3152   0.216E-01    0.385E+00
DAV:   7    -0.521488972006E+03    0.89964E-03   -0.30068E-03  2968   0.227E-01    0.292E+00
DAV:   8    -0.521488542118E+03    0.42989E-03   -0.22705E-03  2816   0.207E-01    0.221E+00
DAV:   9    -0.521488374400E+03    0.16772E-03   -0.17436E-03  2728   0.205E-01    0.168E+00
DAV:  10    -0.521488331195E+03    0.43205E-04   -0.13723E-03  2664   0.180E-01    0.128E+00
DAV:  11    -0.521488344135E+03   -0.12940E-04   -0.10265E-03  2592   0.169E-01    0.973E-01
DAV:  12    -0.521488369569E+03   -0.25435E-04   -0.70704E-04  2472   0.144E-01    0.743E-01
DAV:  13    -0.521488402115E+03   -0.32545E-04   -0.54208E-04  2448   0.133E-01    0.569E-01
DAV:  14    -0.521488433887E+03   -0.31772E-04   -0.42289E-04  2448   0.114E-01
   1 F= -.52148843E+03 E0= -.52148843E+03  d E =-.386721E-32  mag=    28.0000
```

```
* Integrated atomic properties
# Integrable properties 1 to 4
# Id   cp   ncp   Name  Z   mult     Volume            Pop             Lap          electrons
  1    1    1      O    8   --   9.68143448E+01  9.23716666E+00 -1.16628892E+00  7.19824089E+00
  2    2    2      O    8   --   9.51165494E+01  9.16301122E+00  2.52958046E-01  7.19256560E+00
  3    3    3      O    8   --   9.54789176E+01  9.10717372E+00  2.45499713E-01  7.16780812E+00
  4    4    4      O    8   --   9.70564982E+01  9.20897341E+00  1.53941008E-01  7.19426954E+00
  5    5    5      O    8   --   1.02876825E+02  9.23238935E+00 -2.14296436E-01  7.20627005E+00
  6    6    6      O    8   --   1.03560350E+02  9.19544495E+00  7.90985903E-02  7.20476770E+00
  7    7    7      O    8   --   9.16704900E+01  9.17867952E+00  2.08896926E-01  7.16841036E+00
  8    8    8      O    8   --   9.68016503E+01  9.14365284E+00  6.59880678E-01  7.17233778E+00
  9    9    9      O    8   --   9.60347787E+01  9.13465765E+00  1.22356605E+00  7.19740118E+00
  10   10   10     O    8   --   8.72821742E+01  9.13123389E+00  1.60874050E-01  7.14641088E+00
  11   11   11     O    8   --   9.07182228E+01  9.48629555E+00 -1.47254079E-01  7.15572038E+00
  12   12   12     O    8   --   9.12593638E+01  9.27374418E+00  4.76128804E-01  7.15775108E+00
  13   13   13     O    8   --   9.74838779E+01  9.17345009E+00 -1.87656570E+00  7.19909122E+00
  14   14   14     O    8   --   1.00732358E+02  9.09780785E+00  7.90693320E-01  7.17024348E+00
  15   15   15     O    8   --   1.03669876E+02  9.09576449E+00  2.28960853E-01  7.17167315E+00
  16   16   16     O    8   --   9.30031822E+01  9.11394223E+00 -3.12990380E-01  7.17791575E+00
  17   17   17     O    8   --   9.77456235E+01  9.15210619E+00 -3.50266050E-02  7.18933558E+00
  18   18   18     O    8   --   1.00573250E+02  9.30911866E+00  5.47524770E-02  7.19985654E+00
  19   19   19     O    8   --   9.19536486E+01  9.12151511E+00 -5.41099140E-01  7.13632487E+00
  20   20   20     O    8   --   9.65716821E+01  9.11080733E+00  1.00579270E-01  7.16114747E+00
  21   21   21     O    8   --   9.04991860E+01  9.11548574E+00 -1.07064157E+00  7.18730130E+00
  22   22   22     O    8   --   9.55873163E+01  9.12947782E+00 -3.76320388E-01  7.15086742E+00
  23   23   23     O    8   --   1.03012668E+02  9.11753028E+00 -1.20653272E-01  7.18844954E+00
  24   24   24     O    8   --   9.14890426E+01  9.40541488E+00  2.40192012E-01  7.14763248E+00
  25   25   25     O    8   --   9.78363267E+01  9.16543940E+00 -5.19904087E-01  7.19965911E+00
  26   26   26     O    8   --   9.86146639E+01  9.16185973E+00 -8.92019044E-01  7.20111426E+00
  27   27   27     O    8   --   9.34042956E+01  9.10341653E+00  3.47204770E-01  7.14877562E+00
  28   28   28     O    8   --   9.67244867E+01  9.46031037E+00 -4.67472771E-03  7.20164626E+00
  29   29   29     O    8   --   1.02657986E+02  9.12063038E+00 -2.00083161E-01  7.20822611E+00
  30   30   30     O    8   --   1.03509326E+02  9.47386797E+00 -1.72152189E-02  7.21223191E+00
  31   31   31     O    8   --   9.13512172E+01  9.24812702E+00 -1.08731533E-01  7.16275641E+00
  32   32   32     O    8   --   9.74985304E+01  9.20740443E+00  7.62061202E-01  7.17324818E+00
  33   33   33     O    8   --   9.87039213E+01  9.26185334E+00 -5.08508643E-01  7.20035569E+00
  34   34   34     O    8   --   1.02795567E+02  9.17213071E+00  1.49043465E+00  7.17632678E+00
  35   35   35     O    8   --   1.03922531E+02  9.13599988E+00 -1.92877872E-01  7.21553337E+00
  36   36   36     O    8   --   9.65641363E+01  9.20474339E+00  1.81522465E-01  7.20651818E+00
  37   37   37     Se   34  --   9.00264134E+01  3.20006806E+01 -3.85505562E-01  4.06638406E+00
  38   38   38     Se   34  --   8.87941583E+01  3.07238182E+01  3.38760451E-01  4.00922772E+00
  39   39   39     Se   34  --   9.16640794E+01  3.07672782E+01 -2.43045574E-01  4.01679135E+00
  40   40   40     Se   34  --   9.13340343E+01  3.03485655E+01 -8.46081104E-02  4.03478962E+00
  41   41   41     Se   34  --   9.32892849E+01  3.06040998E+01 -4.79550862E-02  4.07391517E+00
  42   42   42     Se   34  --   9.03094673E+01  3.27197879E+01 -1.60052010E-01  4.07637591E+00
  43   43   43     Se   34  --   9.31659616E+01  3.03981281E+01 -1.11082038E-01  3.97110961E+00
  44   44   44     Se   34  --   9.03794470E+01  3.11434998E+01  9.48066057E-02  4.06021345E+00
  45   45   45     Se   34  --   9.11021217E+01  3.04302356E+01  1.92308807E-01  4.06120788E+00
  46   46   46     Se   34  --   9.05377735E+01  3.12679935E+01 -3.25985706E-01  4.05202974E+00
  47   47   47     Se   34  --   9.24611842E+01  3.09886586E+01 -1.91207426E-01  4.01349842E+00
  48   48   48     Se   34  --   9.50545858E+01  3.07915806E+01 -8.59193038E-01  4.01502539E+00
  49   49   49     Sr   38  --   1.12103170E+02  3.49572290E+01 -4.18604924E-01  8.31518246E+00
  50   50   50     Sr   38  --   1.14646403E+02  3.48931098E+01 -5.23730908E-02  8.30341838E+00
  51   51   51     Sr   38  --   1.12687438E+02  3.89286505E+01  1.11541983E+00  8.31747813E+00
  52   52   52     Sr   38  --   1.13645967E+02  4.09614477E+01 -3.77615150E-01  8.31304389E+00
  53   53   53     Cd   48  --   9.75497047E+01  4.37287549E+01  1.19788354E-01  1.05983386E+01
  54   54   54     Cd   48  --   1.00862304E+02  4.45616953E+01  3.05287383E-01  1.05838620E+01
  55   55   55     Cd   48  --   1.02637800E+02  4.49188419E+01 -1.34059280E+00  1.06123526E+01
  56   56   56     Cd   48  --   1.04867694E+02  4.52281634E+01 -3.00371540E-01  1.06116172E+01
  57   57   57     Eu   63  --   1.22638500E+02  5.93570579E+01  7.79784034E-01  1.53374955E+01
  58   58   58     Eu   63  --   1.23511357E+02  6.31757091E+01  9.98047140E-01  1.53351849E+01
  59   59   59     Eu   63  --   1.22497782E+02  5.69521938E+01 -4.11783258E-01  1.53367758E+01
  60   60   60     Eu   63  --   1.22886741E+02  5.80490937E+01  2.01367860E+00  1.53364919E+01
------------------------------------------------------------------------------------------------
  Sum                            5.93922824E+03  1.26904690E+03  9.11715148E-13  4.43999994E+02
```

The error bar is the root of the sum of the squares of the two changes in each element's mean. It covers the settings and the choice between these two functionals, and not the choice of how to divide space.

| Element | First run (e) | Lighter settings (e) | HSE06 (e) | ± |
| --- | --- | --- | --- | --- |
| Sr | +1.679 | +1.679 | +1.688 | 0.009 |
| Eu | +1.644 | +1.643 | +1.663 | 0.020 |
| Cd | +1.377 | +1.378 | +1.398 | 0.020 |
| Se | +1.930 | +1.927 | +1.962 | 0.035 |
| O | -1.166 | -1.165 | -1.182 | 0.017 |

Hirshfeld's rule divides space otherwise. It shares the density at each point among the atoms in proportion to their free, neutral densities, and usually gives smaller charges. Here it was applied to the smooth valence density of the first run.

```
* Integrated atomic properties
# Integrable properties 1 to 4
# Id   cp   ncp   Name  Z   mult     Volume            Pop             Lap          electrons
  1    1    1      O    8   --   5.99491027E+01  8.29125195E+00 -2.37226822E+00  6.26518929E+00
  2    2    2      O    8   --   5.89200772E+01  8.28944399E+00 -2.38230065E+00  6.26727505E+00
  3    3    3      O    8   --   5.99506726E+01  8.32269981E+00 -2.28009387E+00  6.26868166E+00
  4    4    4      O    8   --   5.99678819E+01  8.30505842E+00 -2.36122476E+00  6.27044033E+00
  5    5    5      O    8   --   6.22673769E+01  8.29903666E+00 -2.29702073E+00  6.27623853E+00
  6    6    6      O    8   --   6.25938113E+01  8.33939361E+00 -2.34642700E+00  6.27569342E+00
  7    7    7      O    8   --   5.96070683E+01  8.30618201E+00 -2.19720041E+00  6.28390794E+00
  8    8    8      O    8   --   6.12117801E+01  8.31810316E+00 -2.18038169E+00  6.29109036E+00
  9    9    9      O    8   --   5.96122624E+01  8.34202785E+00 -2.34633304E+00  6.26821286E+00
  10   10   10     O    8   --   5.85803289E+01  8.28847380E+00 -2.07514988E+00  6.29118160E+00
  11   11   11     O    8   --   6.01782617E+01  8.29134937E+00 -2.06617516E+00  6.29777275E+00
  12   12   12     O    8   --   6.06674820E+01  8.29652174E+00 -2.11434631E+00  6.29353931E+00
  13   13   13     O    8   --   6.06309256E+01  8.30939258E+00 -2.36719214E+00  6.27108671E+00
  14   14   14     O    8   --   6.22320159E+01  8.31502672E+00 -2.26042747E+00  6.27039410E+00
  15   15   15     O    8   --   6.47961402E+01  8.43969710E+00 -2.12683445E+00  6.30357158E+00
  16   16   16     O    8   --   5.89046922E+01  8.26121005E+00 -2.27763922E+00  6.27088441E+00
  17   17   17     O    8   --   6.18802371E+01  8.29813161E+00 -2.22955862E+00  6.29252944E+00
  18   18   18     O    8   --   6.17938509E+01  8.29399052E+00 -2.31711840E+00  6.27788995E+00
  19   19   19     O    8   --   6.00454586E+01  8.25465308E+00 -2.04283454E+00  6.27713184E+00
  20   20   20     O    8   --   6.19799877E+01  8.31148960E+00 -2.10616131E+00  6.29513823E+00
  21   21   21     O    8   --   5.77407819E+01  8.32330861E+00 -2.31316404E+00  6.27450779E+00
  22   22   22     O    8   --   6.24041258E+01  8.38975908E+00 -2.12220852E+00  6.28595065E+00
  23   23   23     O    8   --   6.33986109E+01  8.29533163E+00 -2.25510115E+00  6.27819132E+00
  24   24   24     O    8   --   6.10508149E+01  8.28932093E+00 -2.02120283E+00  6.30130334E+00
  25   25   25     O    8   --   6.01061781E+01  8.40620889E+00 -2.38890744E+00  6.26596628E+00
  26   26   26     O    8   --   6.06757541E+01  8.27132824E+00 -2.38137178E+00  6.27129952E+00
  27   27   27     O    8   --   6.04841864E+01  8.52766335E+00 -2.18392738E+00  6.27833493E+00
  28   28   28     O    8   --   5.96392355E+01  8.29083028E+00 -2.34601025E+00  6.26938081E+00
  29   29   29     O    8   --   6.20409627E+01  8.31147265E+00 -2.35184617E+00  6.27619734E+00
  30   30   30     O    8   --   6.22493501E+01  8.32554425E+00 -2.34364294E+00  6.28187087E+00
  31   31   31     O    8   --   5.91171470E+01  8.28614053E+00 -2.17772585E+00  6.27921907E+00
  32   32   32     O    8   --   6.06729324E+01  8.25875866E+00 -2.29242180E+00  6.26502538E+00
  33   33   33     O    8   --   6.07170830E+01  8.33271678E+00 -2.38464078E+00  6.26969293E+00
  34   34   34     O    8   --   6.46267064E+01  8.30403992E+00 -2.19005917E+00  6.28359390E+00
  35   35   35     O    8   --   6.28541405E+01  8.31318639E+00 -2.34953636E+00  6.28672299E+00
  36   36   36     O    8   --   5.98911620E+01  8.28832513E+00 -2.37770201E+00  6.27174808E+00
  37   37   37     Se   34  --   1.22999758E+02  7.37432787E+01  2.55728638E+00  5.52734433E+00
  38   38   38     Se   34  --   1.30269092E+02  3.19728078E+01  3.31231055E+00  5.60721855E+00
  39   39   39     Se   34  --   1.30569425E+02  3.23149088E+01  3.12564267E+00  5.57063263E+00
  40   40   40     Se   34  --   1.28647170E+02  3.22521650E+01  3.01780769E+00  5.55855847E+00
  41   41   41     Se   34  --   1.25985740E+02  3.22057564E+01  2.79906585E+00  5.53737405E+00
  42   42   42     Se   34  --   1.22935185E+02  3.19266066E+01  2.73176460E+00  5.52850571E+00
  43   43   43     Se   34  --   1.34734950E+02  3.67378878E+01  3.41705570E+00  5.58648911E+00
  44   44   44     Se   34  --   1.23790182E+02  3.25314030E+01  2.76164000E+00  5.53472216E+00
  45   45   45     Se   34  --   1.23822928E+02  3.19238671E+01  2.73200466E+00  5.53438213E+00
  46   46   46     Se   34  --   1.24433604E+02  3.23168393E+01  2.83492484E+00  5.53100437E+00
  47   47   47     Se   34  --   1.30348560E+02  3.39729072E+01  3.08483424E+00  5.55354900E+00
  48   48   48     Se   34  --   1.34985938E+02  3.23043523E+01  3.20487904E+00  5.58907168E+00
  49   49   49     Sr   38  --   2.01449632E+02  3.81537130E+01  4.80513900E+00  9.70968192E+00
  50   50   50     Sr   38  --   2.04122727E+02  3.61096683E+01  4.53715327E+00  9.64448742E+00
  51   51   51     Sr   38  --   2.02294274E+02  3.71134618E+01  4.79531485E+00  9.70217908E+00
  52   52   52     Sr   38  --   1.99039223E+02  3.66026553E+01  4.50077303E+00  9.64847005E+00
  53   53   53     Cd   48  --   1.45327284E+02  4.61818356E+01  2.50052445E+00  1.15091061E+01
  54   54   54     Cd   48  --   1.45804993E+02  4.60489211E+01  2.36398471E+00  1.14461917E+01
  55   55   55     Cd   48  --   1.47506774E+02  4.56096617E+01  2.21797130E+00  1.14579423E+01
  56   56   56     Cd   48  --   1.51147626E+02  4.59703489E+01  2.34254710E+00  1.14760701E+01
  57   57   57     Eu   63  --   2.03367401E+02  5.90468805E+01  4.40577557E+00  1.66782432E+01
  58   58   58     Eu   63  --   2.05774751E+02  6.18451812E+01  4.39262514E+00  1.66760233E+01
  59   59   59     Eu   63  --   2.03143569E+02  6.01305555E+01  4.43002113E+00  1.66807102E+01
  60   60   60     Eu   63  --   2.03288865E+02  5.97928343E+01  4.35511057E+00  1.66651903E+01
------------------------------------------------------------------------------------------------
  Sum                            5.93922824E+03  1.30619557E+03 -3.33546524E-10  4.44000003E+02
```

critic2 took 18.2 s, reading the grids included, with 16 threads (AMD EPYC).

| Element | Valence | Mean N | Hirshfeld charge (e) | Bader charge (e) |
| --- | --- | --- | --- | --- |
| Sr | 10 | 9.676 | +0.324 | +1.679 |
| Eu | 17 | 16.675 | +0.325 | +1.644 |
| Cd | 12 | 11.472 | +0.528 | +1.377 |
| Se | 6 | 5.555 | +0.445 | +1.930 |
| O | 6 | 6.279 | -0.279 | -1.166 |

The nominal charges are oxidation states that were assumed with the composition, and not calculated, so they need not be this structure's. Against them the mean Bader charges are Sr +1.68 for +2 (84%), Eu +1.64 for +2 (82%), Cd +1.38 for +2 (69%), Se +1.93 for +4 (48%) and O -1.17 for -2 (58%).

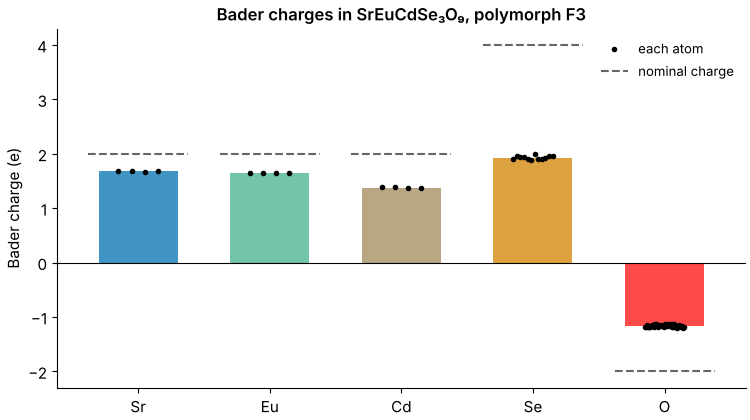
Ordering F3-27 (P1). The Bader charge of each atom (dots) and each element's mean (bars), with the assumed nominal charges (dashed).

Neighbours are pairs with no third atom in the sphere that they span, and within 1.2 times either atom's nearest distance, with each distance scaled by the two covalent radii. A contact with under a fifth of the density of the densest one between the same elements is left out, as is one whose line dips twice. Along each pair's straight line the density of all electrons was interpolated, and its least value found. That lies close to the bond critical point of an unbent bond. It is low where closed shells touch, and higher where electrons are shared. Its place divides the distance into two radii.

| Pair | Distance (Å) | In the cell | Least density (e/Å³) | First radius (Å) | Second radius (Å) |
| --- | --- | --- | --- | --- | --- |
| Se12–O34 | 1.676 | 1 | 1.510 | 0.80 | 0.87 |
| Se5–O17 | 1.697 | 1 | 1.449 | 0.81 | 0.88 |
| Se2–O12 | 1.701 | 1 | 1.440 | 0.82 | 0.88 |
| Se3–O15 | 1.701 | 1 | 1.428 | 0.82 | 0.88 |
| Se3–O11 | 1.705 | 1 | 1.427 | 0.82 | 0.89 |
| Se9–O36 | 1.705 | 1 | 1.428 | 0.82 | 0.89 |
| Se7–O20 | 1.706 | 1 | 1.428 | 0.82 | 0.89 |
| Se6–O6 | 1.707 | 1 | 1.423 | 0.82 | 0.89 |
| Se7–O24 | 1.707 | 1 | 1.417 | 0.82 | 0.89 |
| Se2–O19 | 1.708 | 1 | 1.411 | 0.82 | 0.89 |
| Se9–O33 | 1.708 | 1 | 1.420 | 0.82 | 0.89 |
| Se10–O23 | 1.708 | 1 | 1.426 | 0.82 | 0.89 |
| Se1–O5 | 1.709 | 1 | 1.417 | 0.82 | 0.89 |
| Se4–O18 | 1.709 | 1 | 1.417 | 0.82 | 0.89 |
| Se9–O29 | 1.709 | 1 | 1.418 | 0.82 | 0.89 |
| Se8–O1 | 1.710 | 1 | 1.416 | 0.82 | 0.89 |
| Se8–O30 | 1.710 | 1 | 1.415 | 0.82 | 0.89 |
| Se8–O26 | 1.711 | 1 | 1.411 | 0.82 | 0.89 |
| Se11–O35 | 1.711 | 1 | 1.409 | 0.82 | 0.89 |
| Se5–O4 | 1.712 | 1 | 1.412 | 0.82 | 0.89 |
| Se10–O25 | 1.712 | 1 | 1.411 | 0.82 | 0.89 |
| Se1–O9 | 1.714 | 1 | 1.405 | 0.82 | 0.89 |
| Se6–O13 | 1.715 | 1 | 1.402 | 0.82 | 0.89 |
| Se11–O22 | 1.715 | 1 | 1.406 | 0.82 | 0.89 |
| Se3–O16 | 1.717 | 1 | 1.396 | 0.82 | 0.89 |
| Se1–O28 | 1.720 | 1 | 1.388 | 0.83 | 0.89 |
| Se4–O14 | 1.720 | 1 | 1.385 | 0.83 | 0.89 |
| Se12–O27 | 1.720 | 1 | 1.378 | 0.83 | 0.89 |
| Se4–O7 | 1.722 | 1 | 1.378 | 0.83 | 0.90 |
| Se10–O32 | 1.722 | 1 | 1.383 | 0.83 | 0.90 |
| Se12–O31 | 1.723 | 1 | 1.368 | 0.83 | 0.90 |
| Se6–O2 | 1.725 | 1 | 1.373 | 0.83 | 0.90 |
| Se5–O3 | 1.728 | 1 | 1.363 | 0.83 | 0.90 |
| Se7–O10 | 1.730 | 1 | 1.356 | 0.83 | 0.90 |
| Se11–O21 | 1.731 | 1 | 1.354 | 0.83 | 0.90 |
| Se2–O8 | 1.734 | 1 | 1.346 | 0.83 | 0.90 |
| Cd3–O24 | 2.184 | 1 | 0.483 | 1.14 | 1.05 |
| Cd4–O27 | 2.242 | 1 | 0.426 | 1.17 | 1.08 |
| Cd1–O20 | 2.248 | 1 | 0.416 | 1.17 | 1.08 |
| Cd1–O19 | 2.250 | 1 | 0.397 | 1.17 | 1.08 |
| Cd4–O19 | 2.254 | 1 | 0.411 | 1.17 | 1.08 |
| Cd3–O21 | 2.298 | 1 | 0.379 | 1.19 | 1.10 |
| Cd1–O11 | 2.299 | 1 | 0.372 | 1.20 | 1.10 |
| Cd4–O10 | 2.306 | 1 | 0.367 | 1.20 | 1.11 |
| Cd4–O15 | 2.312 | 1 | 0.337 | 1.20 | 1.11 |
| Cd2–O12 | 2.324 | 1 | 0.350 | 1.21 | 1.12 |
| Cd3–O31 | 2.332 | 1 | 0.336 | 1.21 | 1.12 |
| Cd1–O8 | 2.364 | 1 | 0.315 | 1.23 | 1.13 |
| Cd2–O14 | 2.375 | 1 | 0.315 | 1.24 | 1.14 |
| Cd3–O32 | 2.378 | 1 | 0.313 | 1.24 | 1.14 |
| Cd2–O10 | 2.387 | 1 | 0.298 | 1.24 | 1.15 |
| Cd1–O7 | 2.390 | 1 | 0.300 | 1.24 | 1.15 |
| Cd3–O22 | 2.395 | 1 | 0.305 | 1.25 | 1.15 |
| Cd2–O3 | 2.408 | 1 | 0.283 | 1.25 | 1.16 |
| Cd2–O16 | 2.410 | 1 | 0.289 | 1.23 | 1.18 |
| Cd1–O31 | 2.426 | 1 | 0.279 | 1.26 | 1.16 |
| Cd4–O8 | 2.459 | 1 | 0.261 | 1.25 | 1.20 |
| Cd3–O23 | 2.530 | 1 | 0.225 | 1.29 | 1.24 |
| Cd2–O7 | 2.538 | 1 | 0.219 | 1.29 | 1.24 |
| Cd2–O11 | 2.546 | 1 | 0.213 | 1.30 | 1.25 |
| Cd4–O22 | 2.655 | 1 | 0.170 | 1.35 | 1.30 |
| Eu2–O4 | 2.543 | 1 | 0.248 | 1.35 | 1.20 |
| Eu3–O16 | 2.562 | 1 | 0.235 | 1.36 | 1.20 |
| Eu3–O17 | 2.571 | 1 | 0.231 | 1.36 | 1.21 |
| Eu1–O28 | 2.581 | 1 | 0.227 | 1.37 | 1.21 |
| Eu2–O2 | 2.584 | 1 | 0.226 | 1.37 | 1.21 |
| Eu1–O30 | 2.586 | 1 | 0.228 | 1.37 | 1.22 |
| Eu4–O26 | 2.586 | 1 | 0.224 | 1.37 | 1.22 |
| Eu1–O33 | 2.589 | 1 | 0.221 | 1.37 | 1.22 |
| Eu3–O2 | 2.592 | 1 | 0.222 | 1.37 | 1.22 |
| Eu4–O25 | 2.610 | 1 | 0.210 | 1.38 | 1.23 |
| Eu1–O21 | 2.617 | 1 | 0.210 | 1.39 | 1.23 |
| Eu2–O13 | 2.618 | 1 | 0.209 | 1.39 | 1.23 |
| Eu1–O25 | 2.624 | 1 | 0.207 | 1.39 | 1.23 |
| Eu3–O9 | 2.628 | 1 | 0.206 | 1.39 | 1.24 |
| Eu4–O1 | 2.630 | 1 | 0.203 | 1.39 | 1.24 |
| Eu4–O9 | 2.635 | 1 | 0.201 | 1.40 | 1.24 |
| Eu2–O5 | 2.642 | 1 | 0.200 | 1.40 | 1.24 |
| Eu4–O28 | 2.645 | 1 | 0.197 | 1.40 | 1.24 |
| Eu2–O1 | 2.654 | 1 | 0.189 | 1.41 | 1.25 |
| Eu4–O2 | 2.659 | 1 | 0.193 | 1.41 | 1.25 |
| Eu1–O36 | 2.662 | 1 | 0.190 | 1.41 | 1.25 |
| Eu4–O29 | 2.663 | 1 | 0.190 | 1.41 | 1.25 |
| Eu3–O18 | 2.693 | 1 | 0.177 | 1.43 | 1.27 |
| Eu1–O32 | 2.702 | 1 | 0.174 | 1.43 | 1.27 |
| Eu2–O3 | 2.707 | 1 | 0.172 | 1.43 | 1.27 |
| Eu3–O3 | 2.723 | 1 | 0.164 | 1.44 | 1.28 |
| Eu3–O13 | 2.729 | 1 | 0.163 | 1.45 | 1.28 |
| Eu2–O18 | 2.750 | 1 | 0.156 | 1.46 | 1.29 |
| Eu2–O14 | 2.803 | 1 | 0.140 | 1.49 | 1.32 |
| Eu4–O6 | 2.818 | 1 | 0.135 | 1.47 | 1.35 |
| Eu3–O4 | 2.870 | 1 | 0.120 | 1.49 | 1.38 |
| Eu3–O5 | 2.891 | 1 | 0.116 | 1.50 | 1.39 |
| Eu1–O29 | 2.945 | 1 | 0.102 | 1.53 | 1.41 |
| Eu1–O35 | 3.048 | 1 | 0.082 | 1.58 | 1.46 |
| Sr2–O34 | 2.506 | 1 | 0.218 | 1.30 | 1.20 |
| Sr4–O4 | 2.528 | 1 | 0.224 | 1.31 | 1.21 |
| Sr3–O20 | 2.550 | 1 | 0.209 | 1.33 | 1.22 |
| Sr1–O7 | 2.566 | 1 | 0.207 | 1.33 | 1.23 |
| Sr3–O23 | 2.593 | 1 | 0.195 | 1.35 | 1.24 |
| Sr3–O36 | 2.598 | 1 | 0.193 | 1.35 | 1.25 |
| Sr1–O15 | 2.603 | 1 | 0.191 | 1.35 | 1.25 |
| Sr1–O17 | 2.618 | 1 | 0.188 | 1.36 | 1.26 |
| Sr1–O13 | 2.620 | 1 | 0.183 | 1.36 | 1.26 |
| Sr4–O9 | 2.620 | 1 | 0.182 | 1.36 | 1.26 |
| Sr1–O14 | 2.625 | 1 | 0.181 | 1.36 | 1.26 |
| Sr2–O32 | 2.631 | 1 | 0.177 | 1.37 | 1.26 |
| Sr4–O33 | 2.635 | 1 | 0.178 | 1.37 | 1.26 |
| Sr2–O36 | 2.638 | 1 | 0.176 | 1.37 | 1.27 |
| Sr4–O26 | 2.645 | 1 | 0.174 | 1.38 | 1.27 |
| Sr3–O21 | 2.647 | 1 | 0.170 | 1.38 | 1.27 |
| Sr4–O28 | 2.660 | 1 | 0.168 | 1.38 | 1.28 |
| Sr1–O16 | 2.662 | 1 | 0.168 | 1.38 | 1.28 |
| Sr2–O35 | 2.673 | 1 | 0.164 | 1.39 | 1.28 |
| Sr3–O27 | 2.692 | 1 | 0.146 | 1.40 | 1.29 |
| Sr4–O1 | 2.700 | 1 | 0.153 | 1.40 | 1.30 |
| Sr3–O34 | 2.705 | 1 | 0.157 | 1.41 | 1.30 |
| Sr2–O25 | 2.716 | 1 | 0.148 | 1.41 | 1.30 |
| Sr4–O6 | 2.716 | 1 | 0.150 | 1.41 | 1.30 |
| Sr3–O22 | 2.720 | 1 | 0.150 | 1.41 | 1.31 |
| Sr1–O12 | 2.729 | 1 | 0.142 | 1.42 | 1.31 |
| Sr2–O26 | 2.729 | 1 | 0.144 | 1.42 | 1.31 |
| Sr2–O33 | 2.745 | 1 | 0.139 | 1.40 | 1.35 |
| Sr3–O35 | 2.751 | 1 | 0.140 | 1.43 | 1.32 |
| Sr1–O8 | 2.818 | 1 | 0.118 | 1.44 | 1.38 |
| Sr2–O23 | 2.922 | 1 | 0.093 | 1.49 | 1.43 |
| Sr4–O29 | 2.979 | 1 | 0.084 | 1.52 | 1.46 |
| Sr3–O31 | 2.980 | 1 | 0.088 | 1.52 | 1.46 |
| Sr2–O30 | 2.990 | 1 | 0.082 | 1.52 | 1.47 |
| Sr1–O18 | 3.074 | 1 | 0.069 | 1.57 | 1.51 |
| Eu4–Se1 | 3.545 | 1 | 0.061 | 1.67 | 1.88 |
| Eu1–Se10 | 3.547 | 1 | 0.059 | 1.67 | 1.88 |
| Eu3–Se6 | 3.563 | 1 | 0.058 | 1.67 | 1.89 |
| Eu2–Se5 | 3.594 | 1 | 0.056 | 1.69 | 1.90 |
| Sr4–Se8 | 3.551 | 1 | 0.053 | 1.63 | 1.92 |
| Sr2–Se9 | 3.557 | 1 | 0.052 | 1.64 | 1.92 |
| Sr1–Se3 | 3.648 | 1 | 0.042 | 1.68 | 1.97 |

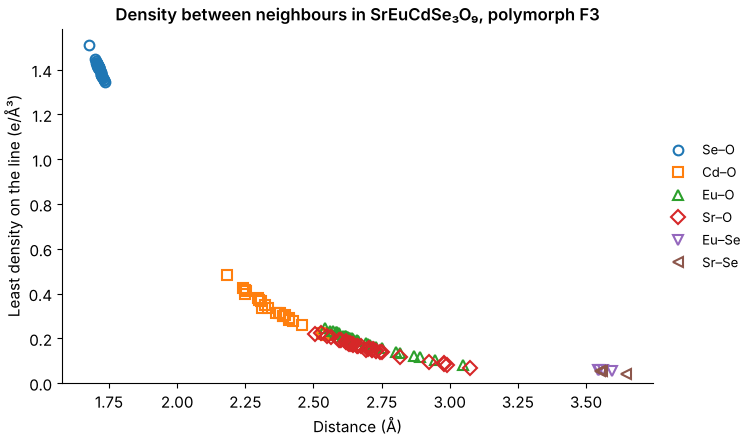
Ordering F3-27 (P1). The least electron density on the straight line between each pair of neighbours, against their distance.

This is the density in e/Å³ along the densest contact of each pair of elements, against the share of the way from the first atom to the second.

| Share | Se–O, 1.68 Å | Cd–O, 2.18 Å | Eu–O, 2.54 Å | Sr–O, 2.53 Å | Eu–Se, 3.54 Å | Sr–Se, 3.55 Å |
| --- | --- | --- | --- | --- | --- | --- |
| 0.15 | 78.6 | 25.4 | 34.7 | 15.9 | 8.08 | 4.21 |
| 0.20 | 34.8 | 16.4 | 9.69 | 4.85 | 3.08 | 2.13 |
| 0.25 | 13.4 | 9.14 | 4.33 | 2.84 | 1.35 | 0.981 |
| 0.30 | 5.43 | 4.46 | 2.39 | 1.74 | 0.552 | 0.406 |
| 0.35 | 2.69 | 2.13 | 1.3 | 0.986 | 0.223 | 0.165 |
| 0.40 | 1.8 | 1.09 | 0.698 | 0.545 | 0.101 | 0.0771 |
| 0.45 | 1.54 | 0.645 | 0.394 | 0.318 | 0.0634 | 0.0535 |
| 0.50 | 1.53 | 0.493 | 0.267 | 0.231 | 0.0656 | 0.0616 |
| 0.55 | 1.67 | 0.507 | 0.255 | 0.239 | 0.0966 | 0.0953 |
| 0.60 | 1.96 | 0.652 | 0.336 | 0.332 | 0.165 | 0.165 |
| 0.65 | 2.41 | 0.969 | 0.53 | 0.535 | 0.294 | 0.295 |
| 0.70 | 3.09 | 1.54 | 0.921 | 0.936 | 0.52 | 0.522 |
| 0.75 | 4.01 | 2.48 | 1.66 | 1.69 | 0.89 | 0.892 |
| 0.80 | 5.13 | 3.96 | 2.99 | 3.04 | 1.53 | 1.53 |
| 0.85 | 6.94 | 5.95 | 5.1 | 5.17 | 4.23 | 4.2 |

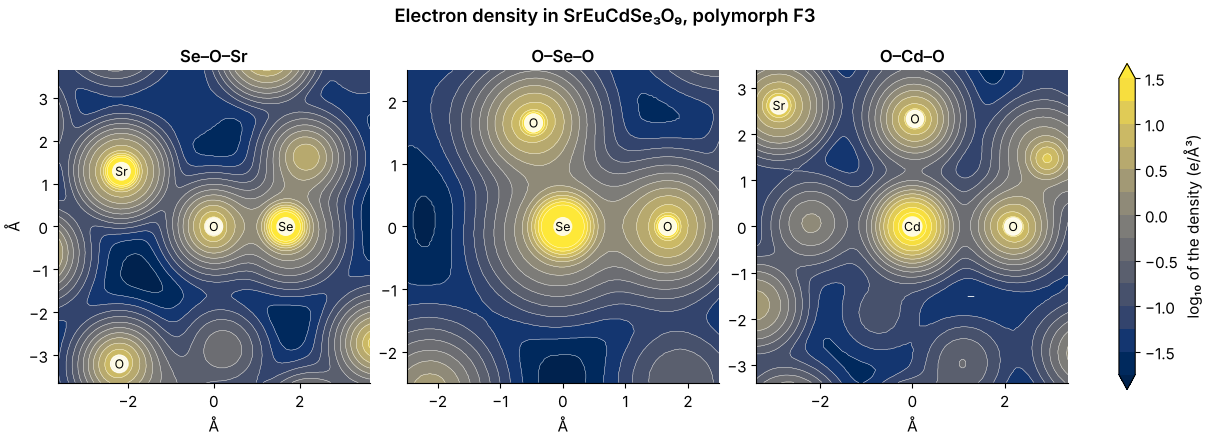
Ordering F3-27 (P1). The density of all electrons in planes through Se–O–Sr, O–Se–O and O–Cd–O, with contours a quarter of a decade apart. Atoms within 0.35 Å of a plane are labelled.

The electron localisation function, ELF, is near 1 where electrons pair, 0.5 in a uniform gas, and near 0 between closed shells. It was found from the smooth valence orbitals, as the mean of the two spins', on a grid of 40×42×120 points, so it is only qualitative near a nucleus, and means nothing inside the cores. These are its values along the same lines.

| Share | Se–O | Cd–O | Eu–O | Sr–O | Eu–Se | Sr–Se |
| --- | --- | --- | --- | --- | --- | --- |
| 0.25 | 0.61 | 0.05 | 0.78 | 0.88 | 0.73 | 0.86 |
| 0.30 | 0.66 | 0.12 | 0.77 | 0.88 | 0.60 | 0.70 |
| 0.35 | 0.71 | 0.19 | 0.70 | 0.81 | 0.31 | 0.29 |
| 0.40 | 0.74 | 0.20 | 0.51 | 0.56 | 0.07 | 0.04 |
| 0.45 | 0.75 | 0.17 | 0.23 | 0.22 | 0.02 | 0.02 |
| 0.50 | 0.76 | 0.14 | 0.09 | 0.06 | 0.05 | 0.08 |
| 0.55 | 0.77 | 0.23 | 0.10 | 0.12 | 0.36 | 0.45 |
| 0.60 | 0.78 | 0.50 | 0.32 | 0.40 | 0.81 | 0.85 |
| 0.65 | 0.77 | 0.75 | 0.66 | 0.70 | 0.95 | 0.95 |
| 0.70 | 0.74 | 0.84 | 0.83 | 0.84 | 0.98 | 0.98 |
| 0.75 | 0.66 | 0.85 | 0.87 | 0.88 | 0.98 | 0.98 |

| Pair | Mean ELF where the density is least |
| --- | --- |
| Se–O | 0.75 |
| Cd–O | 0.11 |
| Eu–O | 0.06 |
| Sr–O | 0.05 |
| Eu–Se | 0.03 |
| Sr–Se | 0.02 |

Its maxima above 0.6 that lie over 0.45 Å from every nucleus mark bonding pairs, lone pairs, or the closed outer shell of an anion or a cation. One this close to a heavy atom can lie inside its core. In a void with almost no density the function is unreliable. Those over 0.5 Å beyond the nearest atom's covalent radius aren't listed. This is the highest beside each site.

| Nearest site | ELF | Fractional position | Distance (Å) | Next nearest | Its distance (Å) |
| --- | --- | --- | --- | --- | --- |
| Se12 | 0.98 | 0.900 0.881 0.075 | 0.86 | O31 | 2.15 |
| Se9 | 0.98 | 0.425 0.810 0.350 | 0.85 | O36 | 2.19 |
| Se7 | 0.98 | 0.125 0.500 0.025 | 0.85 | O20 | 2.18 |
| Se11 | 0.98 | 0.300 0.167 0.175 | 0.81 | O35 | 2.19 |
| Se8 | 0.98 | 0.450 0.048 0.483 | 0.88 | O1 | 2.21 |
| Se3 | 0.98 | 0.900 0.762 0.867 | 0.85 | O11 | 2.20 |
| Se10 | 0.98 | 0.300 0.405 0.308 | 0.85 | O23 | 2.16 |
| Se1 | 0.98 | 0.575 0.452 0.525 | 0.79 | O5 | 2.15 |
| Se2 | 0.98 | 0.925 0.024 0.992 | 0.84 | O19 | 2.21 |
| Se6 | 0.98 | 0.575 0.667 0.650 | 0.84 | O2 | 2.18 |
| Se4 | 0.98 | 0.725 0.333 0.825 | 0.81 | O18 | 2.16 |
| Se5 | 0.98 | 0.725 0.095 0.692 | 0.83 | O3 | 2.17 |
| Sr3 | 0.89 | 0.525 0.762 0.208 | 0.69 | O35 | 2.16 |
| Sr1 | 0.89 | 0.525 0.905 0.808 | 0.71 | O14 | 2.08 |
| Sr4 | 0.89 | 0.900 0.929 0.533 | 0.70 | O4 | 2.09 |
| Sr2 | 0.89 | 0.950 0.905 0.300 | 0.72 | O34 | 2.19 |
| O19 | 0.89 | 0.700 0.214 0.025 | 0.56 | Se2 | 1.97 |
| O21 | 0.88 | 0.550 0.429 0.208 | 0.62 | Se11 | 2.01 |
| O32 | 0.88 | 0.000 0.143 0.275 | 0.63 | Sr2 | 2.04 |
| O16 | 0.88 | 0.075 0.595 0.783 | 0.58 | Eu3 | 1.98 |
| O20 | 0.88 | 0.425 0.548 0.092 | 0.61 | Se7 | 1.97 |
| O14 | 0.88 | 0.400 0.095 0.825 | 0.62 | Se4 | 1.99 |
| O8 | 0.88 | 0.600 0.810 0.933 | 0.64 | Se2 | 1.99 |
| O3 | 0.88 | 0.975 0.310 0.742 | 0.57 | Se5 | 1.94 |
| O36 | 0.88 | 0.625 0.690 0.275 | 0.62 | Se9 | 1.97 |
| O24 | 0.88 | 0.150 0.190 0.100 | 0.58 | Se7 | 2.00 |
| O22 | 0.88 | 0.575 0.976 0.133 | 0.63 | Se11 | 2.05 |
| O17 | 0.88 | 0.775 0.881 0.775 | 0.57 | Se5 | 1.91 |
| O13 | 0.88 | 0.400 0.833 0.725 | 0.59 | Se6 | 1.95 |
| O1 | 0.88 | 0.250 0.190 0.558 | 0.61 | Se8 | 2.04 |
| O11 | 0.88 | 0.025 0.500 0.942 | 0.59 | Se3 | 2.01 |
| O23 | 0.88 | 0.250 0.595 0.225 | 0.63 | Se10 | 1.97 |
| O18 | 0.88 | 0.675 0.500 0.733 | 0.62 | Se4 | 1.98 |
| O29 | 0.88 | 0.475 0.619 0.442 | 0.58 | Se9 | 2.01 |
| O6 | 0.88 | 0.525 0.857 0.558 | 0.57 | Se6 | 1.98 |
| O34 | 0.88 | 0.925 0.952 0.192 | 0.61 | Se12 | 1.94 |
| O35 | 0.88 | 0.325 0.976 0.267 | 0.64 | Se11 | 2.03 |
| O30 | 0.88 | 0.400 0.238 0.392 | 0.60 | Eu1 | 1.99 |
| O4 | 0.88 | 0.950 0.000 0.608 | 0.63 | Sr4 | 1.93 |
| O27 | 0.88 | 0.250 0.738 0.108 | 0.63 | Se12 | 2.10 |
| O15 | 0.88 | 0.225 0.929 0.900 | 0.61 | Se3 | 1.94 |
| O26 | 0.88 | 0.150 0.810 0.467 | 0.58 | Se8 | 1.92 |
| O28 | 0.88 | 0.750 0.310 0.450 | 0.62 | Se1 | 1.94 |
| O9 | 0.88 | 0.850 0.690 0.542 | 0.60 | Se1 | 1.89 |
| O10 | 0.88 | 0.325 0.286 0.958 | 0.61 | Se7 | 2.03 |
| O2 | 0.88 | 0.275 0.429 0.633 | 0.62 | Eu2 | 1.97 |
| O12 | 0.88 | 0.750 0.048 0.867 | 0.58 | Se2 | 2.01 |
| O25 | 0.88 | 0.075 0.524 0.392 | 0.61 | Eu4 | 2.01 |
| O7 | 0.88 | 0.475 0.548 0.858 | 0.61 | Sr1 | 1.99 |
| O5 | 0.88 | 0.625 0.286 0.617 | 0.55 | Se1 | 1.96 |
| O33 | 0.88 | 0.725 0.071 0.375 | 0.62 | Eu1 | 1.97 |
| O31 | 0.87 | 0.750 0.571 0.108 | 0.64 | Se12 | 2.00 |
| Eu2 | 0.80 | 0.250 0.143 0.675 | 0.67 | O4 | 2.05 |
| Eu3 | 0.80 | 0.975 0.524 0.667 | 0.69 | O2 | 2.13 |
| Eu4 | 0.80 | 0.100 0.500 0.500 | 0.66 | O28 | 2.08 |
| Eu1 | 0.80 | 0.750 0.381 0.333 | 0.67 | O25 | 2.10 |

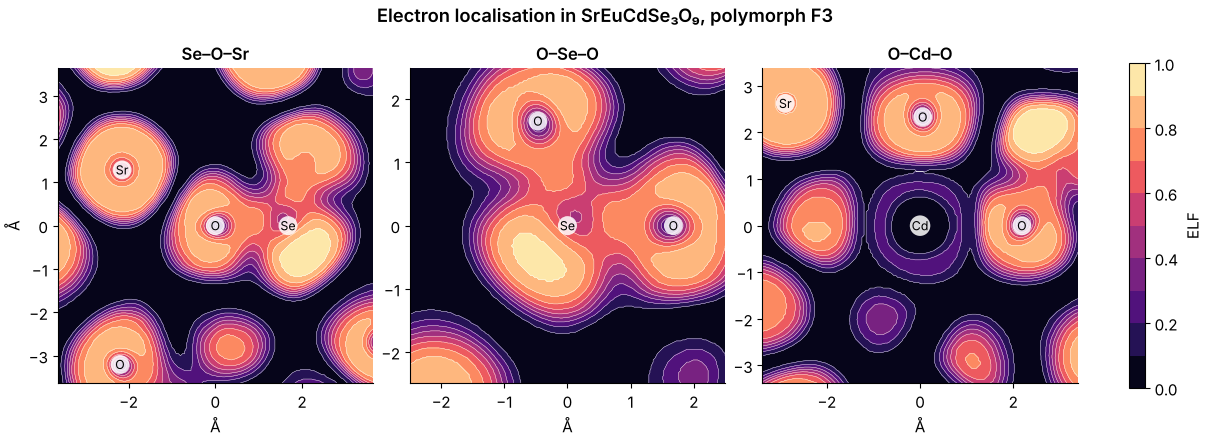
Ordering F3-27 (P1). The electron localisation function of the valence electrons in planes through Se–O–Sr, O–Se–O and O–Cd–O. Atoms within 0.35 Å of a plane are labelled, and values inside their cores mean nothing. Any specks or ragged edges where the density is low are numerical noise.

VASP averages an electron's electrostatic energy in the smooth density over a small sphere round each nucleus. Between atoms of one element, a lower energy tends to bind the core electrons more tightly. It isn't a core level, which also feels exchange and correlation, and the true shape of the atom's own shells inside its sphere. So calculated core levels can split by more or less. These are VASP's values in eV, with the atoms in order of atomic number.

```
 average (electrostatic) potential at core
       1-119.7117       2-119.7410       3-119.8454       4-119.6613       5-119.7262
       6-119.7381       7-120.0775       8-120.0826       9-119.7322      10-119.9848
      11-119.9654      12-119.8962      13-119.7541      14-120.0242      15-119.8616
      16-119.9473      17-119.6592      18-119.7684      19-120.0827      20-119.8093
      21-119.9461      22-119.8226      23-119.8950      24-119.8613      25-119.8183
      26-119.7079      27-120.1032      28-119.7423      29-119.7104      30-119.6713
      31-119.9445      32-120.0024      33-119.7525      34-119.6468      35-119.6889
      36-119.7730      37 -60.9045      38 -60.9673      39 -60.9250      40 -60.9537
      41 -60.8984      42 -60.9206      43 -60.7614      44 -60.8359      45 -60.8944
      46 -61.0005      47 -60.8040      48 -60.8518      49 -60.1107      50 -60.2107
      51 -60.0680      52 -60.1029      53 -71.8610      54 -72.1003      55 -71.9392
      56 -72.1789      57 -88.8515      58 -88.8727      59 -88.8375      60 -88.8256
```

| Site | Energy at the core (eV) | Below the element's mean (eV) | Madelung potential of the Bader charges (V) | Of the nominal charges (V) |
| --- | --- | --- | --- | --- |
| Sr1 | -60.111 | -0.01 | -14.82 | -19.04 |
| Sr2 | -60.211 | +0.09 | -16.87 | -24.18 |
| Sr3 | -60.068 | -0.06 | -16.31 | -22.75 |
| Sr4 | -60.103 | -0.02 | -16.04 | -22.32 |
| Eu1 | -88.852 | 0.00 | -16.32 | -23.40 |
| Eu2 | -88.873 | +0.03 | -15.51 | -21.38 |
| Eu3 | -88.838 | -0.01 | -15.51 | -21.28 |
| Eu4 | -88.826 | -0.02 | -16.13 | -22.88 |
| Cd1 | -71.861 | -0.16 | -14.35 | -20.56 |
| Cd2 | -72.100 | +0.08 | -14.79 | -21.47 |
| Cd3 | -71.939 | -0.08 | -15.79 | -24.47 |
| Cd4 | -72.179 | +0.16 | -13.89 | -19.98 |
| Se1 | -60.904 | +0.01 | -21.28 | -41.71 |
| Se2 | -60.967 | +0.07 | -19.69 | -36.14 |
| Se3 | -60.925 | +0.03 | -20.55 | -38.44 |
| Se4 | -60.954 | +0.06 | -20.71 | -39.46 |
| Se5 | -60.898 | +0.01 | -20.80 | -40.63 |
| Se6 | -60.921 | +0.03 | -20.79 | -40.68 |
| Se7 | -60.761 | -0.13 | -21.69 | -39.90 |
| Se8 | -60.836 | -0.06 | -21.68 | -42.42 |
| Se9 | -60.894 | 0.00 | -21.88 | -43.07 |
| Se10 | -61.001 | +0.11 | -22.10 | -43.52 |
| Se11 | -60.804 | -0.09 | -22.39 | -42.86 |
| Se12 | -60.852 | -0.04 | -21.16 | -39.88 |
| O1 | -119.712 | -0.13 | +12.37 | +20.64 |
| O2 | -119.741 | -0.10 | +12.52 | +21.03 |
| O3 | -119.845 | +0.01 | +12.41 | +22.21 |
| O4 | -119.661 | -0.18 | +12.40 | +20.83 |
| O5 | -119.726 | -0.11 | +14.18 | +25.32 |
| O6 | -119.738 | -0.10 | +14.05 | +25.22 |
| O7 | -120.078 | +0.24 | +13.54 | +24.89 |
| O8 | -120.083 | +0.24 | +14.63 | +27.38 |
| O9 | -119.732 | -0.11 | +12.52 | +20.83 |
| O10 | -119.985 | +0.15 | +13.60 | +26.32 |
| O11 | -119.965 | +0.13 | +15.10 | +29.96 |
| O12 | -119.896 | +0.06 | +14.95 | +29.13 |
| O13 | -119.754 | -0.08 | +13.05 | +22.36 |
| O14 | -120.024 | +0.19 | +13.03 | +23.25 |
| O15 | -119.862 | +0.02 | +13.78 | +25.94 |
| O16 | -119.947 | +0.11 | +13.13 | +23.15 |
| O17 | -119.659 | -0.18 | +14.33 | +26.40 |
| O18 | -119.768 | -0.07 | +14.43 | +26.03 |
| O19 | -120.083 | +0.25 | +13.22 | +25.68 |
| O20 | -119.809 | -0.03 | +12.83 | +23.34 |
| O21 | -119.946 | +0.11 | +12.51 | +21.11 |
| O22 | -119.823 | -0.02 | +12.06 | +22.20 |
| O23 | -119.895 | +0.06 | +12.37 | +21.45 |
| O24 | -119.861 | +0.02 | +14.51 | +28.67 |
| O25 | -119.818 | -0.02 | +11.96 | +19.32 |
| O26 | -119.708 | -0.13 | +12.19 | +19.91 |
| O27 | -120.103 | +0.27 | +13.83 | +26.38 |
| O28 | -119.742 | -0.10 | +12.29 | +20.16 |
| O29 | -119.710 | -0.13 | +13.70 | +24.12 |
| O30 | -119.671 | -0.17 | +13.66 | +23.97 |
| O31 | -119.945 | +0.11 | +13.12 | +24.32 |
| O32 | -120.002 | +0.16 | +11.67 | +19.69 |
| O33 | -119.752 | -0.09 | +12.19 | +19.87 |
| O34 | -119.647 | -0.19 | +11.71 | +20.23 |
| O35 | -119.689 | -0.15 | +13.28 | +22.72 |
| O36 | -119.773 | -0.06 | +12.01 | +19.29 |

The Madelung potentials are Ewald sums over point charges at the other nuclei. A higher one binds electrons more tightly, but it leaves out the atom's own charge and the shapes of its neighbours, so it need not follow small shifts. Their energy, E = ½ Σ qV, is -11.13 eV per atom with the Bader charges and -34.74 with the nominal ones.

### Ordering F3-1 (P1)

The cell has 60 atoms, and these vectors in Å, which fix the axes x, y and z and all fractional coordinates: a₁ = (6.5530, 0.0159, 0.0093); a₂ = (-1.3400, 6.8657, -0.0062); a₃ = (-0.6857, -0.8084, 19.4549). The density is that of r²SCAN+rVV10 in VASP at 600 eV, on a 3×3×1 mesh of k-points, and is tabulated on a grid of 96×100×288 points. A Hubbard U − J of 5.8 eV on the f shell of Eu is added, as calculated in VASP for this composition, chosen within the range tried to match HSE06's gap, and the structure is kept as it was relaxed, without a U and with the relaxation's own spins. The spins are parallel, as in the relaxation, which need not be the lowest order.

```
       N       E                     dE             d eps       ncg     rms          rms(c)
DAV:   1     0.683342665898E+04    0.68334E+04   -0.21309E+05  6080   0.187E+03
DAV:   2     0.534394306239E+03   -0.62990E+04   -0.57102E+04  8296   0.831E+02
DAV:   3    -0.810901776741E+03   -0.13453E+04   -0.12699E+04  9488   0.331E+02
DAV:   4    -0.951867119467E+03   -0.14097E+03   -0.13719E+03  9928   0.115E+02
DAV:   5    -0.962496619440E+03   -0.10629E+02   -0.10468E+02 10376   0.319E+01
DAV:   6    -0.963305123000E+03   -0.80850E+00   -0.80209E+00 10408   0.893E+00    0.832E+01
DAV:   7    -0.802863252804E+03    0.16044E+03   -0.49424E+01  9024   0.281E+01    0.546E+01
DAV:   8    -0.790853432273E+03    0.12010E+02   -0.11184E+02  9672   0.333E+01    0.452E+01
DAV:   9    -0.792957542645E+03   -0.21041E+01   -0.14743E+01 10272   0.111E+01    0.403E+01
DAV:  10    -0.792707513313E+03    0.25003E+00   -0.17953E+00  9920   0.626E+00    0.361E+01
DAV:  11    -0.793272370051E+03   -0.56486E+00   -0.66784E+00  9464   0.140E+01    0.313E+01
DAV:  12    -0.792832032581E+03    0.44034E+00   -0.21157E+00  9112   0.621E+00    0.102E+01
DAV:  13    -0.792788145466E+03    0.43887E-01   -0.56745E-01 11152   0.228E+00    0.608E+00
DAV:  14    -0.792759219372E+03    0.28926E-01   -0.30164E-01 10800   0.197E+00    0.298E+00
DAV:  15    -0.792767316799E+03   -0.80974E-02   -0.11946E-01 11152   0.110E+00    0.141E+00
DAV:  16    -0.792770692307E+03   -0.33755E-02   -0.63679E-02 12040   0.745E-01    0.135E+00
DAV:  17    -0.792772018164E+03   -0.13259E-02   -0.38443E-02 11520   0.586E-01    0.741E-01
DAV:  18    -0.792772530094E+03   -0.51193E-03   -0.23976E-02 11992   0.403E-01    0.433E-01
DAV:  19    -0.792772384725E+03    0.14537E-03   -0.12858E-02 10920   0.349E-01    0.229E-01
DAV:  20    -0.792772293043E+03    0.91683E-04   -0.90065E-03 11648   0.294E-01    0.149E-01
DAV:  21    -0.792772163658E+03    0.12938E-03   -0.56304E-03 11176   0.299E-01    0.943E-02
DAV:  22    -0.792772479702E+03   -0.31604E-03   -0.52069E-03 10720   0.199E-01    0.179E-01
DAV:  23    -0.792772723807E+03   -0.24410E-03   -0.27187E-03 10232   0.115E-01    0.156E-01
DAV:  24    -0.792772883863E+03   -0.16006E-03   -0.16075E-03  8648   0.619E-02    0.188E-01
DAV:  25    -0.792772983117E+03   -0.99254E-04   -0.99074E-04  6456   0.512E-02    0.177E-01
DAV:  26    -0.792773044207E+03   -0.61091E-04   -0.62840E-04  5328   0.332E-02    0.183E-01
DAV:  27    -0.792773075819E+03   -0.31612E-04   -0.40196E-04  4872   0.305E-02    0.184E-01
DAV:  28    -0.792773105021E+03   -0.29201E-04   -0.27033E-04  4496   0.234E-02    0.186E-01
DAV:  29    -0.792773119642E+03   -0.14622E-04   -0.19610E-04  4496   0.341E-02    0.154E-01
DAV:  30    -0.792773125078E+03   -0.54353E-05   -0.17023E-04  5528   0.400E-02
   1 F= -.79277313E+03 E0= -.79277313E+03  d E =-.234144E-35  mag=    28.0000
```

This is critic2's table, with the atoms in order of atomic number. Volumes are in bohr³, each of 0.14818 Å³. The last column has the valence electrons in each basin, and the columns cp, ncp and mult, which label the sites, aren't used. Nor are Pop and Lap, the sums of the whole density and its Laplacian, which the cusps spoil.

```
* Integrated atomic properties
# Integrable properties 1 to 4
# Id   cp   ncp   Name  Z   mult     Volume            Pop             Lap          electrons
  1    1    1      O    8   --   9.80779360E+01  9.29400167E+00 -1.75436523E-02  7.18778086E+00
  2    2    2      O    8   --   9.77998148E+01  9.16007368E+00 -3.16886655E-01  7.19403732E+00
  3    3    3      O    8   --   9.81114200E+01  9.19925584E+00  4.67836841E-03  7.16617399E+00
  4    4    4      O    8   --   1.00092821E+02  9.15705178E+00  3.05839138E-01  7.19870888E+00
  5    5    5      O    8   --   1.05522960E+02  9.15862612E+00  2.64930266E-01  7.19959982E+00
  6    6    6      O    8   --   1.05041585E+02  9.19833842E+00  2.28437010E-01  7.19601118E+00
  7    7    7      O    8   --   9.04913698E+01  9.26035659E+00 -1.34664835E+00  7.15419231E+00
  8    8    8      O    8   --   9.55167165E+01  9.11607100E+00  4.46605722E-01  7.15395069E+00
  9    9    9      O    8   --   9.71309551E+01  9.18807459E+00  4.17355854E-01  7.18743668E+00
  10   10   10     O    8   --   8.60075530E+01  9.12228500E+00  9.89686435E-02  7.12641220E+00
  11   11   11     O    8   --   9.04683207E+01  9.13602287E+00 -1.00098874E-01  7.13752646E+00
  12   12   12     O    8   --   9.04172489E+01  9.11480150E+00  4.28159049E-01  7.13994487E+00
  13   13   13     O    8   --   1.00494481E+02  9.15922195E+00 -7.50255285E-02  7.19995037E+00
  14   14   14     O    8   --   1.01285238E+02  9.15427788E+00  1.51061082E-01  7.15913006E+00
  15   15   15     O    8   --   1.02436671E+02  9.12232250E+00  2.26477900E-01  7.15437881E+00
  16   16   16     O    8   --   9.46354477E+01  9.16732742E+00 -2.95951591E-01  7.17241372E+00
  17   17   17     O    8   --   9.88150695E+01  9.19266708E+00 -5.52337637E-02  7.18110949E+00
  18   18   18     O    8   --   1.03665220E+02  9.21862386E+00  2.08329382E-01  7.19751734E+00
  19   19   19     O    8   --   9.07043058E+01  9.13329694E+00  3.27783989E-01  7.11989536E+00
  20   20   20     O    8   --   9.34949673E+01  9.27204660E+00  1.25830664E-01  7.13863373E+00
  21   21   21     O    8   --   8.81344338E+01  9.12270228E+00 -1.82806716E+00  7.16090555E+00
  22   22   22     O    8   --   9.25267987E+01  9.08812926E+00  2.02257494E-01  7.12693127E+00
  23   23   23     O    8   --   9.85489088E+01  9.17408199E+00  3.58273501E-02  7.15416392E+00
  24   24   24     O    8   --   8.95085567E+01  9.18809771E+00 -4.77022446E-02  7.12774062E+00
  25   25   25     O    8   --   9.46345641E+01  9.26083497E+00 -2.22395428E-01  7.17535663E+00
  26   26   26     O    8   --   9.64251695E+01  9.18223555E+00 -1.07419190E+00  7.17785843E+00
  27   27   27     O    8   --   9.04686426E+01  9.08848408E+00  2.12312564E-01  7.11964782E+00
  28   28   28     O    8   --   9.56977203E+01  9.21537704E+00  6.74784127E-02  7.18962342E+00
  29   29   29     O    8   --   1.01396172E+02  9.16704733E+00 -2.32104723E-01  7.18712814E+00
  30   30   30     O    8   --   1.01685471E+02  9.15208346E+00  6.21739729E-01  7.18850485E+00
  31   31   31     O    8   --   8.91539834E+01  9.09672890E+00  9.46701700E-02  7.13735963E+00
  32   32   32     O    8   --   9.41335160E+01  9.13367388E+00 -7.21245495E-01  7.14299199E+00
  33   33   33     O    8   --   9.64354770E+01  9.27582058E+00 -5.71510221E-01  7.17372045E+00
  34   34   34     O    8   --   9.76363864E+01  9.11340907E+00  5.48581357E-01  7.14605862E+00
  35   35   35     O    8   --   9.97394566E+01  9.14670752E+00 -3.41129268E-01  7.18798622E+00
  36   36   36     O    8   --   9.20466160E+01  9.17649479E+00 -3.41752346E-01  7.17095556E+00
  37   37   37     Se   34  --   9.04646439E+01  3.04518420E+01  8.33690680E-02  4.08837530E+00
  38   38   38     Se   34  --   8.92623117E+01  3.10320538E+01 -5.58539322E-01  4.04426675E+00
  39   39   39     Se   34  --   9.20056256E+01  3.08501208E+01  1.08063526E-01  4.04793201E+00
  40   40   40     Se   34  --   9.17415872E+01  4.47404595E+01  2.23887476E+00  4.05771775E+00
  41   41   41     Se   34  --   9.38452226E+01  3.11470657E+01  4.52559180E-02  4.08126067E+00
  42   42   42     Se   34  --   9.09985298E+01  3.05687562E+01  8.24806703E-02  4.08446109E+00
  43   43   43     Se   34  --   9.32243632E+01  3.04622255E+01  9.79724271E-04  4.00501249E+00
  44   44   44     Se   34  --   9.14945728E+01  3.05243953E+01 -1.32114317E-01  4.09957061E+00
  45   45   45     Se   34  --   9.10181863E+01  3.75917139E+01  3.74845336E-01  4.11630894E+00
  46   46   46     Se   34  --   9.08588754E+01  3.22071653E+01  1.47369473E-01  4.10760402E+00
  47   47   47     Se   34  --   9.21384221E+01  3.62030667E+01  1.56926687E-01  4.05747666E+00
  48   48   48     Se   34  --   9.52307599E+01  3.05089685E+01 -1.04834154E-01  4.06793897E+00
  49   49   49     Sr   38  --   1.11763055E+02  3.50211092E+01 -4.00151244E-01  8.32346704E+00
  50   50   50     Sr   38  --   1.14572512E+02  3.46900911E+01 -1.86908273E-01  8.31950897E+00
  51   51   51     Sr   38  --   1.13493490E+02  3.49577663E+01 -4.13135808E-01  8.32144368E+00
  52   52   52     Sr   38  --   1.13782662E+02  3.52618983E+01 -2.29271687E-01  8.32135319E+00
  53   53   53     Cd   48  --   9.79860906E+01  4.47056085E+01 -1.68234212E-01  1.06166959E+01
  54   54   54     Cd   48  --   1.01649718E+02  4.46781344E+01 -1.66823695E+00  1.06053483E+01
  55   55   55     Cd   48  --   1.03136622E+02  4.51080483E+01 -7.89432564E-01  1.06347028E+01
  56   56   56     Cd   48  --   1.05728875E+02  4.49599780E+01  2.74790334E-01  1.06371476E+01
  57   57   57     Eu   63  --   1.21566987E+02  5.99338946E+01  1.65258996E+00  1.53589325E+01
  58   58   58     Eu   63  --   1.22623027E+02  5.77142771E+01 -2.02361297E-01  1.53481244E+01
  59   59   59     Eu   63  --   1.20321304E+02  6.51723126E+01  1.19997856E+00  1.53657207E+01
  60   60   60     Eu   63  --   1.22430232E+02  6.13406905E+01  1.05785888E+00  1.53578934E+01
------------------------------------------------------------------------------------------------
  Sum                            5.90971965E+03  1.28993829E+03  5.75539616E-13  4.44000001E+02
```

critic2 took 18.6 s, reading the grids included, with 16 threads (AMD EPYC).

The basins hold 444.000 of the cell's 444 valence electrons, and fill 875.73 of its 875.73 Å³. An atom's charge is the valence count that the calculation gives it, less the electrons N in its basin. Its radius is that of a sphere of the basin's volume.

The moments are sums of VASP's spin density in soft-edged spheres round the atoms, as large as can be without overlapping (radii Eu 1.12 Å). They miss the spin between the spheres, so they can lie below VASP's projected moments.

| Site | Atoms | Fractional position | Valence | N | Charge (e) | Volume (Å³) | Radius (Å) | Moment in a sphere (μB) |
| --- | --- | --- | --- | --- | --- | --- | --- | --- |
| Sr1 | 1 | 0.497 0.814 0.826 | 10 | 8.323 | +1.677 | 16.56 | 1.58 | 0.00 |
| Sr2 | 1 | 0.338 0.175 0.658 | 10 | 8.319 | +1.681 | 16.98 | 1.59 | 0.00 |
| Sr3 | 1 | 0.824 0.965 0.515 | 10 | 8.321 | +1.679 | 16.82 | 1.59 | 0.00 |
| Sr4 | 1 | 0.959 0.597 0.688 | 10 | 8.321 | +1.679 | 16.86 | 1.59 | 0.00 |
| Eu1 | 1 | 0.678 0.328 0.349 | 17 | 15.359 | +1.641 | 18.01 | 1.63 | +6.81 |
| Eu2 | 1 | 0.048 0.884 0.310 | 17 | 15.348 | +1.652 | 18.17 | 1.63 | +6.81 |
| Eu3 | 1 | 0.510 0.700 0.180 | 17 | 15.366 | +1.634 | 17.83 | 1.62 | +6.81 |
| Eu4 | 1 | 0.196 0.533 0.486 | 17 | 15.358 | +1.642 | 18.14 | 1.63 | +6.82 |
| Cd1 | 1 | 0.654 0.504 0.988 | 12 | 10.617 | +1.383 | 14.52 | 1.51 | 0.00 |
| Cd2 | 1 | 0.132 0.284 0.856 | 12 | 10.605 | +1.395 | 15.06 | 1.53 | 0.00 |
| Cd3 | 1 | 0.874 0.315 0.166 | 12 | 10.635 | +1.365 | 15.28 | 1.54 | 0.00 |
| Cd4 | 1 | 0.361 0.994 0.018 | 12 | 10.637 | +1.363 | 15.67 | 1.55 | 0.00 |
| Se1 | 1 | 0.691 0.435 0.533 | 6 | 4.088 | +1.912 | 13.41 | 1.47 | 0.00 |
| Se2 | 1 | 0.817 0.032 0.969 | 6 | 4.044 | +1.956 | 13.23 | 1.47 | 0.00 |
| Se3 | 1 | 0.002 0.707 0.876 | 6 | 4.048 | +1.952 | 13.63 | 1.48 | 0.00 |
| Se4 | 1 | 0.606 0.341 0.816 | 6 | 4.058 | +1.942 | 13.59 | 1.48 | 0.00 |
| Se5 | 1 | 0.835 0.060 0.703 | 6 | 4.081 | +1.919 | 13.91 | 1.49 | 0.00 |
| Se6 | 1 | 0.464 0.701 0.640 | 6 | 4.085 | +1.915 | 13.48 | 1.48 | 0.00 |
| Se7 | 1 | 0.182 0.408 0.037 | 6 | 4.005 | +1.995 | 13.81 | 1.49 | 0.00 |
| Se8 | 1 | 0.328 0.062 0.467 | 6 | 4.100 | +1.900 | 13.56 | 1.48 | 0.00 |
| Se9 | 1 | 0.544 0.792 0.361 | 6 | 4.116 | +1.884 | 13.49 | 1.48 | 0.00 |
| Se10 | 1 | 0.181 0.421 0.299 | 6 | 4.108 | +1.892 | 13.46 | 1.48 | 0.00 |
| Se11 | 1 | 0.407 0.148 0.188 | 6 | 4.058 | +1.942 | 13.65 | 1.48 | 0.00 |
| Se12 | 1 | 0.953 0.818 0.106 | 6 | 4.068 | +1.932 | 14.11 | 1.50 | 0.00 |
| O1 | 1 | 0.209 0.182 0.527 | 6 | 7.188 | -1.188 | 14.53 | 1.51 | -0.01 |
| O2 | 1 | 0.267 0.507 0.620 | 6 | 7.194 | -1.194 | 14.49 | 1.51 | -0.01 |
| O3 | 1 | 0.024 0.248 0.736 | 6 | 7.166 | -1.166 | 14.54 | 1.51 | 0.00 |
| O4 | 1 | 0.963 0.976 0.638 | 6 | 7.199 | -1.199 | 14.83 | 1.52 | 0.00 |
| O5 | 1 | 0.703 0.297 0.603 | 6 | 7.200 | -1.200 | 15.64 | 1.55 | 0.00 |
| O6 | 1 | 0.452 0.838 0.570 | 6 | 7.196 | -1.196 | 15.57 | 1.55 | 0.00 |
| O7 | 1 | 0.499 0.478 0.875 | 6 | 7.154 | -1.154 | 13.41 | 1.47 | 0.00 |
| O8 | 1 | 0.621 0.827 0.967 | 6 | 7.154 | -1.154 | 14.15 | 1.50 | 0.00 |
| O9 | 1 | 0.888 0.629 0.554 | 6 | 7.187 | -1.187 | 14.39 | 1.51 | -0.01 |
| O10 | 1 | 0.242 0.255 0.972 | 6 | 7.126 | -1.126 | 12.75 | 1.45 | 0.00 |
| O11 | 1 | 0.951 0.513 0.928 | 6 | 7.138 | -1.138 | 13.41 | 1.47 | 0.00 |
| O12 | 1 | 0.827 0.079 0.884 | 6 | 7.140 | -1.140 | 13.40 | 1.47 | 0.00 |
| O13 | 1 | 0.348 0.824 0.700 | 6 | 7.200 | -1.200 | 14.89 | 1.53 | 0.00 |
| O14 | 1 | 0.399 0.150 0.804 | 6 | 7.159 | -1.159 | 15.01 | 1.53 | 0.00 |
| O15 | 1 | 0.215 0.853 0.914 | 6 | 7.154 | -1.154 | 15.18 | 1.54 | 0.00 |
| O16 | 1 | 0.118 0.597 0.812 | 6 | 7.172 | -1.172 | 14.02 | 1.50 | 0.00 |
| O17 | 1 | 0.834 0.875 0.757 | 6 | 7.181 | -1.181 | 14.64 | 1.52 | 0.00 |
| O18 | 1 | 0.583 0.464 0.743 | 6 | 7.197 | -1.197 | 15.36 | 1.54 | 0.00 |
| O19 | 1 | 0.668 0.189 0.998 | 6 | 7.120 | -1.120 | 13.44 | 1.47 | 0.00 |
| O20 | 1 | 0.427 0.482 0.073 | 6 | 7.139 | -1.139 | 13.85 | 1.49 | -0.01 |
| O21 | 1 | 0.577 0.355 0.220 | 6 | 7.161 | -1.161 | 13.06 | 1.46 | -0.01 |
| O22 | 1 | 0.579 0.064 0.135 | 6 | 7.127 | -1.127 | 13.71 | 1.48 | -0.01 |
| O23 | 1 | 0.158 0.562 0.230 | 6 | 7.154 | -1.154 | 14.60 | 1.52 | -0.01 |
| O24 | 1 | 0.083 0.231 0.091 | 6 | 7.128 | -1.128 | 13.26 | 1.47 | 0.00 |
| O25 | 1 | 0.052 0.530 0.360 | 6 | 7.175 | -1.175 | 14.02 | 1.50 | -0.02 |
| O26 | 1 | 0.132 0.868 0.445 | 6 | 7.178 | -1.178 | 14.29 | 1.51 | -0.01 |
| O27 | 1 | 0.215 0.812 0.103 | 6 | 7.120 | -1.120 | 13.41 | 1.47 | 0.00 |
| O28 | 1 | 0.815 0.319 0.473 | 6 | 7.190 | -1.190 | 14.18 | 1.50 | -0.01 |
| O29 | 1 | 0.560 0.647 0.429 | 6 | 7.187 | -1.187 | 15.03 | 1.53 | -0.01 |
| O30 | 1 | 0.316 0.205 0.398 | 6 | 7.189 | -1.189 | 15.07 | 1.53 | -0.01 |
| O31 | 1 | 0.836 0.576 0.099 | 6 | 7.137 | -1.137 | 13.21 | 1.47 | 0.00 |
| O32 | 1 | 0.980 0.227 0.275 | 6 | 7.143 | -1.143 | 13.95 | 1.49 | -0.01 |
| O33 | 1 | 0.740 0.988 0.381 | 6 | 7.174 | -1.174 | 14.29 | 1.51 | -0.01 |
| O34 | 1 | 0.913 0.867 0.189 | 6 | 7.146 | -1.146 | 14.47 | 1.51 | -0.01 |
| O35 | 1 | 0.410 0.995 0.255 | 6 | 7.188 | -1.188 | 14.78 | 1.52 | -0.01 |
| O36 | 1 | 0.673 0.680 0.301 | 6 | 7.171 | -1.171 | 13.64 | 1.48 | -0.02 |

For an error bar the charges were found again in r²SCAN+U with lighter settings: 500 eV, a 2×2×1 mesh, a grid of 80×90×240 points and no rVV10.

```
* Integrated atomic properties
# Integrable properties 1 to 4
# Id   cp   ncp   Name  Z   mult     Volume            Pop             Lap          electrons
  1    1    1      O    8   --   9.80038649E+01  9.11259677E+00 -7.10273803E-01  7.18672181E+00
  2    2    2      O    8   --   9.77827465E+01  9.14426177E+00  9.29580717E-01  7.19418675E+00
  3    3    3      O    8   --   9.82140685E+01  9.16881245E+00  8.13300074E-02  7.16680908E+00
  4    4    4      O    8   --   1.00012827E+02  9.47928857E+00  4.33827608E-01  7.19692853E+00
  5    5    5      O    8   --   1.05529408E+02  9.15804273E+00 -2.80955081E-01  7.19912220E+00
  6    6    6      O    8   --   1.05016385E+02  9.19605398E+00  1.93736905E-01  7.19509586E+00
  7    7    7      O    8   --   9.04130605E+01  9.54375482E+00  7.43258437E-01  7.15385646E+00
  8    8    8      O    8   --   9.58752227E+01  9.13340676E+00  9.20592749E-01  7.15676659E+00
  9    9    9      O    8   --   9.73459102E+01  9.25685199E+00  9.33004241E-02  7.18827377E+00
  10   10   10     O    8   --   8.60334894E+01  9.09249256E+00  4.01438581E-02  7.12645775E+00
  11   11   11     O    8   --   9.03954182E+01  9.15191249E+00 -2.80784921E-01  7.13674431E+00
  12   12   12     O    8   --   9.03775540E+01  9.42363083E+00  2.92432566E-01  7.13799061E+00
  13   13   13     O    8   --   1.00445723E+02  9.38091990E+00 -3.92860580E-01  7.19902484E+00
  14   14   14     O    8   --   1.01485908E+02  9.18641273E+00  1.24710666E+00  7.16041584E+00
  15   15   15     O    8   --   1.02413370E+02  9.12974499E+00  3.97849787E-02  7.15395728E+00
  16   16   16     O    8   --   9.45238704E+01  9.14391731E+00 -2.44954195E-01  7.17109294E+00
  17   17   17     O    8   --   9.88681552E+01  9.18663062E+00 -1.36865144E-01  7.18136282E+00
  18   18   18     O    8   --   1.03624036E+02  9.15651275E+00  1.60694684E-02  7.19618528E+00
  19   19   19     O    8   --   9.08888794E+01  9.06714143E+00 -8.16767254E-01  7.12149232E+00
  20   20   20     O    8   --   9.33998187E+01  9.08712456E+00 -1.41081146E-01  7.13721599E+00
  21   21   21     O    8   --   8.82353261E+01  9.23686925E+00 -3.25013268E+00  7.16205997E+00
  22   22   22     O    8   --   9.23711523E+01  9.10186196E+00 -1.15337572E+00  7.12552142E+00
  23   23   23     O    8   --   9.85997874E+01  9.08986324E+00  3.12998342E-02  7.15393480E+00
  24   24   24     O    8   --   8.94255384E+01  9.15148703E+00  2.46323394E-02  7.12688258E+00
  25   25   25     O    8   --   9.47235781E+01  9.13620154E+00  4.32593130E-01  7.17463153E+00
  26   26   26     O    8   --   9.64436532E+01  9.17555131E+00 -1.15466907E+00  7.17826325E+00
  27   27   27     O    8   --   9.05214078E+01  9.13571581E+00  6.71333558E-01  7.11859592E+00
  28   28   28     O    8   --   9.56055519E+01  9.13054924E+00  3.37807677E-01  7.18888570E+00
  29   29   29     O    8   --   1.01299328E+02  9.27252675E+00 -2.72856581E-01  7.18590858E+00
  30   30   30     O    8   --   1.01624382E+02  9.11062127E+00 -1.03871708E-01  7.18760491E+00
  31   31   31     O    8   --   8.92658431E+01  9.21917890E+00 -7.09523961E-02  7.13912799E+00
  32   32   32     O    8   --   9.42485110E+01  9.10934996E+00  5.17703087E-01  7.14424700E+00
  33   33   33     O    8   --   9.65604328E+01  9.15801954E+00  5.23883776E-02  7.17480102E+00
  34   34   34     O    8   --   9.76346354E+01  9.15895578E+00  5.16408077E-01  7.14405774E+00
  35   35   35     O    8   --   9.96340759E+01  9.21005381E+00  2.15605370E-02  7.18699022E+00
  36   36   36     O    8   --   9.20345740E+01  9.20674274E+00  4.60267521E-01  7.17044722E+00
  37   37   37     Se   34  --   9.03013951E+01  3.25222348E+01 -4.22756680E-01  4.08929424E+00
  38   38   38     Se   34  --   8.90159680E+01  3.03888207E+01  5.84820513E-01  4.04411361E+00
  39   39   39     Se   34  --   9.21153280E+01  3.06578131E+01 -1.90831770E-01  4.05086778E+00
  40   40   40     Se   34  --   9.15552211E+01  3.04394260E+01 -2.24756649E-02  4.05867520E+00
  41   41   41     Se   34  --   9.38707171E+01  3.07349765E+01  1.03337309E-01  4.08361132E+00
  42   42   42     Se   34  --   9.08850147E+01  3.16417968E+01  5.12595307E-01  4.08591512E+00
  43   43   43     Se   34  --   9.34225618E+01  3.05865480E+01  4.76870673E-02  4.00928805E+00
  44   44   44     Se   34  --   9.14303986E+01  3.06503236E+01  9.64874418E-02  4.10121142E+00
  45   45   45     Se   34  --   9.08876404E+01  3.04723535E+01  1.56298430E-01  4.11726622E+00
  46   46   46     Se   34  --   9.07061530E+01  3.06438730E+01 -1.01258984E-01  4.10810152E+00
  47   47   47     Se   34  --   9.20178319E+01  3.05030053E+01 -3.20122514E-02  4.05823422E+00
  48   48   48     Se   34  --   9.52381641E+01  3.04127841E+01 -8.38451684E-01  4.07059544E+00
  49   49   49     Sr   38  --   1.11861213E+02  3.48659934E+01 -6.61141348E-01  8.32323259E+00
  50   50   50     Sr   38  --   1.14628519E+02  3.87740664E+01 -1.97647526E+00  8.31910830E+00
  51   51   51     Sr   38  --   1.13495659E+02  3.48052817E+01 -7.94207197E-01  8.32078950E+00
  52   52   52     Sr   38  --   1.13796065E+02  3.49482553E+01 -2.37748984E-01  8.32078524E+00
  53   53   53     Cd   48  --   9.79651193E+01  4.50787721E+01 -1.50935689E-01  1.06151236E+01
  54   54   54     Cd   48  --   1.01528805E+02  4.35947754E+01  2.83456475E-01  1.06038077E+01
  55   55   55     Cd   48  --   1.02969874E+02  4.58388496E+01  9.53999638E-01  1.06320141E+01
  56   56   56     Cd   48  --   1.05555145E+02  4.50111850E+01 -6.89618954E-01  1.06346714E+01
  57   57   57     Eu   63  --   1.21688513E+02  5.79328967E+01  3.84872897E-01  1.53587517E+01
  58   58   58     Eu   63  --   1.22759300E+02  5.67598401E+01 -4.57478499E-01  1.53482786E+01
  59   59   59     Eu   63  --   1.20557137E+02  6.97150167E+01  2.49756335E+00  1.53661683E+01
  60   60   60     Eu   63  --   1.22590413E+02  6.01751756E+01  1.86751630E+00  1.53584397E+01
------------------------------------------------------------------------------------------------
  Sum                            5.90971965E+03  1.26795712E+03 -1.31867850E-11  4.44000006E+02
```

critic2 took 5.7 s, reading the grids included, with 16 threads (AMD EPYC).

Then they were found with those settings in the hybrid HSE06, with no U.

```
       N       E                     dE             d eps       ncg     rms          rms(c)
DAV:   1    -0.521241139108E+03   -0.52124E+03   -0.92938E+00  4592   0.115E+01    0.803E+00
DAV:   2    -0.521407826319E+03   -0.16669E+00   -0.11535E+00  6848   0.417E+00    0.964E+00
DAV:   3    -0.521412233100E+03   -0.44068E-02   -0.11534E-01  7248   0.988E-01    0.828E+00
DAV:   4    -0.521407661543E+03    0.45716E-02   -0.20961E-02  5648   0.392E-01    0.664E+00
DAV:   5    -0.521404464734E+03    0.31968E-02   -0.78039E-03  3872   0.257E-01    0.508E+00
DAV:   6    -0.521402671693E+03    0.17930E-02   -0.40377E-03  3176   0.220E-01    0.386E+00
DAV:   7    -0.521401782828E+03    0.88887E-03   -0.30329E-03  3016   0.232E-01    0.292E+00
DAV:   8    -0.521401358193E+03    0.42463E-03   -0.21499E-03  2784   0.205E-01    0.222E+00
DAV:   9    -0.521401196056E+03    0.16214E-03   -0.16697E-03  2784   0.204E-01    0.168E+00
DAV:  10    -0.521401157332E+03    0.38724E-04   -0.13201E-03  2712   0.177E-01    0.128E+00
DAV:  11    -0.521401174135E+03   -0.16804E-04   -0.98540E-04  2568   0.168E-01    0.975E-01
DAV:  12    -0.521401205335E+03   -0.31199E-04   -0.70213E-04  2456   0.143E-01    0.745E-01
DAV:  13    -0.521401241751E+03   -0.36416E-04   -0.53006E-04  2400   0.132E-01    0.570E-01
DAV:  14    -0.521401276405E+03   -0.34654E-04   -0.41226E-04  2400   0.112E-01
   1 F= -.52140128E+03 E0= -.52140128E+03  d E =-.998266E-11  mag=    28.0000
```

```
* Integrated atomic properties
# Integrable properties 1 to 4
# Id   cp   ncp   Name  Z   mult     Volume            Pop             Lap          electrons
  1    1    1      O    8   --   9.82398794E+01  9.12758475E+00 -7.06671465E-01  7.20179740E+00
  2    2    2      O    8   --   9.80047900E+01  9.15849682E+00  8.78770623E-01  7.20839234E+00
  3    3    3      O    8   --   9.85897021E+01  9.18489805E+00  7.14207119E-02  7.18254106E+00
  4    4    4      O    8   --   1.00235122E+02  9.49190548E+00  4.14402826E-01  7.20960197E+00
  5    5    5      O    8   --   1.05894375E+02  9.17442397E+00 -2.81179963E-01  7.21553438E+00
  6    6    6      O    8   --   1.05352736E+02  9.21308839E+00  2.44859480E-01  7.21201554E+00
  7    7    7      O    8   --   9.09079052E+01  9.56116035E+00  6.82571796E-01  7.17089985E+00
  8    8    8      O    8   --   9.64037373E+01  9.15096943E+00  9.38909155E-01  7.17384759E+00
  9    9    9      O    8   --   9.75600552E+01  9.27126411E+00  6.52486639E-02  7.20284644E+00
  10   10   10     O    8   --   8.65926545E+01  9.11258453E+00  3.60644263E-02  7.14587193E+00
  11   11   11     O    8   --   9.09501012E+01  9.17279653E+00 -2.55453348E-01  7.15693021E+00
  12   12   12     O    8   --   9.08271351E+01  9.44280900E+00  2.57707819E-01  7.15682342E+00
  13   13   13     O    8   --   1.00707663E+02  9.39470108E+00 -3.37332068E-01  7.21281159E+00
  14   14   14     O    8   --   1.01959171E+02  9.20176284E+00  1.22518081E+00  7.17543975E+00
  15   15   15     O    8   --   1.03011156E+02  9.14767627E+00  2.87913389E-02  7.17140673E+00
  16   16   16     O    8   --   9.48481593E+01  9.15810227E+00 -2.32688742E-01  7.18497657E+00
  17   17   17     O    8   --   9.92976943E+01  9.20465425E+00 -1.28738616E-01  7.19907908E+00
  18   18   18     O    8   --   1.04010116E+02  9.17301774E+00  1.03925773E-02  7.21236761E+00
  19   19   19     O    8   --   9.13578270E+01  9.08318503E+00 -7.93781999E-01  7.13691926E+00
  20   20   20     O    8   --   9.38536805E+01  9.10603937E+00 -1.40051515E-01  7.15560606E+00
  21   21   21     O    8   --   8.85449306E+01  9.25554116E+00 -3.13188270E+00  7.18017572E+00
  22   22   22     O    8   --   9.28510548E+01  9.12130007E+00 -1.17318311E+00  7.14433294E+00
  23   23   23     O    8   --   9.89709368E+01  9.10858029E+00 -9.39833364E-02  7.17219625E+00
  24   24   24     O    8   --   8.99827678E+01  9.17317932E+00  1.72300422E-02  7.14790709E+00
  25   25   25     O    8   --   9.48699839E+01  9.15370868E+00  4.20655163E-01  7.19188914E+00
  26   26   26     O    8   --   9.66470679E+01  9.19181004E+00 -1.12407347E+00  7.19452749E+00
  27   27   27     O    8   --   9.10263639E+01  9.15802323E+00  6.77389389E-01  7.14017934E+00
  28   28   28     O    8   --   9.57876308E+01  9.14684556E+00  3.41791937E-01  7.20515881E+00
  29   29   29     O    8   --   1.01575014E+02  9.29105457E+00 -2.64398702E-01  7.20424083E+00
  30   30   30     O    8   --   1.01876019E+02  9.13019107E+00 -1.19494172E-01  7.20696180E+00
  31   31   31     O    8   --   8.97408675E+01  9.23899140E+00 -5.72675844E-02  7.15823259E+00
  32   32   32     O    8   --   9.45897076E+01  9.12703877E+00  4.97608776E-01  7.16153208E+00
  33   33   33     O    8   --   9.67643900E+01  9.17450151E+00  4.99659931E-02  7.19112759E+00
  34   34   34     O    8   --   9.79682476E+01  9.17905522E+00  5.31298261E-01  7.16363730E+00
  35   35   35     O    8   --   9.98709845E+01  9.22976600E+00  2.78172364E-02  7.20611482E+00
  36   36   36     O    8   --   9.21840611E+01  9.22479213E+00  4.13828842E-01  7.18821337E+00
  37   37   37     Se   34  --   8.96447439E+01  3.24882705E+01 -4.11211158E-01  4.05622315E+00
  38   38   38     Se   34  --   8.83245578E+01  3.03515650E+01  6.23181841E-01  4.00729823E+00
  39   39   39     Se   34  --   9.13116366E+01  3.06205908E+01 -1.79910635E-01  4.01410809E+00
  40   40   40     Se   34  --   9.08375502E+01  3.04026069E+01 -3.28169589E-02  4.02243560E+00
  41   41   41     Se   34  --   9.32110403E+01  3.07001846E+01  1.01987603E-01  4.04951102E+00
  42   42   42     Se   34  --   9.02552521E+01  3.16071805E+01  4.85734618E-01  4.05214009E+00
  43   43   43     Se   34  --   9.26429007E+01  3.05482954E+01  5.24282018E-02  3.97157287E+00
  44   44   44     Se   34  --   9.07894971E+01  3.06158702E+01  9.75273979E-02  4.06771415E+00
  45   45   45     Se   34  --   9.02319536E+01  3.04387011E+01  1.25288659E-01  4.08445177E+00
  46   46   46     Se   34  --   8.99937004E+01  3.06089641E+01 -7.66498611E-02  4.07387741E+00
  47   47   47     Se   34  --   9.12916813E+01  3.04651556E+01 -2.81218817E-02  4.02095193E+00
  48   48   48     Se   34  --   9.45173194E+01  3.03764248E+01 -8.16852152E-01  4.03479558E+00
  49   49   49     Sr   38  --   1.11634056E+02  3.48575428E+01 -6.43331365E-01  8.31477650E+00
  50   50   50     Sr   38  --   1.14397576E+02  3.87651979E+01 -1.92197113E+00  8.31063779E+00
  51   51   51     Sr   38  --   1.13269856E+02  3.47966873E+01 -8.26049429E-01  8.31275451E+00
  52   52   52     Sr   38  --   1.13559844E+02  3.49393778E+01 -2.27445994E-01  8.31221392E+00
  53   53   53     Cd   48  --   9.70768995E+01  4.50617446E+01 -1.57401317E-01  1.05981367E+01
  54   54   54     Cd   48  --   1.00460428E+02  4.35723597E+01  3.32415533E-01  1.05816638E+01
  55   55   55     Cd   48  --   1.01900937E+02  4.58200216E+01  9.07146965E-01  1.06133138E+01
  56   56   56     Cd   48  --   1.04368757E+02  4.49893207E+01 -7.21747570E-01  1.06129853E+01
  57   57   57     Eu   63  --   1.21805025E+02  5.79114554E+01  3.41882096E-01  1.53377915E+01
  58   58   58     Eu   63  --   1.22855802E+02  5.67380405E+01 -4.56428596E-01  1.53268821E+01
  59   59   59     Eu   63  --   1.20768988E+02  6.96920651E+01  2.54970701E+00  1.53434714E+01
  60   60   60     Eu   63  --   1.22715959E+02  6.01540490E+01  1.89091303E+00  1.53381626E+01
------------------------------------------------------------------------------------------------
  Sum                            5.90971965E+03  1.26795717E+03 -6.71107614E-12  4.44000006E+02
```

The error bar is the root of the sum of the squares of the two changes in each element's mean. It covers the settings and the choice between these two functionals, and not the choice of how to divide space.

| Element | First run (e) | Lighter settings (e) | HSE06 (e) | ± |
| --- | --- | --- | --- | --- |
| Sr | +1.679 | +1.679 | +1.687 | 0.008 |
| Eu | +1.642 | +1.642 | +1.663 | 0.021 |
| Cd | +1.377 | +1.379 | +1.398 | 0.020 |
| Se | +1.929 | +1.927 | +1.962 | 0.035 |
| O | -1.165 | -1.164 | -1.182 | 0.017 |

Hirshfeld's rule divides space otherwise. It shares the density at each point among the atoms in proportion to their free, neutral densities, and usually gives smaller charges. Here it was applied to the smooth valence density of the first run.

```
* Integrated atomic properties
# Integrable properties 1 to 4
# Id   cp   ncp   Name  Z   mult     Volume            Pop             Lap          electrons
  1    1    1      O    8   --   6.05382629E+01  8.38887087E+00 -2.39477097E+00  6.26862442E+00
  2    2    2      O    8   --   6.01008869E+01  8.25286510E+00 -2.40405199E+00  6.27264779E+00
  3    3    3      O    8   --   6.11297345E+01  8.32221062E+00 -2.29863121E+00  6.27347963E+00
  4    4    4      O    8   --   6.11997273E+01  8.24820231E+00 -2.37365170E+00  6.27511401E+00
  5    5    5      O    8   --   6.34380212E+01  8.25422437E+00 -2.34444675E+00  6.28040786E+00
  6    6    6      O    8   --   6.31309953E+01  8.29552279E+00 -2.34848956E+00  6.27848929E+00
  7    7    7      O    8   --   5.92445536E+01  8.40576338E+00 -2.20194009E+00  6.28286245E+00
  8    8    8      O    8   --   6.09597257E+01  8.27017025E+00 -2.17975171E+00  6.29143061E+00
  9    9    9      O    8   --   6.02190012E+01  8.28531937E+00 -2.39319845E+00  6.27047974E+00
  10   10   10     O    8   --   5.82019746E+01  8.30338460E+00 -2.08181416E+00  6.28960763E+00
  11   11   11     O    8   --   6.02383845E+01  8.31541399E+00 -2.06975892E+00  6.29861096E+00
  12   12   12     O    8   --   6.04873614E+01  8.28475704E+00 -2.11356036E+00  6.29180171E+00
  13   13   13     O    8   --   6.18165710E+01  8.24887825E+00 -2.38226354E+00  6.27513417E+00
  14   14   14     O    8   --   6.27614890E+01  8.28391081E+00 -2.25154217E+00  6.27281544E+00
  15   15   15     O    8   --   6.44734967E+01  8.28770104E+00 -2.11465595E+00  6.30226440E+00
  16   16   16     O    8   --   5.96896503E+01  8.28523289E+00 -2.29364681E+00  6.27451648E+00
  17   17   17     O    8   --   6.25302838E+01  8.32431276E+00 -2.24588574E+00  6.29705257E+00
  18   18   18     O    8   --   6.32009896E+01  8.32045406E+00 -2.32345035E+00  6.28420657E+00
  19   19   19     O    8   --   5.97409020E+01  8.31003041E+00 -2.04883429E+00  6.27657556E+00
  20   20   20     O    8   --   6.06737615E+01  8.44124967E+00 -2.12089491E+00  6.29072164E+00
  21   21   21     O    8   --   5.69622050E+01  8.24740646E+00 -2.29122822E+00  6.27026729E+00
  22   22   22     O    8   --   6.11798806E+01  8.26042847E+00 -2.10270037E+00  6.28303616E+00
  23   23   23     O    8   --   6.19258707E+01  8.30430124E+00 -2.23259009E+00  6.26935440E+00
  24   24   24     O    8   --   6.03302367E+01  8.37948380E+00 -2.04466325E+00  6.30048395E+00
  25   25   25     O    8   --   5.89258493E+01  8.36311285E+00 -2.37663045E+00  6.26416036E+00
  26   26   26     O    8   --   5.98555207E+01  8.28497544E+00 -2.37986203E+00  6.26668679E+00
  27   27   27     O    8   --   5.94021376E+01  8.26145034E+00 -2.15204967E+00  6.27556363E+00
  28   28   28     O    8   --   5.92299053E+01  8.30786683E+00 -2.39848146E+00  6.26858568E+00
  29   29   29     O    8   --   6.16395239E+01  8.26813968E+00 -2.34599003E+00  6.27387254E+00
  30   30   30     O    8   --   6.16724722E+01  8.25606947E+00 -2.33502387E+00  6.27814139E+00
  31   31   31     O    8   --   5.84640897E+01  8.25257200E+00 -2.17213425E+00  6.27548594E+00
  32   32   32     O    8   --   5.94619371E+01  8.26827398E+00 -2.28370161E+00  6.26287720E+00
  33   33   33     O    8   --   5.99603365E+01  8.38503623E+00 -2.37782494E+00  6.26922873E+00
  34   34   34     O    8   --   6.23401907E+01  8.25912893E+00 -2.17071224E+00  6.27543778E+00
  35   35   35     O    8   --   6.11475933E+01  8.25555668E+00 -2.32569985E+00  6.28244177E+00
  36   36   36     O    8   --   5.82212307E+01  8.28410248E+00 -2.34680964E+00  6.26513128E+00
  37   37   37     Se   34  --   1.23048042E+02  3.18305107E+01  2.73941400E+00  5.52943219E+00
  38   38   38     Se   34  --   1.29581507E+02  3.25467167E+01  3.31662817E+00  5.60749114E+00
  39   39   39     Se   34  --   1.30336944E+02  3.23201893E+01  3.11837760E+00  5.57155591E+00
  40   40   40     Se   34  --   1.28781867E+02  4.61902913E+01  2.99803470E+00  5.56219007E+00
  41   41   41     Se   34  --   1.26891347E+02  3.25489251E+01  2.80728899E+00  5.54390105E+00
  42   42   42     Se   34  --   1.23827205E+02  3.19529629E+01  2.72597830E+00  5.53096200E+00
  43   43   43     Se   34  --   1.33680090E+02  3.19956890E+01  3.46157089E+00  5.58554180E+00
  44   44   44     Se   34  --   1.23685106E+02  3.18961314E+01  2.74810332E+00  5.53278966E+00
  45   45   45     Se   34  --   1.22185445E+02  3.89414791E+01  2.69485608E+00  5.52781189E+00
  46   46   46     Se   34  --   1.22771086E+02  3.35677080E+01  2.82064110E+00  5.52660746E+00
  47   47   47     Se   34  --   1.28326738E+02  3.76426764E+01  3.07550951E+00  5.55061177E+00
  48   48   48     Se   34  --   1.33160516E+02  3.19754363E+01  3.17333438E+00  5.58745271E+00
  49   49   49     Sr   38  --   2.01251299E+02  3.64297085E+01  4.80548012E+00  9.70932096E+00
  50   50   50     Sr   38  --   2.02789614E+02  3.60393015E+01  4.48741994E+00  9.64990232E+00
  51   51   51     Sr   38  --   1.98740449E+02  3.63016711E+01  4.48253754E+00  9.64758973E+00
  52   52   52     Sr   38  --   2.00045469E+02  3.66142739E+01  4.51943089E+00  9.65434023E+00
  53   53   53     Cd   48  --   1.44379084E+02  4.55866850E+01  2.50704342E+00  1.15105243E+01
  54   54   54     Cd   48  --   1.45413964E+02  4.55066461E+01  2.36829325E+00  1.14457832E+01
  55   55   55     Cd   48  --   1.45821474E+02  4.59211042E+01  2.23256219E+00  1.14622098E+01
  56   56   56     Cd   48  --   1.49954332E+02  4.57894319E+01  2.34230405E+00  1.14785174E+01
  57   57   57     Eu   63  --   2.00682013E+02  6.12814693E+01  4.43214680E+00  1.66848847E+01
  58   58   58     Eu   63  --   2.05112017E+02  5.90576047E+01  4.45072480E+00  1.66721034E+01
  59   59   59     Eu   63  --   2.02350260E+02  6.65668240E+01  4.69579918E+00  1.67361446E+01
  60   60   60     Eu   63  --   2.02409027E+02  6.26684777E+01  4.31786237E+00  1.66647348E+01
------------------------------------------------------------------------------------------------
  Sum                            5.90971965E+03  1.28993829E+03  1.39180223E-10  4.44000001E+02
```

critic2 took 29.0 s, reading the grids included, with 16 threads (AMD EPYC).

| Element | Valence | Mean N | Hirshfeld charge (e) | Bader charge (e) |
| --- | --- | --- | --- | --- |
| Sr | 10 | 9.665 | +0.335 | +1.679 |
| Eu | 17 | 16.689 | +0.311 | +1.642 |
| Cd | 12 | 11.474 | +0.526 | +1.377 |
| Se | 6 | 5.555 | +0.445 | +1.929 |
| O | 6 | 6.279 | -0.279 | -1.165 |

The nominal charges are oxidation states that were assumed with the composition, and not calculated, so they need not be this structure's. Against them the mean Bader charges are Sr +1.68 for +2 (84%), Eu +1.64 for +2 (82%), Cd +1.38 for +2 (69%), Se +1.93 for +4 (48%) and O -1.16 for -2 (58%).

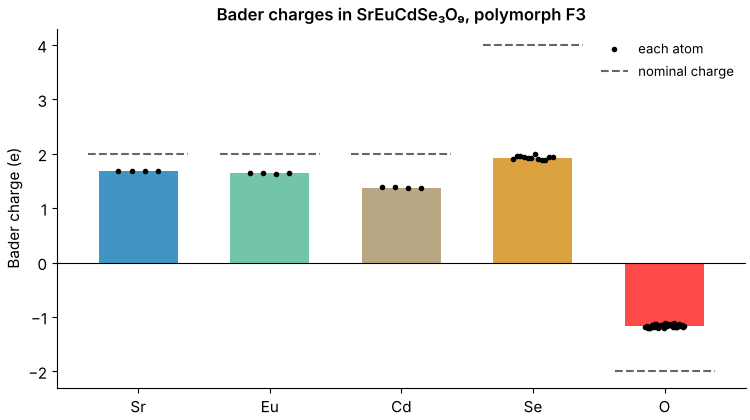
Ordering F3-1 (P1). The Bader charge of each atom (dots) and each element's mean (bars), with the assumed nominal charges (dashed).

Neighbours are pairs with no third atom in the sphere that they span, and within 1.2 times either atom's nearest distance, with each distance scaled by the two covalent radii. A contact with under a fifth of the density of the densest one between the same elements is left out, as is one whose line dips twice. Along each pair's straight line the density of all electrons was interpolated, and its least value found. That lies close to the bond critical point of an unbent bond. It is low where closed shells touch, and higher where electrons are shared. Its place divides the distance into two radii.

| Pair | Distance (Å) | In the cell | Least density (e/Å³) | First radius (Å) | Second radius (Å) |
| --- | --- | --- | --- | --- | --- |
| Se12–O34 | 1.684 | 1 | 1.485 | 0.81 | 0.88 |
| Se5–O17 | 1.690 | 1 | 1.470 | 0.81 | 0.88 |
| Se2–O12 | 1.700 | 1 | 1.443 | 0.82 | 0.88 |
| Se3–O15 | 1.701 | 1 | 1.428 | 0.82 | 0.88 |
| Se5–O4 | 1.701 | 1 | 1.440 | 0.82 | 0.88 |
| Se4–O18 | 1.702 | 1 | 1.434 | 0.82 | 0.89 |
| Se1–O5 | 1.703 | 1 | 1.435 | 0.82 | 0.89 |
| Se3–O11 | 1.704 | 1 | 1.430 | 0.82 | 0.89 |
| Se6–O6 | 1.705 | 1 | 1.430 | 0.82 | 0.89 |
| Se6–O13 | 1.705 | 1 | 1.428 | 0.82 | 0.89 |
| Se2–O19 | 1.706 | 1 | 1.419 | 0.82 | 0.89 |
| Se7–O24 | 1.707 | 1 | 1.417 | 0.82 | 0.89 |
| Se1–O9 | 1.709 | 1 | 1.417 | 0.82 | 0.89 |
| Se8–O1 | 1.710 | 1 | 1.416 | 0.82 | 0.89 |
| Se6–O2 | 1.711 | 1 | 1.409 | 0.82 | 0.89 |
| Se7–O20 | 1.711 | 1 | 1.415 | 0.82 | 0.89 |
| Se8–O30 | 1.711 | 1 | 1.410 | 0.82 | 0.89 |
| Se3–O16 | 1.713 | 1 | 1.405 | 0.82 | 0.89 |
| Se9–O29 | 1.713 | 1 | 1.406 | 0.82 | 0.89 |
| Se10–O23 | 1.713 | 1 | 1.412 | 0.82 | 0.89 |
| Se8–O26 | 1.714 | 1 | 1.405 | 0.82 | 0.89 |
| Se1–O28 | 1.716 | 1 | 1.396 | 0.82 | 0.89 |
| Se4–O14 | 1.716 | 1 | 1.398 | 0.82 | 0.89 |
| Se5–O3 | 1.716 | 1 | 1.396 | 0.82 | 0.89 |
| Se11–O35 | 1.716 | 1 | 1.394 | 0.82 | 0.89 |
| Se4–O7 | 1.718 | 1 | 1.389 | 0.82 | 0.89 |
| Se9–O36 | 1.719 | 1 | 1.393 | 0.83 | 0.89 |
| Se10–O25 | 1.720 | 1 | 1.389 | 0.83 | 0.89 |
| Se9–O33 | 1.721 | 1 | 1.385 | 0.83 | 0.89 |
| Se11–O22 | 1.721 | 1 | 1.391 | 0.83 | 0.89 |
| Se12–O31 | 1.723 | 1 | 1.367 | 0.83 | 0.90 |
| Se7–O10 | 1.728 | 1 | 1.362 | 0.83 | 0.90 |
| Se12–O27 | 1.730 | 1 | 1.352 | 0.83 | 0.90 |
| Se11–O21 | 1.734 | 1 | 1.347 | 0.83 | 0.90 |
| Se2–O8 | 1.736 | 1 | 1.340 | 0.83 | 0.90 |
| Se10–O32 | 1.739 | 1 | 1.339 | 0.83 | 0.90 |
| Cd3–O24 | 2.178 | 1 | 0.491 | 1.13 | 1.05 |
| Cd1–O19 | 2.241 | 1 | 0.405 | 1.17 | 1.08 |
| Cd4–O27 | 2.251 | 1 | 0.419 | 1.17 | 1.08 |
| Cd4–O19 | 2.257 | 1 | 0.407 | 1.17 | 1.08 |
| Cd1–O20 | 2.259 | 1 | 0.406 | 1.17 | 1.08 |
| Cd3–O21 | 2.293 | 1 | 0.383 | 1.19 | 1.10 |
| Cd1–O11 | 2.299 | 1 | 0.371 | 1.20 | 1.10 |
| Cd4–O15 | 2.308 | 1 | 0.340 | 1.20 | 1.11 |
| Cd4–O10 | 2.310 | 1 | 0.363 | 1.20 | 1.11 |
| Cd2–O12 | 2.319 | 1 | 0.354 | 1.21 | 1.11 |
| Cd3–O31 | 2.329 | 1 | 0.337 | 1.21 | 1.12 |
| Cd1–O8 | 2.354 | 1 | 0.322 | 1.22 | 1.13 |
| Cd3–O32 | 2.355 | 1 | 0.330 | 1.22 | 1.13 |
| Cd2–O10 | 2.373 | 1 | 0.307 | 1.23 | 1.14 |
| Cd2–O14 | 2.378 | 1 | 0.312 | 1.24 | 1.14 |
| Cd1–O7 | 2.379 | 1 | 0.307 | 1.24 | 1.14 |
| Cd2–O16 | 2.396 | 1 | 0.298 | 1.22 | 1.17 |
| Cd3–O22 | 2.399 | 1 | 0.302 | 1.25 | 1.15 |
| Cd2–O3 | 2.411 | 1 | 0.280 | 1.25 | 1.16 |
| Cd1–O31 | 2.428 | 1 | 0.278 | 1.26 | 1.17 |
| Cd4–O8 | 2.457 | 1 | 0.261 | 1.25 | 1.20 |
| Cd2–O7 | 2.537 | 1 | 0.219 | 1.29 | 1.24 |
| Cd3–O23 | 2.546 | 1 | 0.216 | 1.30 | 1.25 |
| Cd2–O11 | 2.564 | 1 | 0.205 | 1.31 | 1.26 |
| Cd4–O22 | 2.624 | 1 | 0.182 | 1.34 | 1.29 |
| Eu2–O34 | 2.471 | 1 | 0.272 | 1.33 | 1.14 |
| Eu3–O20 | 2.514 | 1 | 0.258 | 1.33 | 1.18 |
| Eu1–O28 | 2.557 | 1 | 0.239 | 1.36 | 1.20 |
| Eu3–O23 | 2.572 | 1 | 0.231 | 1.36 | 1.21 |
| Eu1–O33 | 2.582 | 1 | 0.225 | 1.37 | 1.21 |
| Eu3–O36 | 2.583 | 1 | 0.227 | 1.37 | 1.21 |
| Eu1–O25 | 2.586 | 1 | 0.225 | 1.37 | 1.22 |
| Eu1–O30 | 2.591 | 1 | 0.225 | 1.37 | 1.22 |
| Eu2–O36 | 2.591 | 1 | 0.222 | 1.37 | 1.22 |
| Eu4–O25 | 2.600 | 1 | 0.216 | 1.38 | 1.22 |
| Eu1–O21 | 2.606 | 1 | 0.216 | 1.38 | 1.22 |
| Eu4–O26 | 2.606 | 1 | 0.214 | 1.38 | 1.22 |
| Eu4–O1 | 2.624 | 1 | 0.206 | 1.39 | 1.23 |
| Eu2–O32 | 2.627 | 1 | 0.203 | 1.39 | 1.23 |
| Eu4–O9 | 2.629 | 1 | 0.204 | 1.39 | 1.24 |
| Eu2–O35 | 2.635 | 1 | 0.203 | 1.40 | 1.24 |
| Eu4–O2 | 2.649 | 1 | 0.196 | 1.40 | 1.25 |
| Eu4–O29 | 2.655 | 1 | 0.195 | 1.41 | 1.25 |
| Eu3–O27 | 2.657 | 1 | 0.179 | 1.41 | 1.25 |
| Eu4–O28 | 2.658 | 1 | 0.191 | 1.41 | 1.25 |
| Eu1–O36 | 2.669 | 1 | 0.188 | 1.41 | 1.25 |
| Eu3–O21 | 2.671 | 1 | 0.181 | 1.42 | 1.26 |
| Eu1–O32 | 2.674 | 1 | 0.185 | 1.42 | 1.26 |
| Eu3–O34 | 2.676 | 1 | 0.189 | 1.42 | 1.26 |
| Eu3–O35 | 2.682 | 1 | 0.184 | 1.42 | 1.26 |
| Eu3–O22 | 2.687 | 1 | 0.183 | 1.42 | 1.26 |
| Eu2–O33 | 2.688 | 1 | 0.178 | 1.42 | 1.26 |
| Eu2–O26 | 2.688 | 1 | 0.179 | 1.42 | 1.26 |
| Eu2–O25 | 2.695 | 1 | 0.177 | 1.43 | 1.27 |
| Eu4–O6 | 2.870 | 1 | 0.120 | 1.49 | 1.38 |
| Eu2–O23 | 2.903 | 1 | 0.110 | 1.51 | 1.39 |
| Eu1–O29 | 2.915 | 1 | 0.109 | 1.52 | 1.40 |
| Eu3–O31 | 2.936 | 1 | 0.110 | 1.53 | 1.41 |
| Eu4–O30 | 3.049 | 1 | 0.082 | 1.59 | 1.46 |
| Sr3–O4 | 2.530 | 1 | 0.221 | 1.32 | 1.21 |
| Sr1–O7 | 2.563 | 1 | 0.209 | 1.33 | 1.23 |
| Sr2–O2 | 2.586 | 1 | 0.197 | 1.34 | 1.24 |
| Sr2–O4 | 2.590 | 1 | 0.197 | 1.35 | 1.24 |
| Sr4–O16 | 2.594 | 1 | 0.192 | 1.35 | 1.25 |
| Sr3–O9 | 2.596 | 1 | 0.192 | 1.35 | 1.25 |
| Sr1–O17 | 2.599 | 1 | 0.195 | 1.35 | 1.25 |
| Sr4–O17 | 2.599 | 1 | 0.193 | 1.35 | 1.25 |
| Sr1–O14 | 2.605 | 1 | 0.189 | 1.35 | 1.25 |
| Sr1–O15 | 2.610 | 1 | 0.188 | 1.36 | 1.25 |
| Sr4–O2 | 2.619 | 1 | 0.185 | 1.36 | 1.26 |
| Sr1–O13 | 2.622 | 1 | 0.181 | 1.36 | 1.26 |
| Sr2–O13 | 2.625 | 1 | 0.181 | 1.36 | 1.26 |
| Sr3–O28 | 2.642 | 1 | 0.174 | 1.37 | 1.27 |
| Sr3–O26 | 2.646 | 1 | 0.173 | 1.38 | 1.27 |
| Sr3–O33 | 2.652 | 1 | 0.172 | 1.38 | 1.27 |
| Sr1–O16 | 2.659 | 1 | 0.169 | 1.38 | 1.28 |
| Sr2–O1 | 2.663 | 1 | 0.163 | 1.38 | 1.28 |
| Sr2–O5 | 2.664 | 1 | 0.168 | 1.39 | 1.28 |
| Sr4–O9 | 2.676 | 1 | 0.163 | 1.39 | 1.28 |
| Sr3–O1 | 2.688 | 1 | 0.157 | 1.40 | 1.29 |
| Sr3–O6 | 2.704 | 1 | 0.153 | 1.41 | 1.30 |
| Sr2–O3 | 2.715 | 1 | 0.150 | 1.41 | 1.30 |
| Sr4–O18 | 2.725 | 1 | 0.146 | 1.42 | 1.31 |
| Sr4–O13 | 2.738 | 1 | 0.141 | 1.42 | 1.31 |
| Sr1–O12 | 2.741 | 1 | 0.138 | 1.43 | 1.32 |
| Sr4–O3 | 2.743 | 1 | 0.139 | 1.43 | 1.32 |
| Sr2–O18 | 2.789 | 1 | 0.127 | 1.42 | 1.37 |
| Sr1–O8 | 2.816 | 1 | 0.119 | 1.44 | 1.38 |
| Sr4–O4 | 2.862 | 1 | 0.107 | 1.46 | 1.40 |
| Sr2–O14 | 2.865 | 1 | 0.107 | 1.46 | 1.40 |
| Sr4–O5 | 2.868 | 1 | 0.107 | 1.46 | 1.41 |
| Sr3–O29 | 2.966 | 1 | 0.086 | 1.51 | 1.45 |
| Sr1–O18 | 3.039 | 1 | 0.074 | 1.55 | 1.49 |
| Sr2–O6 | 3.088 | 1 | 0.067 | 1.57 | 1.51 |
| Eu4–Se1 | 3.536 | 1 | 0.062 | 1.66 | 1.87 |
| Eu2–Se9 | 3.545 | 1 | 0.061 | 1.67 | 1.88 |
| Eu1–Se10 | 3.551 | 1 | 0.058 | 1.67 | 1.88 |
| Sr3–Se8 | 3.541 | 1 | 0.054 | 1.63 | 1.91 |
| Sr4–Se6 | 3.562 | 1 | 0.051 | 1.64 | 1.92 |
| Sr2–Se5 | 3.592 | 1 | 0.050 | 1.65 | 1.94 |
| Sr1–Se3 | 3.631 | 1 | 0.043 | 1.67 | 1.96 |

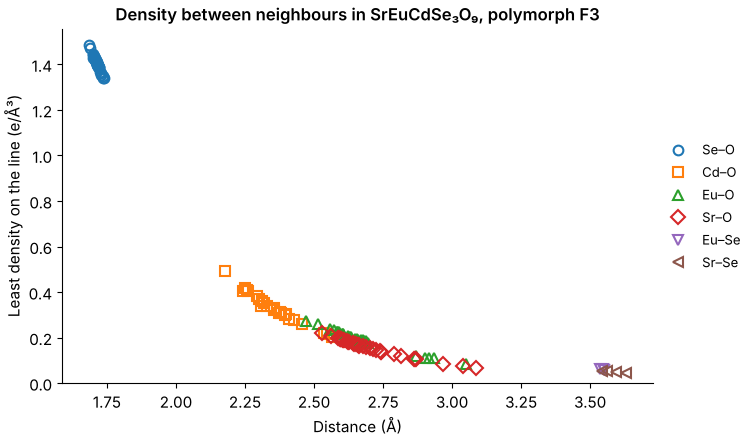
Ordering F3-1 (P1). The least electron density on the straight line between each pair of neighbours, against their distance.

This is the density in e/Å³ along the densest contact of each pair of elements, against the share of the way from the first atom to the second.

| Share | Se–O, 1.68 Å | Cd–O, 2.18 Å | Eu–O, 2.47 Å | Sr–O, 2.53 Å | Eu–Se, 3.54 Å | Sr–Se, 3.54 Å |
| --- | --- | --- | --- | --- | --- | --- |
| 0.15 | 78.6 | 25.5 | 39 | 15.8 | 8.15 | 4.24 |
| 0.20 | 34.1 | 16.5 | 10.9 | 4.83 | 3.11 | 2.15 |
| 0.25 | 13.1 | 9.24 | 4.76 | 2.83 | 1.36 | 0.993 |
| 0.30 | 5.29 | 4.52 | 2.65 | 1.73 | 0.56 | 0.413 |
| 0.35 | 2.63 | 2.17 | 1.48 | 0.982 | 0.226 | 0.168 |
| 0.40 | 1.76 | 1.1 | 0.808 | 0.542 | 0.103 | 0.0787 |
| 0.45 | 1.51 | 0.655 | 0.458 | 0.315 | 0.0649 | 0.0545 |
| 0.50 | 1.5 | 0.501 | 0.302 | 0.228 | 0.0673 | 0.0626 |
| 0.55 | 1.64 | 0.515 | 0.275 | 0.235 | 0.0989 | 0.0967 |
| 0.60 | 1.92 | 0.662 | 0.352 | 0.326 | 0.168 | 0.167 |
| 0.65 | 2.37 | 0.982 | 0.55 | 0.527 | 0.299 | 0.298 |
| 0.70 | 3.05 | 1.55 | 0.955 | 0.925 | 0.527 | 0.526 |
| 0.75 | 3.97 | 2.51 | 1.71 | 1.68 | 0.899 | 0.897 |
| 0.80 | 5.09 | 3.99 | 3.02 | 3.01 | 1.55 | 1.54 |
| 0.85 | 6.91 | 5.98 | 5.04 | 5.13 | 4.28 | 4.26 |

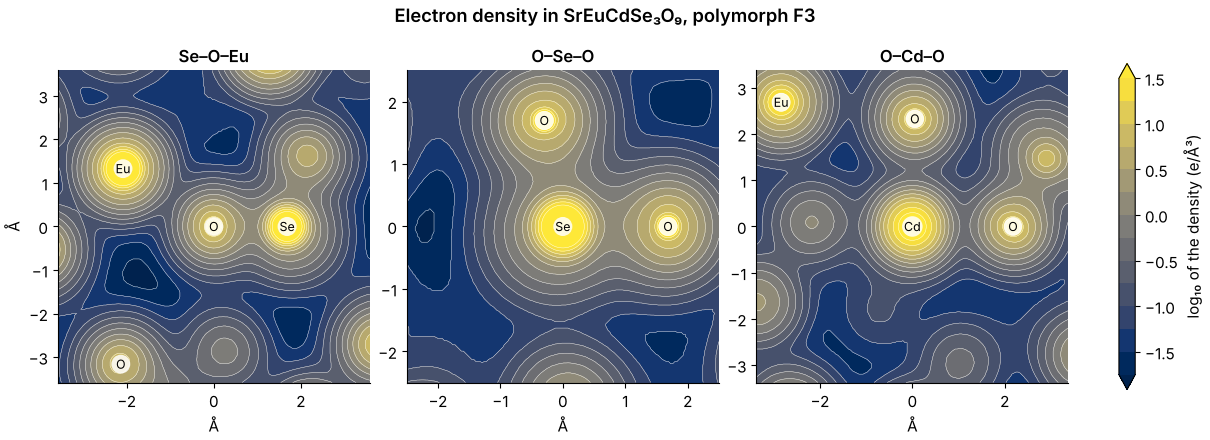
Ordering F3-1 (P1). The density of all electrons in planes through Se–O–Eu, O–Se–O and O–Cd–O, with contours a quarter of a decade apart. Atoms within 0.35 Å of a plane are labelled.

The electron localisation function, ELF, is near 1 where electrons pair, 0.5 in a uniform gas, and near 0 between closed shells. It was found from the smooth valence orbitals, as the mean of the two spins', on a grid of 40×42×120 points, so it is only qualitative near a nucleus, and means nothing inside the cores. These are its values along the same lines.

| Share | Se–O | Cd–O | Eu–O | Sr–O | Eu–Se | Sr–Se |
| --- | --- | --- | --- | --- | --- | --- |
| 0.25 | 0.61 | 0.05 | 0.79 | 0.88 | 0.73 | 0.86 |
| 0.30 | 0.67 | 0.12 | 0.78 | 0.88 | 0.61 | 0.70 |
| 0.35 | 0.71 | 0.19 | 0.72 | 0.81 | 0.31 | 0.30 |
| 0.40 | 0.74 | 0.20 | 0.56 | 0.55 | 0.07 | 0.05 |
| 0.45 | 0.75 | 0.17 | 0.29 | 0.22 | 0.02 | 0.02 |
| 0.50 | 0.76 | 0.14 | 0.09 | 0.07 | 0.05 | 0.08 |
| 0.55 | 0.77 | 0.24 | 0.08 | 0.11 | 0.38 | 0.46 |
| 0.60 | 0.78 | 0.50 | 0.28 | 0.39 | 0.81 | 0.85 |
| 0.65 | 0.77 | 0.75 | 0.59 | 0.70 | 0.95 | 0.95 |
| 0.70 | 0.74 | 0.84 | 0.79 | 0.84 | 0.98 | 0.98 |
| 0.75 | 0.66 | 0.85 | 0.85 | 0.88 | 0.98 | 0.98 |

| Pair | Mean ELF where the density is least |
| --- | --- |
| Se–O | 0.75 |
| Cd–O | 0.11 |
| Eu–O | 0.06 |
| Sr–O | 0.05 |
| Eu–Se | 0.02 |
| Sr–Se | 0.02 |

Its maxima above 0.6 that lie over 0.45 Å from every nucleus mark bonding pairs, lone pairs, or the closed outer shell of an anion or a cation. One this close to a heavy atom can lie inside its core. In a void with almost no density the function is unreliable. Those over 0.5 Å beyond the nearest atom's covalent radius aren't listed. This is the highest beside each site.

| Nearest site | ELF | Fractional position | Distance (Å) | Next nearest | Its distance (Å) |
| --- | --- | --- | --- | --- | --- |
| Se6 | 0.98 | 0.575 0.667 0.650 | 0.83 | O2 | 2.16 |
| Se5 | 0.98 | 0.725 0.095 0.692 | 0.83 | O3 | 2.18 |
| Se3 | 0.98 | 0.900 0.762 0.867 | 0.85 | O15 | 2.20 |
| Se1 | 0.98 | 0.575 0.452 0.525 | 0.81 | O5 | 2.14 |
| Se7 | 0.98 | 0.125 0.500 0.025 | 0.84 | O20 | 2.19 |
| Se11 | 0.98 | 0.300 0.167 0.175 | 0.77 | O21 | 2.17 |
| Se12 | 0.98 | 0.900 0.881 0.075 | 0.86 | O31 | 2.17 |
| Se8 | 0.98 | 0.450 0.048 0.475 | 0.83 | O30 | 2.15 |
| Se2 | 0.98 | 0.925 0.024 0.992 | 0.84 | O19 | 2.22 |
| Se4 | 0.98 | 0.725 0.333 0.825 | 0.81 | O18 | 2.14 |
| Se9 | 0.98 | 0.425 0.810 0.350 | 0.83 | O29 | 2.21 |
| Se10 | 0.98 | 0.300 0.405 0.308 | 0.83 | O23 | 2.19 |
| Sr2 | 0.89 | 0.325 0.095 0.633 | 0.72 | O1 | 2.31 |
| Sr4 | 0.89 | 0.950 0.500 0.675 | 0.71 | O3 | 2.28 |
| Sr1 | 0.89 | 0.500 0.738 0.800 | 0.73 | O13 | 2.30 |
| Sr3 | 0.89 | 0.900 0.929 0.533 | 0.70 | O4 | 2.06 |
| O19 | 0.88 | 0.700 0.214 0.025 | 0.56 | Se2 | 1.94 |
| O21 | 0.88 | 0.550 0.429 0.208 | 0.62 | Se11 | 2.03 |
| O16 | 0.88 | 0.075 0.595 0.783 | 0.62 | Sr4 | 1.98 |
| O32 | 0.88 | 0.000 0.143 0.275 | 0.62 | Eu2 | 2.03 |
| O14 | 0.88 | 0.425 0.071 0.808 | 0.62 | Sr1 | 1.99 |
| O20 | 0.88 | 0.425 0.548 0.092 | 0.58 | Se7 | 1.96 |
| O8 | 0.88 | 0.575 0.833 0.942 | 0.57 | Se2 | 1.95 |
| O3 | 0.88 | 0.975 0.310 0.742 | 0.59 | Se5 | 1.92 |
| O24 | 0.88 | 0.150 0.190 0.100 | 0.59 | Se7 | 1.97 |
| O22 | 0.88 | 0.575 0.976 0.142 | 0.63 | Se11 | 1.99 |
| O36 | 0.88 | 0.625 0.667 0.275 | 0.59 | Se9 | 2.00 |
| O29 | 0.88 | 0.475 0.619 0.442 | 0.61 | Se9 | 2.02 |
| O5 | 0.88 | 0.625 0.286 0.617 | 0.58 | Se1 | 1.98 |
| O35 | 0.88 | 0.325 0.976 0.267 | 0.61 | Se11 | 2.01 |
| O13 | 0.88 | 0.400 0.833 0.725 | 0.57 | Se6 | 1.96 |
| O18 | 0.88 | 0.675 0.500 0.733 | 0.64 | Se4 | 2.00 |
| O4 | 0.88 | 0.925 0.976 0.608 | 0.62 | Sr3 | 1.92 |
| O11 | 0.88 | 0.025 0.500 0.942 | 0.57 | Se3 | 1.99 |
| O34 | 0.88 | 0.900 0.952 0.192 | 0.62 | Se12 | 1.96 |
| O2 | 0.88 | 0.300 0.429 0.625 | 0.64 | Sr2 | 1.97 |
| O1 | 0.88 | 0.225 0.167 0.558 | 0.62 | Sr2 | 2.05 |
| O9 | 0.88 | 0.875 0.690 0.533 | 0.61 | Se1 | 1.95 |
| O30 | 0.88 | 0.400 0.238 0.392 | 0.57 | Se8 | 1.97 |
| O15 | 0.88 | 0.225 0.929 0.900 | 0.60 | Se3 | 1.95 |
| O17 | 0.88 | 0.750 0.857 0.767 | 0.58 | Se5 | 1.93 |
| O27 | 0.88 | 0.250 0.762 0.125 | 0.63 | Se12 | 2.08 |
| O12 | 0.88 | 0.750 0.048 0.867 | 0.59 | Se2 | 2.03 |
| O28 | 0.88 | 0.750 0.286 0.450 | 0.62 | Se1 | 1.99 |
| O23 | 0.88 | 0.225 0.548 0.208 | 0.64 | Se10 | 2.01 |
| O26 | 0.88 | 0.150 0.786 0.450 | 0.62 | Eu4 | 2.00 |
| O6 | 0.88 | 0.525 0.833 0.550 | 0.63 | Se6 | 2.03 |
| O10 | 0.88 | 0.325 0.286 0.967 | 0.56 | Se7 | 1.95 |
| O33 | 0.88 | 0.725 0.071 0.375 | 0.62 | Eu1 | 1.96 |
| O7 | 0.88 | 0.500 0.548 0.858 | 0.59 | Se4 | 1.90 |
| O25 | 0.88 | 0.100 0.571 0.383 | 0.58 | Se10 | 2.05 |
| O31 | 0.88 | 0.750 0.571 0.108 | 0.59 | Se12 | 1.97 |
| Eu3 | 0.80 | 0.550 0.762 0.208 | 0.71 | O36 | 2.10 |
| Eu4 | 0.80 | 0.100 0.500 0.500 | 0.70 | O28 | 2.09 |
| Eu1 | 0.80 | 0.775 0.357 0.333 | 0.71 | O25 | 2.02 |
| Eu2 | 0.80 | 0.950 0.857 0.325 | 0.71 | O36 | 2.02 |

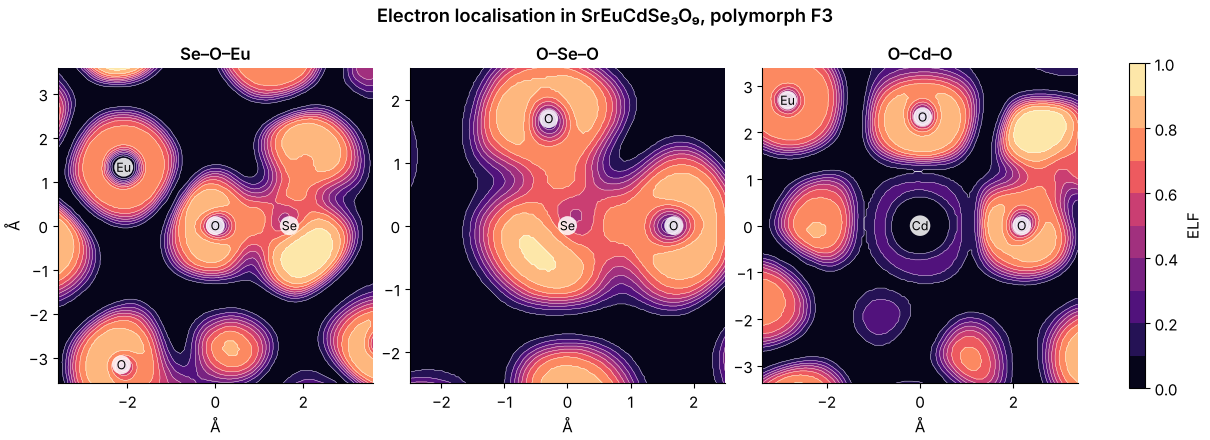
Ordering F3-1 (P1). The electron localisation function of the valence electrons in planes through Se–O–Eu, O–Se–O and O–Cd–O. Atoms within 0.35 Å of a plane are labelled, and values inside their cores mean nothing. Any specks or ragged edges where the density is low are numerical noise.

VASP averages an electron's electrostatic energy in the smooth density over a small sphere round each nucleus. Between atoms of one element, a lower energy tends to bind the core electrons more tightly. It isn't a core level, which also feels exchange and correlation, and the true shape of the atom's own shells inside its sphere. So calculated core levels can split by more or less. These are VASP's values in eV, with the atoms in order of atomic number.

```
 average (electrostatic) potential at core
       1-119.7114       2-119.7855       3-119.8293       4-119.6536       5-119.7221
       6-119.7030       7-119.9960       8-120.0087       9-119.7241      10-119.9091
      11-119.8766      12-119.8107      13-119.7783      14-119.9405      15-119.7941
      16-119.8981      17-119.5749      18-119.6965      19-119.9909      20-119.7332
      21-119.8979      22-119.7468      23-119.8643      24-119.8088      25-119.7903
      26-119.7150      27-120.0100      28-119.7617      29-119.7557      30-119.6806
      31-119.8978      32-119.9372      33-119.6921      34-119.5899      35-119.6259
      36-119.6986      37 -60.8914      38 -60.8830      39 -60.8512      40 -60.8579
      41 -60.8169      42 -60.8908      43 -60.6940      44 -60.8629      45 -60.9218
      46 -61.0020      47 -60.7568      48 -60.7973      49 -60.0093      50 -60.1869
      51 -60.0681      52 -60.1553      53 -71.7737      54 -72.0232      55 -71.8542
      56 -72.0930      57 -88.7839      58 -88.7985      59 -88.7047      60 -88.8324
```

| Site | Energy at the core (eV) | Below the element's mean (eV) | Madelung potential of the Bader charges (V) | Of the nominal charges (V) |
| --- | --- | --- | --- | --- |
| Sr1 | -60.009 | -0.10 | -14.98 | -19.27 |
| Sr2 | -60.187 | +0.08 | -15.43 | -20.88 |
| Sr3 | -60.068 | -0.04 | -16.04 | -22.36 |
| Sr4 | -60.155 | +0.05 | -15.39 | -20.72 |
| Eu1 | -88.784 | 0.00 | -16.35 | -23.55 |
| Eu2 | -88.799 | +0.02 | -16.97 | -24.73 |
| Eu3 | -88.705 | -0.08 | -16.34 | -23.18 |
| Eu4 | -88.832 | +0.05 | -15.96 | -22.59 |
| Cd1 | -71.774 | -0.16 | -14.44 | -20.72 |
| Cd2 | -72.023 | +0.09 | -14.91 | -21.59 |
| Cd3 | -71.854 | -0.08 | -15.86 | -24.69 |
| Cd4 | -72.093 | +0.16 | -13.95 | -20.08 |
| Se1 | -60.891 | +0.04 | -21.34 | -41.74 |
| Se2 | -60.883 | +0.03 | -19.81 | -36.33 |
| Se3 | -60.851 | 0.00 | -20.65 | -38.50 |
| Se4 | -60.858 | +0.01 | -20.95 | -39.66 |
| Se5 | -60.817 | -0.04 | -21.16 | -40.87 |
| Se6 | -60.891 | +0.04 | -21.06 | -40.83 |
| Se7 | -60.694 | -0.16 | -21.77 | -40.04 |
| Se8 | -60.863 | +0.01 | -21.43 | -42.13 |
| Se9 | -60.922 | +0.07 | -21.44 | -42.68 |
| Se10 | -61.002 | +0.15 | -21.70 | -43.21 |
| Se11 | -60.757 | -0.10 | -22.31 | -42.87 |
| Se12 | -60.797 | -0.05 | -20.97 | -39.88 |
| O1 | -119.711 | -0.08 | +12.53 | +20.80 |
| O2 | -119.785 | -0.01 | +13.11 | +21.69 |
| O3 | -119.829 | +0.03 | +12.83 | +22.63 |
| O4 | -119.654 | -0.14 | +12.89 | +21.34 |
| O5 | -119.722 | -0.07 | +14.43 | +25.45 |
| O6 | -119.703 | -0.09 | +14.25 | +25.32 |
| O7 | -119.996 | +0.20 | +13.53 | +24.84 |
| O8 | -120.009 | +0.21 | +14.57 | +27.31 |
| O9 | -119.724 | -0.07 | +12.67 | +20.92 |
| O10 | -119.909 | +0.11 | +13.44 | +26.05 |
| O11 | -119.877 | +0.08 | +15.05 | +29.90 |
| O12 | -119.811 | +0.02 | +14.83 | +28.95 |
| O13 | -119.778 | -0.02 | +13.50 | +22.78 |
| O14 | -119.941 | +0.15 | +13.04 | +23.22 |
| O15 | -119.794 | 0.00 | +13.71 | +25.84 |
| O16 | -119.898 | +0.10 | +13.31 | +23.37 |
| O17 | -119.575 | -0.22 | +14.50 | +26.42 |
| O18 | -119.697 | -0.10 | +14.63 | +26.07 |
| O19 | -119.991 | +0.20 | +13.08 | +25.47 |
| O20 | -119.733 | -0.06 | +12.65 | +23.14 |
| O21 | -119.898 | +0.10 | +12.36 | +21.09 |
| O22 | -119.747 | -0.05 | +11.89 | +22.04 |
| O23 | -119.864 | +0.07 | +11.98 | +21.22 |
| O24 | -119.809 | +0.01 | +14.50 | +28.71 |
| O25 | -119.790 | 0.00 | +11.83 | +19.23 |
| O26 | -119.715 | -0.08 | +12.18 | +20.09 |
| O27 | -120.010 | +0.22 | +13.51 | +26.04 |
| O28 | -119.762 | -0.03 | +12.51 | +20.41 |
| O29 | -119.756 | -0.04 | +13.75 | +24.30 |
| O30 | -119.681 | -0.11 | +13.62 | +24.09 |
| O31 | -119.898 | +0.10 | +12.92 | +24.11 |
| O32 | -119.937 | +0.14 | +11.38 | +19.41 |
| O33 | -119.692 | -0.10 | +11.92 | +19.58 |
| O34 | -119.590 | -0.20 | +11.33 | +19.83 |
| O35 | -119.626 | -0.17 | +13.07 | +22.64 |
| O36 | -119.699 | -0.10 | +11.52 | +18.82 |

The Madelung potentials are Ewald sums over point charges at the other nuclei. A higher one binds electrons more tightly, but it leaves out the atom's own charge and the shapes of its neighbours, so it need not follow small shifts. Their energy, E = ½ Σ qV, is -11.12 eV per atom with the Bader charges and -34.75 with the nominal ones.

### Means over the orderings

The weights are scaled to add to one: 0.599 and 0.401. The spread is the weighted standard deviation.

| Element | Bader charge (e) | Spread between orderings (e) | Volume (Å³) |
| --- | --- | --- | --- |
| Sr | +1.679 | 0.000 | 16.81 |
| Eu | +1.643 | 0.001 | 18.11 |
| Cd | +1.377 | 0.000 | 15.17 |
| Se | +1.929 | 0.001 | 13.65 |
| O | -1.165 | 0.000 | 14.29 |

| Pair | Distance (Å) | Least density (e/Å³) | Orderings that have it |
| --- | --- | --- | --- |
| Se–O | 1.713 | 1.406 | F3-27 (P1) and F3-1 (P1) |
| Cd–O | 2.371 | 0.323 | F3-27 (P1) and F3-1 (P1) |
| Eu–O | 2.677 | 0.189 | F3-27 (P1) and F3-1 (P1) |
| Sr–O | 2.704 | 0.158 | F3-27 (P1) and F3-1 (P1) |
| Eu–Se | 3.555 | 0.059 | F3-27 (P1) and F3-1 (P1) |
| Sr–Se | 3.584 | 0.049 | F3-27 (P1) and F3-1 (P1) |

## Thermal expansion and heat capacity of polymorph F3

The phonons here are calculated in the learned interatomic potential that was used for the structure search.

A harmonic crystal doesn't expand. A real one does because its frequencies change with strain, so that straining it can lower the phonons' free energy at the cost of some elastic energy. Two routes are taken. The first expands to first order about the static structure, which gives every direction. The second finds the least of the free energy over several volumes, which also gives the bulk modulus against temperature, but it keeps the static shape of the cell at each volume. Neither includes the change of frequency that the phonons' own amplitudes bring.

Polymorph F3 is an ensemble of orderings. The values are for ordering F3-27 (P1, 60 atoms) and ordering F3-1 (P1, 60 atoms), which stand for 59% and 40% of its weight at 300 K, each for itself and for any uncalculated orderings that are assigned to it. Its values are their averages with those weights, scaled to add up to one, at every temperature, and a spread is their weighted standard deviation. Each is a periodic ordering, so disorder within a crystal isn't included.

### Ordering F3-27

The ordering (P1, 60 atoms) was taken from DFT and relaxed again in the learned potential, since phonons need a structure at rest in the forces that are used. Its volume went from 14.668 to 14.716 Å³ per atom, a change of 0.3%, and the furthest that an atom moved within the cell was 0.086 Å. The conventional cell is then a = 6.594, b = 7.019 and c = 19.484 Å, with α = 91.7°, β = 92.0° and γ = 101.4°.

The force constants come from moving each of the 60 atoms of the primitive cell by ±0.02 Å along three axes, in a supercell of 480 atoms whose shortest repeat is 19.6 Å. On a mesh of 10×10×4 wave vectors, which avoids Γ, the frequencies reach 26.23 THz and average 9.80 THz. The lowest is 0.21 THz, so none is imaginary.

The mesh's modes are spread as follows, per atom of the crystal. Each mode is divided among the elements by their shares of its kinetic energy.

| Frequency (THz) | All | O | Se | Sr | Cd | Eu |
| --- | --- | --- | --- | --- | --- | --- |
| 0.00 to 0.87 | 0.0128 | 0.0029 | 0.0038 | 0.0014 | 0.0021 | 0.0027 |
| 0.87 to 1.75 | 0.1356 | 0.0318 | 0.0317 | 0.0110 | 0.0293 | 0.0319 |
| 1.75 to 2.62 | 0.2652 | 0.0477 | 0.0547 | 0.0307 | 0.0525 | 0.0796 |
| 2.62 to 3.50 | 0.2935 | 0.0700 | 0.0861 | 0.0488 | 0.0413 | 0.0473 |
| 3.50 to 4.37 | 0.2745 | 0.0850 | 0.1009 | 0.0435 | 0.0241 | 0.0210 |
| 4.37 to 5.25 | 0.2578 | 0.1065 | 0.0849 | 0.0401 | 0.0166 | 0.0098 |
| 5.25 to 6.12 | 0.2211 | 0.1423 | 0.0450 | 0.0149 | 0.0146 | 0.0043 |
| 6.12 to 7.00 | 0.2003 | 0.1588 | 0.0232 | 0.0063 | 0.0098 | 0.0022 |
| 7.00 to 7.87 | 0.0874 | 0.0756 | 0.0054 | 0.0019 | 0.0040 | 0.0006 |
| 7.87 to 8.75 | 0.0350 | 0.0309 | 0.0019 | 0.0002 | 0.0019 | 0.0000 |
| 9.62 to 10.49 | 0.0333 | 0.0302 | 0.0019 | 0.0001 | 0.0012 | 0.0000 |
| 10.49 to 11.37 | 0.0975 | 0.0883 | 0.0087 | 0.0001 | 0.0004 | 0.0001 |
| 11.37 to 12.24 | 0.1450 | 0.1313 | 0.0128 | 0.0003 | 0.0004 | 0.0002 |
| 12.24 to 13.12 | 0.1075 | 0.0975 | 0.0094 | 0.0002 | 0.0004 | 0.0001 |
| 13.12 to 13.99 | 0.0833 | 0.0691 | 0.0135 | 0.0001 | 0.0005 | 0.0001 |
| 13.99 to 14.87 | 0.1088 | 0.0902 | 0.0178 | 0.0002 | 0.0005 | 0.0001 |
| 14.87 to 15.74 | 0.0413 | 0.0357 | 0.0050 | 0.0001 | 0.0004 | 0.0000 |
| 20.11 to 20.99 | 0.0001 | 0.0001 | 0.0000 | 0.0000 | 0.0000 | 0.0000 |
| 20.99 to 21.86 | 0.0682 | 0.0559 | 0.0122 | 0.0000 | 0.0000 | 0.0000 |
| 21.86 to 22.74 | 0.1147 | 0.0938 | 0.0208 | 0.0000 | 0.0000 | 0.0000 |
| 22.74 to 23.61 | 0.1420 | 0.1171 | 0.0248 | 0.0000 | 0.0000 | 0.0000 |
| 23.61 to 24.49 | 0.1009 | 0.0860 | 0.0148 | 0.0000 | 0.0000 | 0.0000 |
| 24.49 to 25.36 | 0.1574 | 0.1389 | 0.0184 | 0.0000 | 0.0001 | 0.0000 |
| 25.36 to 26.24 | 0.0167 | 0.0144 | 0.0023 | 0.0000 | 0.0000 | 0.0000 |

#### Heat capacity and entropy

With x = hν/kT, a mode adds k·x²eˣ/(eˣ − 1)² to the heat capacity, k[x/(eˣ − 1) − ln(1 − e⁻ˣ)] to the entropy, and hν/2 + kT ln(1 − e⁻ˣ) to the free energy. These are averaged over the mesh, and given per atom. The mean square frequency is 156.45 THz², which corresponds to a Debye temperature of (h/k)·√(5⟨ν²⟩/3) = 775 K.

| T (K) | Free energy (meV) | Energy (meV) | Entropy (k) | Cv (k) | Cv (J/(g K)) |
| --- | --- | --- | --- | --- | --- |
| 0 | 60.79 | 60.79 | 0.0000 | 0.0000 | 0.0000 |
| 30 | 60.70 | 61.02 | 0.1247 | 0.2919 | 0.0497 |
| 40 | 60.54 | 61.35 | 0.2344 | 0.4806 | 0.0818 |
| 50 | 60.29 | 61.85 | 0.3615 | 0.6636 | 0.1129 |
| 75 | 59.14 | 63.71 | 0.7066 | 1.0447 | 0.1778 |
| 100 | 57.25 | 66.27 | 1.0475 | 1.3252 | 0.2255 |
| 125 | 54.64 | 69.37 | 1.3673 | 1.5412 | 0.2623 |
| 150 | 51.37 | 72.89 | 1.6643 | 1.7166 | 0.2921 |
| 200 | 43.03 | 80.90 | 2.1978 | 1.9915 | 0.3389 |
| 250 | 32.53 | 89.95 | 2.6655 | 2.1988 | 0.3742 |
| 300 | 20.13 | 99.78 | 3.0810 | 2.3573 | 0.4011 |
| 350 | 6.04 | 110.21 | 3.4539 | 2.4784 | 0.4218 |
| 400 | −9.58 | 121.10 | 3.7912 | 2.5715 | 0.4376 |
| 450 | −26.59 | 132.34 | 4.0984 | 2.6435 | 0.4498 |
| 500 | −44.86 | 143.86 | 4.3800 | 2.6999 | 0.4594 |
| 600 | −84.81 | 167.50 | 4.8799 | 2.7804 | 0.4731 |
| 700 | −128.77 | 191.70 | 5.3127 | 2.8332 | 0.4821 |
| 800 | −176.23 | 216.28 | 5.6935 | 2.8695 | 0.4883 |
| 900 | −226.78 | 241.12 | 6.0331 | 2.8953 | 0.4927 |
| 1000 | −280.11 | 266.16 | 6.3392 | 2.9142 | 0.4959 |

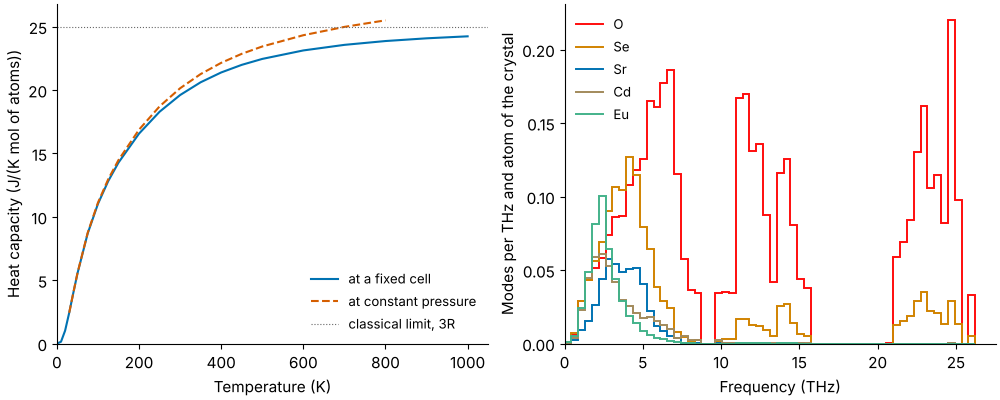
The lattice's heat capacity in ordering F3-27 (left), and the density of the phonons from which it comes, divided among the elements by their shares of each mode's kinetic energy (right). The curve at constant pressure ends before the strain from warming passes 1.7% in the mean or 3% in one direction.

#### Stiffness

The cell was strained by ±0.6% in each of the six Voigt directions, with shears as engineering strains, and its atoms were relaxed each time. x, y and z are the Cartesian axes in which the conventional cell's unit vectors are a = (1.000, 0.000, 0.000), b = (−0.197, 0.980, 0.000), c = (−0.036, −0.038, 0.999). Stresses are in GPa, and positive in tension.

| Strain | xx | yy | zz | yz | xz | xy | Energy (meV/atom) | Largest shift (Å) |
| --- | --- | --- | --- | --- | --- | --- | --- | --- |
| +xx | 0.465 | 0.197 | 0.264 | −0.053 | −0.058 | 0.071 | 0.130 | 0.027 |
| −xx | −0.488 | −0.206 | −0.274 | 0.055 | 0.062 | −0.070 | 0.134 | 0.025 |
| +yy | 0.198 | 0.682 | 0.266 | −0.009 | −0.002 | 0.016 | 0.190 | 0.019 |
| −yy | −0.205 | −0.721 | −0.277 | 0.010 | 0.003 | −0.009 | 0.198 | 0.021 |
| +zz | 0.262 | 0.264 | 0.709 | −0.012 | −0.029 | 0.055 | 0.198 | 0.043 |
| −zz | −0.275 | −0.279 | −0.762 | 0.003 | 0.018 | −0.050 | 0.208 | 0.033 |
| +yz | −0.055 | −0.012 | −0.010 | 0.182 | 0.013 | 0.004 | 0.051 | 0.019 |
| −yz | 0.052 | 0.007 | 0.005 | −0.184 | −0.013 | −0.004 | 0.051 | 0.019 |
| +xz | −0.063 | −0.004 | −0.026 | 0.013 | 0.177 | −0.056 | 0.049 | 0.013 |
| −xz | 0.057 | 0.000 | 0.021 | −0.013 | −0.175 | 0.056 | 0.048 | 0.014 |
| +xy | 0.068 | 0.010 | 0.050 | 0.004 | −0.056 | 0.138 | 0.039 | 0.017 |
| −xy | −0.073 | −0.014 | −0.055 | −0.004 | 0.056 | −0.139 | 0.039 | 0.017 |

Each column of the stiffness is the difference between two such stresses over 0.012. So C₁₁ = (0.465 − (−0.488))/0.012 = 79.4 GPa. Making the matrix symmetric and giving it the relaxed structure's symmetry changes no entry by more than 0.1 GPa.

| C (GPa) | xx | yy | zz | yz | xz | xy |
| --- | --- | --- | --- | --- | --- | --- |
| xx | 79.4 | 33.6 | 44.7 | −9.0 | −10.0 | 11.7 |
| yy | 33.6 | 116.9 | 45.2 | −1.6 | −0.4 | 2.1 |
| zz | 44.7 | 45.2 | 122.5 | −1.3 | −3.9 | 8.8 |
| yz | −9.0 | −1.6 | −1.3 | 30.4 | 2.2 | 0.7 |
| xz | −10.0 | −0.4 | −3.9 | 2.2 | 29.3 | −9.3 |
| xy | 11.7 | 2.1 | 8.8 | 0.7 | −9.3 | 23.1 |

Its least eigenvalue is 15.6 GPa, so it resists every strain. Its inverse is the compliance S, and one over the sum of S's upper left nine entries is the static bulk modulus under even pressure, 55.1 GPa.

#### Grüneisen parameters

The force constants were calculated again in each of the twelve strained cells. A mode with eigenvector e and angular frequency ω then has γᵢ = −⟨e|∂D/∂εᵢ|e⟩/(2ω²) = −∂ln ω/∂εᵢ, where D is the dynamical matrix, and its volume parameter is the mean of γ along x, y and z. The optical modes at Γ are these. Modes within 0.005 THz share their mean. No separate long-range electric term is added to the phonons, so the splitting of longitudinal from transverse optical modes is missing at Γ and rough near it.

| Mode | THz | Mostly | γ xx | γ yy | γ zz | γ volume |
| --- | --- | --- | --- | --- | --- | --- |
| 4 | 1.04 | Se 29% | 2.73 | 2.58 | 3.28 | 2.87 |
| 5 | 1.07 | Eu 28% | 1.59 | 1.79 | 1.66 | 1.68 |
| 6 | 1.09 | Se 29% | 2.61 | 3.41 | 6.47 | 4.16 |
| 7 | 1.17 | Se 28% | 2.84 | 1.72 | 1.48 | 2.01 |
| 8 | 1.41 | Eu 40% | 4.36 | 4.88 | 2.66 | 3.97 |
| 9 | 1.51 | Cd 28% | 1.96 | 1.56 | 8.99 | 4.17 |
| 10 | 1.61 | O 27% | 2.70 | 3.78 | 2.47 | 2.98 |
| 11 | 1.73 | Cd 29% | 3.46 | 2.01 | 2.58 | 2.68 |
| 12 | 2.04 | Eu 40% | 2.42 | 1.45 | 2.53 | 2.13 |
| 13 | 2.07 | Cd 26% | 2.91 | 1.11 | 1.96 | 1.99 |
| 14 | 2.08 | Eu 46% | 2.70 | 1.87 | 2.10 | 2.23 |
| 15 | 2.16 | Cd 26% | 2.39 | 1.60 | 1.00 | 1.66 |
| 16 | 2.22 | Eu 38% | 2.60 | 1.60 | 2.20 | 2.14 |
| 17 | 2.23 | Se 26% | 2.22 | 1.38 | 2.71 | 2.11 |
| 18 | 2.25 | Cd 30% | 1.52 | 1.05 | 1.66 | 1.41 |
| 19 | 2.32 | Eu 31% | 2.45 | 1.30 | 1.94 | 1.90 |
| 20 | 2.35 | Cd 30% | 2.23 | 1.35 | 2.03 | 1.87 |
| 21 | 2.38 | Eu 24% | 2.43 | 1.52 | 1.81 | 1.92 |
| 22 | 2.43 | Eu 40% | 2.59 | 1.34 | 1.93 | 1.95 |
| 23 | 2.47 | Cd 24% | 1.61 | 1.21 | 2.77 | 1.87 |
| 24 | 2.50 | Eu 33% | 1.51 | 1.22 | 1.90 | 1.55 |
| 25 | 2.60 | Eu 34% | 2.10 | 1.99 | 2.80 | 2.29 |
| 26 | 2.68 | Eu 34% | 2.04 | 0.91 | 0.98 | 1.31 |
| 27 | 2.69 | Sr 25% | 2.11 | 1.88 | 2.33 | 2.11 |
| 28 | 2.70 | Cd 34% | 1.48 | 1.13 | 1.97 | 1.53 |
| 29 | 2.78 | Se 26% | 1.76 | 0.83 | 0.73 | 1.10 |
| 30 | 2.80 | Se 25% | 1.86 | 1.16 | 1.50 | 1.51 |
| 31 | 2.85 | Cd 29% | 3.01 | 1.57 | 1.61 | 2.06 |
| 32 | 2.90 | Eu 28% | 1.58 | 1.14 | 1.78 | 1.50 |
| 33 | 2.93 | O 25% | 1.60 | 1.07 | 1.33 | 1.33 |
| 34 | 3.00 | O 25% | 1.73 | 1.41 | 1.55 | 1.57 |
| 35 | 3.05 | O 26% | 1.68 | 1.07 | 1.45 | 1.40 |
| 36 | 3.08 | Se 30% | 1.54 | 1.34 | 1.42 | 1.43 |
| 37 | 3.15 | Se 27% | 1.51 | 1.43 | 1.64 | 1.53 |
| 38 | 3.22 | Se 35% | 2.28 | 1.23 | 0.97 | 1.50 |
| 39 | 3.29 | Cd 28% | 1.02 | 1.60 | 2.06 | 1.56 |
| 40 | 3.33 | O 30% | 1.80 | 1.28 | 2.57 | 1.88 |
| 41 | 3.38 | Sr 34% | 1.38 | 0.99 | 1.62 | 1.33 |
| 42 | 3.41 | Se 34% | 1.58 | 1.20 | 2.17 | 1.65 |
| 43 | 3.54 | Se 41% | 2.01 | 1.51 | 2.12 | 1.88 |
| 44 | 3.60 | Se 32% | 1.53 | 1.53 | 2.68 | 1.92 |
| 45 | 3.66 | Se 47% | 2.27 | 1.33 | 2.10 | 1.90 |
| 46 | 3.69 | Se 44% | 1.44 | 2.49 | 1.32 | 1.75 |
| 47 | 3.72 | Se 28% | 2.08 | 1.15 | 2.33 | 1.85 |
| 48 | 3.81 | Se 39% | 2.78 | 1.44 | 1.89 | 2.04 |
| 49 | 3.85 | Se 38% | 2.32 | 2.03 | 1.77 | 2.04 |
| 50 | 3.94 | Se 42% | 2.15 | 1.32 | 1.94 | 1.80 |
| 51 | 3.97 | Se 44% | 1.96 | 1.79 | 1.72 | 1.82 |
| 52 | 4.00 | Se 35% | 1.60 | 1.50 | 2.07 | 1.72 |
| 53 | 4.04 | Se 40% | 2.83 | 1.89 | 1.32 | 2.01 |
| 54 | 4.09 | Sr 32% | 3.24 | 1.56 | 1.57 | 2.12 |
| 55 | 4.14 | Se 34% | 2.42 | 1.52 | 1.88 | 1.94 |
| 56 | 4.22 | O 38% | 1.49 | 1.22 | 1.22 | 1.31 |
| 57 | 4.26 | Se 47% | 2.73 | 1.36 | 1.76 | 1.95 |
| 58 | 4.28 | O 40% | 1.81 | 1.14 | 1.83 | 1.59 |
| 59 | 4.33 | Se 50% | 1.85 | 1.46 | 2.08 | 1.80 |
| 60 | 4.39 | Se 39% | 1.98 | 1.98 | 1.67 | 1.87 |
| 61 | 4.50 | Se 46% | 2.93 | 1.32 | 1.34 | 1.86 |
| 62 | 4.52 | O 41% | 2.15 | 2.11 | 1.57 | 1.94 |
| 63 | 4.54 | Se 39% | 2.49 | 1.82 | 1.87 | 2.06 |
| 64 | 4.59 | Se 40% | 1.98 | 1.72 | 1.89 | 1.86 |
| 65 | 4.64 | O 41% | 2.56 | 1.79 | 1.88 | 2.08 |
| 66 | 4.75 | Se 37% | 2.03 | 1.47 | 1.18 | 1.56 |
| 67 | 4.77 | Se 40% | 1.67 | 2.30 | 1.48 | 1.82 |
| 68 | 4.81 | Se 35% | 1.86 | 1.99 | 2.06 | 1.97 |
| 69 | 4.90 | O 50% | 1.50 | 2.03 | 1.74 | 1.76 |
| 70 | 4.93 | O 42% | 1.33 | 1.96 | 1.97 | 1.75 |
| 71 | 4.97 | O 54% | 1.48 | 1.79 | 2.42 | 1.90 |
| 72 | 5.07 | O 58% | 1.70 | 1.91 | 1.86 | 1.82 |
| 73 | 5.14 | O 62% | 1.48 | 1.36 | 2.15 | 1.66 |
| 74 | 5.18 | O 38% | 1.15 | 2.24 | 0.95 | 1.45 |
| 75 | 5.30 | O 39% | 1.61 | 1.42 | 2.19 | 1.74 |
| 76 | 5.32 | O 59% | 1.38 | 2.56 | 2.40 | 2.11 |
| 77 | 5.34 | O 61% | 1.29 | 1.86 | 2.37 | 1.84 |
| 78 | 5.38 | O 80% | 2.42 | 2.00 | 2.24 | 2.22 |
| 79 | 5.43 | O 52% | 1.82 | 1.81 | 1.26 | 1.63 |
| 80 | 5.47 | O 63% | 1.96 | 1.72 | 1.51 | 1.73 |
| 81 | 5.56 | O 67% | 1.74 | 1.57 | 1.95 | 1.75 |
| 82 | 5.65 | O 63% | 1.55 | 1.38 | 1.52 | 1.49 |
| 83 | 5.73 | O 70% | 2.13 | 1.65 | 1.56 | 1.78 |
| 84 | 5.79 | O 69% | 1.41 | 1.50 | 1.48 | 1.47 |
| 85 | 5.85 | O 69% | 2.32 | 1.34 | 1.57 | 1.75 |
| 86 | 5.92 | O 73% | 1.97 | 1.29 | 1.24 | 1.50 |
| 87 | 5.97 | O 73% | 2.13 | 1.46 | 1.72 | 1.77 |
| 88 | 6.07 | O 82% | 2.12 | 1.48 | 1.98 | 1.86 |
| 89 | 6.15 | O 80% | 2.26 | 1.53 | 1.43 | 1.74 |
| 90 | 6.26 | O 79% | 2.25 | 1.72 | 1.15 | 1.71 |
| 91 | 6.33 | O 83% | 1.91 | 1.45 | 1.49 | 1.62 |
| 92 | 6.39 | O 79% | 1.89 | 1.61 | 1.99 | 1.83 |
| 93 | 6.44 | O 83% | 2.12 | 1.60 | 1.65 | 1.79 |
| 94 | 6.51 | O 79% | 2.25 | 1.37 | 1.40 | 1.67 |
| 95 | 6.61 | O 87% | 2.22 | 1.48 | 1.59 | 1.76 |
| 96 | 6.66 | O 80% | 1.81 | 1.74 | 1.38 | 1.65 |
| 97 | 6.70 | O 86% | 1.84 | 1.32 | 1.20 | 1.45 |
| 98 | 6.74 | O 79% | 1.44 | 1.66 | 1.53 | 1.55 |
| 99 | 6.83 | O 72% | 1.15 | 0.82 | 1.60 | 1.19 |
| 100 | 6.91 | O 88% | 1.59 | 1.43 | 2.13 | 1.71 |
| 101 | 7.08 | O 87% | 1.79 | 1.32 | 1.33 | 1.48 |
| 102 | 7.11 | O 82% | 1.77 | 0.99 | 1.45 | 1.40 |
| 103 | 7.31 | O 86% | 1.75 | 1.09 | 1.91 | 1.58 |
| 104 | 7.39 | O 82% | 1.53 | 1.39 | 1.72 | 1.54 |
| 105 | 7.82 | O 84% | 1.64 | 0.76 | 1.67 | 1.36 |
| 106 | 7.90 | O 89% | 0.48 | 2.57 | 1.66 | 1.57 |
| 107 | 8.46 | O 87% | 0.51 | 1.43 | 1.40 | 1.11 |
| 108 | 9.77 | O 89% | 0.97 | 0.75 | 1.19 | 0.97 |
| 109 | 10.10 | O 92% | 0.76 | 0.72 | 0.58 | 0.69 |
| 110 | 10.78 | O 92% | 0.48 | 0.15 | 0.38 | 0.34 |
| 111 | 11.04 | O 90% | 0.49 | 0.23 | 0.60 | 0.44 |
| 112 | 11.18 | O 89% | 0.42 | 0.61 | 0.62 | 0.55 |
| 113 | 11.30 | O 91% | 0.44 | 0.67 | 0.78 | 0.63 |
| 114 | 11.32 | O 91% | 0.37 | 0.67 | 0.97 | 0.67 |
| 115 | 11.44 | O 89% | 0.47 | 0.65 | 0.74 | 0.62 |
| 116 | 11.48 | O 90% | 0.50 | 0.67 | 0.58 | 0.58 |
| 117 | 11.53 | O 91% | 0.49 | 0.74 | 0.78 | 0.67 |
| 118 | 11.63 | O 91% | 0.44 | 0.74 | 0.65 | 0.61 |
| 119 | 11.74 | O 91% | 0.42 | 0.75 | 0.67 | 0.61 |
| 120 | 11.84 | O 91% | 0.43 | 0.71 | 0.72 | 0.62 |
| 121 | 12.03 | O 91% | 0.41 | 0.85 | 0.64 | 0.64 |
| 122 | 12.10 | O 91% | 0.42 | 0.72 | 0.73 | 0.62 |
| 123 | 12.18 | O 91% | 0.14 | 0.33 | 0.20 | 0.22 |
| 124 | 12.30 | O 90% | 0.47 | 0.68 | 0.58 | 0.58 |
| 125 | 12.35 | O 92% | 0.26 | 0.78 | 0.62 | 0.56 |
| 126 | 12.41 | O 92% | 0.42 | 0.63 | 0.76 | 0.60 |
| 127 | 12.51 | O 92% | 0.43 | 0.68 | 0.71 | 0.61 |
| 128 | 12.61 | O 92% | 0.38 | 0.62 | 0.61 | 0.54 |
| 129 | 12.72 | O 88% | 0.24 | 0.51 | 0.43 | 0.39 |
| 130 | 13.01 | O 89% | 0.43 | 0.67 | 0.55 | 0.55 |
| 131 | 13.40 | O 89% | 0.41 | 0.42 | 0.61 | 0.48 |
| 132 | 13.52 | O 81% | 0.48 | 0.41 | 0.56 | 0.49 |
| 133 | 13.68 | O 84% | 0.47 | 0.38 | 0.58 | 0.48 |
| 134 | 13.73 | O 78% | 0.34 | 0.40 | 0.47 | 0.40 |
| 135 | 13.87 | O 80% | 0.41 | 0.40 | 0.55 | 0.45 |
| 136 | 13.90 | O 80% | 0.45 | 0.52 | 0.51 | 0.49 |
| 137 | 14.07 | O 81% | 0.40 | 0.38 | 0.53 | 0.44 |
| 138 | 14.17 | O 81% | 0.37 | 0.52 | 0.40 | 0.43 |
| 139 | 14.24 | O 82% | 0.39 | 0.45 | 0.54 | 0.46 |
| 140 | 14.32 | O 83% | 0.27 | 0.37 | 0.39 | 0.34 |
| 141 | 14.62 | O 85% | 0.52 | 0.39 | 0.43 | 0.45 |
| 142 | 14.71 | O 86% | 0.51 | 0.43 | 0.48 | 0.47 |
| 143 | 15.05 | O 87% | −0.27 | 0.80 | 0.26 | 0.26 |
| 144 | 15.55 | O 87% | 0.38 | 0.36 | 0.92 | 0.55 |
| 145 | 20.97 | O 82% | 0.04 | 0.45 | 0.26 | 0.25 |
| 146 | 21.30 | O 83% | 0.32 | 0.78 | 0.40 | 0.50 |
| 147 | 21.77 | O 81% | 0.30 | 0.44 | 0.19 | 0.31 |
| 148 | 21.84 | O 82% | 0.34 | 0.46 | 0.51 | 0.44 |
| 149 | 22.04 | O 81% | 0.39 | 0.43 | 0.50 | 0.44 |
| 150 | 22.17 | O 82% | 0.18 | 0.43 | 0.23 | 0.28 |
| 151 | 22.19 | O 82% | 0.24 | 0.29 | 0.12 | 0.21 |
| 152 | 22.35 | O 81% | 0.31 | 0.41 | 0.38 | 0.37 |
| 153 | 22.53 | O 82% | 0.26 | 0.43 | 0.20 | 0.30 |
| 154 | 22.65 | O 83% | 0.33 | 0.36 | 0.47 | 0.38 |
| 155 | 22.72 | O 82% | 0.33 | 0.52 | 0.24 | 0.36 |
| 156 | 22.79 | O 82% | 0.27 | 0.54 | 0.26 | 0.36 |
| 157 | 22.91 | O 83% | 0.15 | 0.46 | 0.27 | 0.30 |
| 158 | 22.96 | O 82% | 0.12 | 0.31 | 0.28 | 0.23 |
| 159 | 22.99 | O 82% | 0.27 | 0.35 | 0.43 | 0.35 |
| 160 | 23.01 | O 82% | 0.23 | 0.49 | 0.35 | 0.36 |
| 161 | 23.19 | O 82% | 0.23 | 0.43 | 0.32 | 0.33 |
| 162 | 23.22 | O 82% | 0.24 | 0.34 | 0.33 | 0.30 |
| 163 | 23.41 | O 84% | 0.24 | 0.34 | 0.39 | 0.32 |
| 164 | 23.44 | O 82% | 0.31 | 0.52 | 0.33 | 0.39 |
| 165 | 23.62 | O 84% | 0.31 | 0.32 | 0.38 | 0.34 |
| 166 | 23.88 | O 84% | 0.28 | 0.43 | 0.35 | 0.35 |
| 167 | 24.03 | O 87% | 0.22 | 0.30 | 0.30 | 0.27 |
| 168 | 24.17 | O 85% | 0.24 | 0.40 | 0.38 | 0.34 |
| 169 | 24.26 | O 89% | 0.15 | 0.40 | 0.36 | 0.31 |
| 170 | 24.48 | O 89% | 0.22 | 0.42 | 0.35 | 0.33 |
| 171 | 24.55 | O 87% | 0.17 | 0.34 | 0.30 | 0.27 |
| 172 | 24.65 | O 87% | 0.19 | 0.30 | 0.33 | 0.28 |
| 173 | 24.71 | O 90% | 0.27 | 0.31 | 0.39 | 0.32 |
| 174 | 24.72 | O 89% | 0.21 | 0.29 | 0.38 | 0.30 |
| 175 | 24.80 | O 89% | 0.19 | 0.32 | 0.33 | 0.28 |
| 176 | 24.84 | O 89% | 0.14 | 0.39 | 0.43 | 0.32 |
| 177 | 24.89 | O 87% | 0.21 | 0.33 | 0.35 | 0.29 |
| 178 | 25.02 | O 88% | 0.23 | 0.28 | 0.46 | 0.32 |
| 179 | 25.26 | O 88% | 0.10 | 0.28 | 0.40 | 0.26 |
| 180 | 26.22 | O 86% | 0.24 | 0.07 | 0.28 | 0.19 |

Over the whole mesh, with the branches numbered by frequency at each wave vector:

| Branch | Range (THz) | Mean γ | Its standard deviation | Heat capacity at 300 K (k) | Mostly |
| --- | --- | --- | --- | --- | --- |
| 1 | 0.21 to 1.18 | 6.06 | 3.17 | 0.998 | Se 28% |
| 2 | 0.26 to 1.33 | 4.49 | 1.69 | 0.998 | O 26% |
| 3 | 0.37 to 1.45 | 3.87 | 1.19 | 0.997 | O 25% |
| 4 | 0.68 to 1.55 | 3.25 | 0.89 | 0.996 | Se 24% |
| 5 | 0.92 to 1.62 | 3.15 | 0.88 | 0.996 | Eu 24% |
| 6 | 1.10 to 1.70 | 2.76 | 0.83 | 0.995 | Eu 25% |
| 7 | 1.15 to 1.80 | 2.48 | 0.76 | 0.995 | Eu 25% |
| 8 | 1.30 to 1.86 | 2.34 | 0.55 | 0.994 | Eu 25% |
| 9 | 1.45 to 1.90 | 2.25 | 0.57 | 0.994 | Eu 25% |
| 10 | 1.57 to 1.95 | 2.34 | 0.56 | 0.993 | Eu 29% |
| 11 | 1.63 to 2.01 | 2.19 | 0.45 | 0.993 | Eu 28% |
| 12 | 1.77 to 2.03 | 2.14 | 0.38 | 0.992 | Eu 28% |
| 13 | 1.86 to 2.10 | 2.10 | 0.37 | 0.992 | Eu 29% |
| 14 | 1.94 to 2.15 | 2.01 | 0.31 | 0.991 | Eu 33% |
| 15 | 1.98 to 2.20 | 1.92 | 0.27 | 0.991 | Eu 29% |
| 16 | 2.02 to 2.27 | 1.91 | 0.26 | 0.990 | Eu 33% |
| 17 | 2.05 to 2.31 | 1.85 | 0.24 | 0.990 | Eu 34% |
| 18 | 2.09 to 2.35 | 1.87 | 0.23 | 0.989 | Eu 37% |
| 19 | 2.17 to 2.41 | 1.83 | 0.24 | 0.989 | Eu 36% |
| 20 | 2.22 to 2.45 | 1.73 | 0.20 | 0.988 | Eu 33% |
| 21 | 2.29 to 2.48 | 1.79 | 0.20 | 0.988 | Eu 31% |
| 22 | 2.34 to 2.55 | 1.78 | 0.20 | 0.987 | Eu 28% |
| 23 | 2.37 to 2.61 | 1.70 | 0.23 | 0.987 | Eu 26% |
| 24 | 2.42 to 2.67 | 1.63 | 0.18 | 0.986 | Eu 25% |
| 25 | 2.49 to 2.71 | 1.69 | 0.19 | 0.986 | Eu 24% |
| 26 | 2.52 to 2.79 | 1.65 | 0.17 | 0.985 | Se 24% |
| 27 | 2.57 to 2.81 | 1.71 | 0.19 | 0.984 | Se 25% |
| 28 | 2.64 to 2.86 | 1.70 | 0.22 | 0.984 | Se 26% |
| 29 | 2.69 to 2.92 | 1.70 | 0.22 | 0.983 | Se 27% |
| 30 | 2.74 to 2.95 | 1.67 | 0.19 | 0.983 | Se 27% |
| 31 | 2.82 to 3.01 | 1.65 | 0.17 | 0.982 | Se 28% |
| 32 | 2.88 to 3.04 | 1.69 | 0.16 | 0.982 | Se 29% |
| 33 | 2.93 to 3.09 | 1.66 | 0.17 | 0.981 | Se 29% |
| 34 | 2.97 to 3.13 | 1.65 | 0.16 | 0.980 | Se 29% |
| 35 | 3.02 to 3.17 | 1.68 | 0.15 | 0.980 | Se 29% |
| 36 | 3.06 to 3.22 | 1.67 | 0.15 | 0.979 | Se 30% |
| 37 | 3.10 to 3.27 | 1.66 | 0.14 | 0.979 | Se 32% |
| 38 | 3.15 to 3.31 | 1.68 | 0.15 | 0.978 | Se 31% |
| 39 | 3.23 to 3.36 | 1.67 | 0.15 | 0.977 | Se 32% |
| 40 | 3.30 to 3.43 | 1.70 | 0.15 | 0.976 | Se 33% |
| 41 | 3.34 to 3.47 | 1.59 | 0.16 | 0.976 | Se 34% |
| 42 | 3.38 to 3.52 | 1.65 | 0.15 | 0.975 | Se 34% |
| 43 | 3.44 to 3.58 | 1.62 | 0.14 | 0.974 | Se 34% |
| 44 | 3.48 to 3.63 | 1.69 | 0.13 | 0.974 | Se 34% |
| 45 | 3.55 to 3.71 | 1.73 | 0.14 | 0.973 | Se 35% |
| 46 | 3.60 to 3.75 | 1.75 | 0.12 | 0.972 | Se 35% |
| 47 | 3.64 to 3.81 | 1.79 | 0.14 | 0.971 | Se 35% |
| 48 | 3.68 to 3.86 | 1.74 | 0.11 | 0.970 | Se 35% |
| 49 | 3.74 to 3.91 | 1.78 | 0.14 | 0.969 | Se 35% |
| 50 | 3.81 to 3.96 | 1.81 | 0.14 | 0.968 | Se 35% |
| 51 | 3.88 to 4.02 | 1.80 | 0.13 | 0.967 | Se 36% |
| 52 | 3.92 to 4.05 | 1.81 | 0.12 | 0.967 | Se 37% |
| 53 | 3.99 to 4.10 | 1.79 | 0.13 | 0.966 | Se 39% |
| 54 | 4.04 to 4.16 | 1.85 | 0.12 | 0.965 | Se 39% |
| 55 | 4.11 to 4.20 | 1.76 | 0.15 | 0.964 | Se 39% |
| 56 | 4.14 to 4.25 | 1.83 | 0.13 | 0.963 | Se 39% |
| 57 | 4.19 to 4.29 | 1.85 | 0.14 | 0.962 | Se 40% |
| 58 | 4.23 to 4.34 | 1.79 | 0.13 | 0.962 | Se 39% |
| 59 | 4.27 to 4.40 | 1.80 | 0.12 | 0.961 | Se 38% |
| 60 | 4.33 to 4.48 | 1.84 | 0.13 | 0.960 | Se 37% |
| 61 | 4.36 to 4.53 | 1.82 | 0.11 | 0.959 | Se 38% |
| 62 | 4.41 to 4.59 | 1.88 | 0.12 | 0.958 | Se 37% |
| 63 | 4.46 to 4.62 | 1.88 | 0.14 | 0.957 | O 37% |
| 64 | 4.50 to 4.67 | 1.87 | 0.12 | 0.956 | Se 37% |
| 65 | 4.55 to 4.71 | 1.86 | 0.12 | 0.955 | O 37% |
| 66 | 4.63 to 4.78 | 1.83 | 0.11 | 0.954 | O 37% |
| 67 | 4.69 to 4.83 | 1.79 | 0.11 | 0.953 | O 40% |
| 68 | 4.77 to 4.88 | 1.76 | 0.12 | 0.952 | O 41% |
| 69 | 4.82 to 4.93 | 1.78 | 0.12 | 0.951 | O 43% |
| 70 | 4.88 to 5.00 | 1.78 | 0.11 | 0.950 | O 45% |
| 71 | 4.94 to 5.06 | 1.79 | 0.11 | 0.948 | O 45% |
| 72 | 4.99 to 5.12 | 1.76 | 0.13 | 0.947 | O 47% |
| 73 | 5.05 to 5.20 | 1.72 | 0.12 | 0.946 | O 47% |
| 74 | 5.09 to 5.25 | 1.75 | 0.13 | 0.945 | O 52% |
| 75 | 5.21 to 5.29 | 1.83 | 0.15 | 0.943 | O 55% |
| 76 | 5.25 to 5.38 | 1.79 | 0.13 | 0.942 | O 56% |
| 77 | 5.33 to 5.43 | 1.80 | 0.14 | 0.941 | O 56% |
| 78 | 5.39 to 5.49 | 1.76 | 0.16 | 0.939 | O 56% |
| 79 | 5.43 to 5.57 | 1.81 | 0.13 | 0.938 | O 61% |
| 80 | 5.48 to 5.63 | 1.82 | 0.10 | 0.937 | O 63% |
| 81 | 5.55 to 5.67 | 1.80 | 0.12 | 0.936 | O 64% |
| 82 | 5.61 to 5.74 | 1.82 | 0.13 | 0.934 | O 70% |
| 83 | 5.69 to 5.83 | 1.83 | 0.16 | 0.932 | O 70% |
| 84 | 5.77 to 5.88 | 1.76 | 0.12 | 0.931 | O 67% |
| 85 | 5.81 to 5.96 | 1.70 | 0.14 | 0.929 | O 69% |
| 86 | 5.88 to 6.06 | 1.69 | 0.13 | 0.928 | O 71% |
| 87 | 5.96 to 6.14 | 1.71 | 0.10 | 0.925 | O 70% |
| 88 | 6.03 to 6.19 | 1.76 | 0.11 | 0.924 | O 73% |
| 89 | 6.11 to 6.27 | 1.76 | 0.10 | 0.922 | O 74% |
| 90 | 6.18 to 6.34 | 1.68 | 0.10 | 0.921 | O 71% |
| 91 | 6.26 to 6.43 | 1.69 | 0.10 | 0.919 | O 77% |
| 92 | 6.34 to 6.47 | 1.68 | 0.09 | 0.917 | O 80% |
| 93 | 6.41 to 6.55 | 1.61 | 0.07 | 0.915 | O 79% |
| 94 | 6.49 to 6.60 | 1.60 | 0.13 | 0.913 | O 80% |
| 95 | 6.56 to 6.69 | 1.55 | 0.15 | 0.912 | O 80% |
| 96 | 6.61 to 6.78 | 1.53 | 0.12 | 0.910 | O 80% |
| 97 | 6.68 to 6.84 | 1.53 | 0.11 | 0.908 | O 82% |
| 98 | 6.73 to 6.92 | 1.47 | 0.09 | 0.906 | O 83% |
| 99 | 6.79 to 6.99 | 1.43 | 0.10 | 0.904 | O 83% |
| 100 | 6.89 to 7.09 | 1.42 | 0.10 | 0.902 | O 86% |
| 101 | 6.98 to 7.18 | 1.50 | 0.07 | 0.899 | O 88% |
| 102 | 7.10 to 7.31 | 1.41 | 0.06 | 0.896 | O 87% |
| 103 | 7.18 to 7.41 | 1.49 | 0.10 | 0.893 | O 88% |
| 104 | 7.39 to 7.78 | 1.46 | 0.08 | 0.886 | O 85% |
| 105 | 7.67 to 7.90 | 1.32 | 0.06 | 0.880 | O 84% |
| 106 | 7.92 to 8.33 | 1.33 | 0.10 | 0.870 | O 89% |
| 107 | 8.35 to 8.52 | 1.12 | 0.05 | 0.861 | O 88% |
| 108 | 9.75 to 9.78 | 1.02 | 0.02 | 0.819 | O 90% |
| 109 | 10.08 to 10.19 | 0.64 | 0.03 | 0.807 | O 91% |
| 110 | 10.62 to 10.78 | 0.29 | 0.02 | 0.788 | O 91% |
| 111 | 11.01 to 11.15 | 0.50 | 0.03 | 0.775 | O 91% |
| 112 | 11.12 to 11.23 | 0.60 | 0.02 | 0.771 | O 91% |
| 113 | 11.18 to 11.31 | 0.60 | 0.03 | 0.769 | O 90% |
| 114 | 11.23 to 11.35 | 0.60 | 0.02 | 0.767 | O 90% |
| 115 | 11.29 to 11.44 | 0.61 | 0.02 | 0.765 | O 90% |
| 116 | 11.35 to 11.49 | 0.61 | 0.02 | 0.763 | O 89% |
| 117 | 11.42 to 11.54 | 0.63 | 0.02 | 0.761 | O 90% |
| 118 | 11.46 to 11.64 | 0.62 | 0.01 | 0.758 | O 91% |
| 119 | 11.53 to 11.74 | 0.63 | 0.01 | 0.756 | O 91% |
| 120 | 11.62 to 11.84 | 0.62 | 0.01 | 0.751 | O 91% |
| 121 | 11.92 to 12.09 | 0.60 | 0.03 | 0.742 | O 91% |
| 122 | 12.03 to 12.15 | 0.58 | 0.04 | 0.739 | O 91% |
| 123 | 12.11 to 12.23 | 0.45 | 0.11 | 0.736 | O 90% |
| 124 | 12.15 to 12.33 | 0.51 | 0.06 | 0.734 | O 91% |
| 125 | 12.23 to 12.40 | 0.54 | 0.04 | 0.731 | O 91% |
| 126 | 12.28 to 12.43 | 0.50 | 0.06 | 0.730 | O 91% |
| 127 | 12.43 to 12.58 | 0.59 | 0.02 | 0.725 | O 92% |
| 128 | 12.56 to 12.79 | 0.52 | 0.03 | 0.717 | O 91% |
| 129 | 12.72 to 12.91 | 0.46 | 0.04 | 0.712 | O 89% |
| 130 | 12.93 to 13.08 | 0.55 | 0.02 | 0.705 | O 89% |
| 131 | 13.25 to 13.40 | 0.41 | 0.03 | 0.693 | O 88% |
| 132 | 13.51 to 13.65 | 0.61 | 0.04 | 0.684 | O 90% |
| 133 | 13.61 to 13.89 | 0.42 | 0.01 | 0.677 | O 79% |
| 134 | 13.74 to 13.99 | 0.42 | 0.02 | 0.674 | O 79% |
| 135 | 13.86 to 14.06 | 0.45 | 0.02 | 0.671 | O 80% |
| 136 | 13.90 to 14.15 | 0.45 | 0.02 | 0.668 | O 80% |
| 137 | 14.00 to 14.28 | 0.44 | 0.02 | 0.664 | O 81% |
| 138 | 14.15 to 14.40 | 0.46 | 0.02 | 0.660 | O 83% |
| 139 | 14.24 to 14.47 | 0.45 | 0.02 | 0.655 | O 83% |
| 140 | 14.33 to 14.66 | 0.43 | 0.03 | 0.650 | O 84% |
| 141 | 14.61 to 14.83 | 0.42 | 0.02 | 0.643 | O 84% |
| 142 | 14.72 to 15.01 | 0.48 | 0.03 | 0.638 | O 86% |
| 143 | 14.98 to 15.40 | 0.36 | 0.05 | 0.626 | O 87% |
| 144 | 15.55 to 15.74 | 0.51 | 0.02 | 0.608 | O 87% |
| 145 | 20.98 to 21.18 | 0.30 | 0.07 | 0.418 | O 82% |
| 146 | 21.16 to 21.52 | 0.40 | 0.10 | 0.411 | O 82% |
| 147 | 21.40 to 21.83 | 0.38 | 0.05 | 0.403 | O 82% |
| 148 | 21.68 to 21.95 | 0.45 | 0.05 | 0.396 | O 82% |
| 149 | 21.75 to 22.07 | 0.35 | 0.04 | 0.392 | O 82% |
| 150 | 22.09 to 22.26 | 0.25 | 0.05 | 0.384 | O 82% |
| 151 | 22.20 to 22.39 | 0.29 | 0.04 | 0.381 | O 82% |
| 152 | 22.33 to 22.47 | 0.31 | 0.03 | 0.377 | O 82% |
| 153 | 22.46 to 22.65 | 0.30 | 0.02 | 0.374 | O 82% |
| 154 | 22.52 to 22.70 | 0.32 | 0.04 | 0.371 | O 82% |
| 155 | 22.61 to 22.78 | 0.35 | 0.02 | 0.369 | O 82% |
| 156 | 22.72 to 22.85 | 0.34 | 0.03 | 0.366 | O 82% |
| 157 | 22.80 to 22.92 | 0.32 | 0.03 | 0.364 | O 82% |
| 158 | 22.87 to 23.04 | 0.33 | 0.05 | 0.361 | O 82% |
| 159 | 22.94 to 23.09 | 0.34 | 0.02 | 0.359 | O 82% |
| 160 | 23.02 to 23.21 | 0.34 | 0.03 | 0.357 | O 82% |
| 161 | 23.14 to 23.36 | 0.35 | 0.04 | 0.353 | O 82% |
| 162 | 23.21 to 23.72 | 0.35 | 0.03 | 0.348 | O 83% |
| 163 | 23.32 to 23.78 | 0.35 | 0.03 | 0.345 | O 83% |
| 164 | 23.38 to 23.87 | 0.33 | 0.04 | 0.342 | O 84% |
| 165 | 23.48 to 23.96 | 0.31 | 0.04 | 0.339 | O 84% |
| 166 | 23.61 to 24.06 | 0.31 | 0.04 | 0.335 | O 84% |
| 167 | 23.78 to 24.24 | 0.30 | 0.04 | 0.332 | O 85% |
| 168 | 23.96 to 24.29 | 0.29 | 0.04 | 0.328 | O 86% |
| 169 | 24.18 to 24.40 | 0.29 | 0.03 | 0.322 | O 87% |
| 170 | 24.34 to 24.60 | 0.30 | 0.02 | 0.318 | O 87% |
| 171 | 24.48 to 24.68 | 0.30 | 0.02 | 0.315 | O 88% |
| 172 | 24.58 to 24.70 | 0.29 | 0.01 | 0.313 | O 88% |
| 173 | 24.65 to 24.76 | 0.32 | 0.01 | 0.312 | O 89% |
| 174 | 24.70 to 24.82 | 0.30 | 0.03 | 0.310 | O 88% |
| 175 | 24.76 to 24.87 | 0.30 | 0.02 | 0.309 | O 88% |
| 176 | 24.82 to 24.97 | 0.33 | 0.02 | 0.307 | O 88% |
| 177 | 24.87 to 25.05 | 0.33 | 0.04 | 0.306 | O 88% |
| 178 | 25.01 to 25.13 | 0.32 | 0.02 | 0.303 | O 88% |
| 179 | 25.22 to 25.34 | 0.28 | 0.01 | 0.297 | O 88% |
| 180 | 26.02 to 26.23 | 0.20 | 0.00 | 0.277 | O 86% |

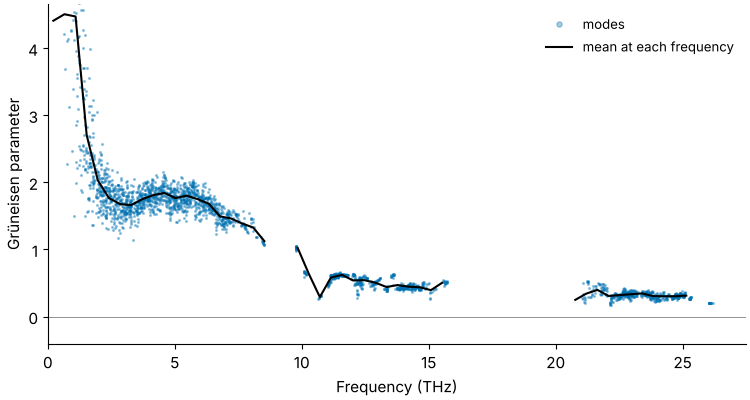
The volume Grüneisen parameters of 2,500 modes of ordering F3-27 picked at random from the mesh, of which 17 lie outside the plot. A positive one softens as the crystal swells. Modes with a negative one hold 0.0% of the heat capacity at 300 K.

#### Expansion to first order

Warming at a fixed cell builds up a thermal pressure, positive in compression, whose slope with temperature is Σ c·γᵢ/V over the modes, where c is a mode's heat capacity. Letting the cell yield turns that into α = S·Σ c·γ/V. At 300 K, Cv = 2.3573 k per atom and V = 14.716 Å³ per atom, so Cv/V = 2.2116 MPa/K.

| Direction | γ, weighted by heat capacity | Thermal pressure's slope (MPa/K) | α (10⁻⁶/K) |
| --- | --- | --- | --- |
| xx | 1.605 | 3.549 | 38.08 |
| yy | 1.339 | 2.962 | 10.54 |
| zz | 1.529 | 3.382 | 10.84 |
| yz | 0.012 | 0.026 | 12.41 |
| xz | 0.004 | 0.008 | 11.53 |
| xy | 0.131 | 0.291 | −7.51 |

The first three add up to a volume coefficient of 59.5×10⁻⁶/K, and the shears are engineering strains. The tensor's principal values are 3.2, 16.8, 39.5×10⁻⁶/K. Zero-point motion alone swells the static cell by 0.81% in volume. The heat capacity at constant pressure adds T·V·α·C·α, which is 0.0644 k per atom at 300 K.

| T (K) | γ = αBV/Cv | α along a (10⁻⁶/K) | along b | along c | α volume | Volume over the static one (%) | Cp (J/(K mol of atoms)) |
| --- | --- | --- | --- | --- | --- | --- | --- |
| 30 | 2.683 | 10.25 | 2.15 | 1.42 | 13.33 | 0.825 | 2.431 |
| 40 | 2.394 | 14.56 | 3.38 | 2.29 | 19.58 | 0.842 | 4.004 |
| 50 | 2.238 | 18.32 | 4.57 | 3.19 | 25.26 | 0.864 | 5.535 |
| 75 | 2.042 | 25.33 | 7.03 | 5.07 | 36.28 | 0.942 | 8.737 |
| 100 | 1.926 | 29.68 | 8.72 | 6.39 | 43.42 | 1.042 | 11.115 |
| 125 | 1.835 | 32.40 | 9.87 | 7.33 | 48.10 | 1.157 | 12.962 |
| 150 | 1.758 | 34.17 | 10.70 | 8.03 | 51.33 | 1.282 | 14.473 |
| 200 | 1.635 | 36.25 | 11.83 | 8.97 | 55.41 | 1.550 | 16.869 |
| 250 | 1.547 | 37.39 | 12.56 | 9.57 | 57.86 | 1.833 | 18.705 |
| 300 | 1.483 | 38.08 | 13.06 | 9.98 | 59.46 | 2.127 | 20.134 |
| 350 | 1.437 | 38.53 | 13.43 | 10.27 | 60.57 | 2.427 | 21.254 |
| 400 | 1.403 | 38.85 | 13.70 | 10.48 | 61.37 | 2.732 | 22.140 |
| 450 | 1.378 | 39.07 | 13.90 | 10.64 | 61.96 | 3.040 | 22.850 |
| 500 | 1.359 | 39.24 | 14.06 | 10.76 | 62.41 | 3.351 | 23.429 |
| 600 | 1.332 | 39.47 | 14.28 | 10.93 | 63.03 | 3.979 | 24.317 |
| 700 | 1.316 | 39.61 | 14.42 | 11.04 | 63.42 | 4.611 | 24.974 |
| 800 | 1.305 | 39.70 | 14.52 | 11.12 | 63.69 | 5.247 | 25.491 |

Under 30 K the mesh is too coarse for the few modes that count. By 900 K the strain from warming has passed 1.7% in the mean or 3% in one direction, and a theory of first order gives no value.

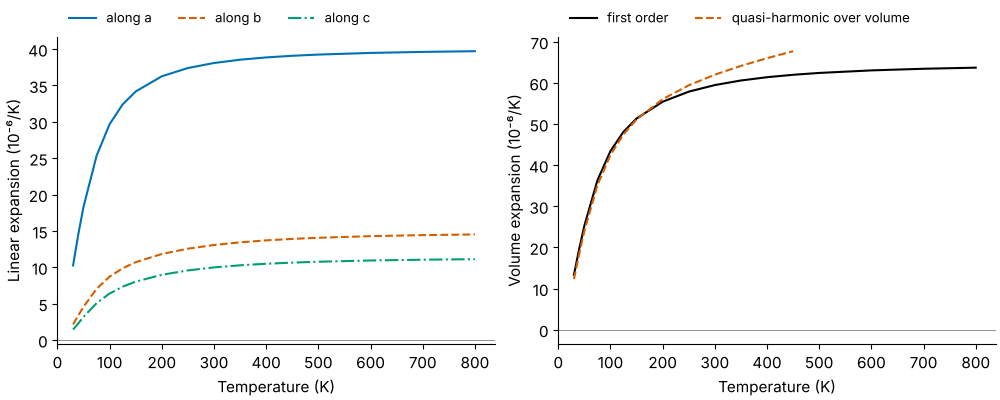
The coefficients of thermal expansion of ordering F3-27, along the conventional cell's axes to first order (left) and of its volume (right). The first-order curves end before the strain from warming passes 1.7% in the mean or 3% in one direction. The quasi-harmonic curve ends where its least free energy leaves the volumes in the fit, or at 1,000 K.

#### The quasi-harmonic approximation over volume

At each of these volumes the cell's shape and the atoms were relaxed in the static potential, and the phonons were calculated again. Energies are in meV per atom, the static one being measured from the static minimum.

| Change (%) | Volume (Å³/atom) | Static energy | Static pressure (GPa) | Lowest mode (THz) | Mean (THz) | Phonons' free energy at 0 K | 300 K | 600 K | 900 K | In the fit |
| --- | --- | --- | --- | --- | --- | --- | --- | --- | --- | --- |
| −3.5 | 14.201 | 3.38 | 2.180 | 0.24 | 10.037 | 62.27 | 23.71 | −78.18 | −217.00 | yes |
| −2.0 | 14.421 | 1.06 | 1.187 | 0.23 | 9.934 | 61.62 | 22.23 | −80.91 | −221.02 | yes |
| −1.0 | 14.569 | 0.26 | 0.573 | 0.22 | 9.865 | 61.20 | 21.19 | −82.85 | −223.88 | yes |
| 0.0 | 14.716 | 0.00 | 0.000 | 0.21 | 9.799 | 60.79 | 20.13 | −84.82 | −226.78 | yes |
| 1.0 | 14.863 | 0.25 | −0.530 | 0.20 | 9.733 | 60.38 | 19.03 | −86.89 | −229.85 | yes |
| 2.0 | 15.010 | 0.96 | −1.017 | 0.18 | 9.670 | 59.99 | 17.96 | −88.90 | −232.83 | yes |
| 3.5 | 15.231 | 2.83 | −1.695 | 0.18 | 9.588 | 59.48 | 16.67 | −91.30 | −236.38 | yes |
| 5.0 | 15.452 | 5.60 | −2.301 | 0.31i | 9.503 | 58.95 | 15.18 | −94.10 | −240.50 | no |
| 7.0 | 15.746 | 10.50 | −3.014 | 0.12 | 9.405 | 58.35 | 13.55 | −97.16 | −245.06 | no |
| 9.5 | 16.114 | 18.29 | −3.715 | 0.29i | 9.298 | 57.68 | 11.48 | −101.07 | −250.84 | no |

Modes that are imaginary or under 0.1 THz are left out of the sums, and take their entropy with them. So the fit uses the longest run of volumes round the static one in which a real lowest mode keeps a third of its frequency, the share that is left out changes by under 0.05%, the cell relaxed, and the results lie on smooth curves.

The static energy is fitted by a third-order Birch–Murnaghan curve, which gives the calculated pressures within 0.02 GPa, and the phonons' free energy by a parabola, which misses it at 300 K by at most 0.117 meV per atom. Their sum F is least at the equilibrium volume. There B = V·∂²F/∂V², α = (∂s/∂V)/B with s the entropy, and Cp = Cv + T·V·B·α².

| T (K) | Volume (Å³/atom) | B (GPa) | α volume (10⁻⁶/K) | The same to first order | Cp (J/(K mol of atoms)) |
| --- | --- | --- | --- | --- | --- |
| 0 | 14.8335 | 53.7 | 0.0 | 0.0 | 0.000 |
| 50 | 14.8407 | 53.5 | 24.0 | 25.3 | 5.641 |
| 75 | 14.8518 | 53.1 | 35.1 | 36.3 | 8.847 |
| 100 | 14.8665 | 52.8 | 42.5 | 43.4 | 11.215 |
| 125 | 14.8832 | 52.3 | 47.5 | 48.1 | 13.050 |
| 150 | 14.9015 | 51.9 | 51.1 | 51.3 | 14.552 |
| 200 | 14.9417 | 51.1 | 56.0 | 55.4 | 16.935 |
| 250 | 14.9849 | 50.2 | 59.4 | 57.9 | 18.764 |
| 300 | 15.0305 | 49.3 | 62.0 | 59.5 | 20.191 |
| 350 | 15.0779 | 48.4 | 64.1 | 60.6 | 21.312 |
| 400 | 15.1271 | 47.5 | 66.0 | 61.4 | 22.203 |
| 450 | 15.1778 | 46.6 | 67.7 | 62.0 | 22.922 |

By 500 K the least free energy has left the volumes in the fit, and no value is given.

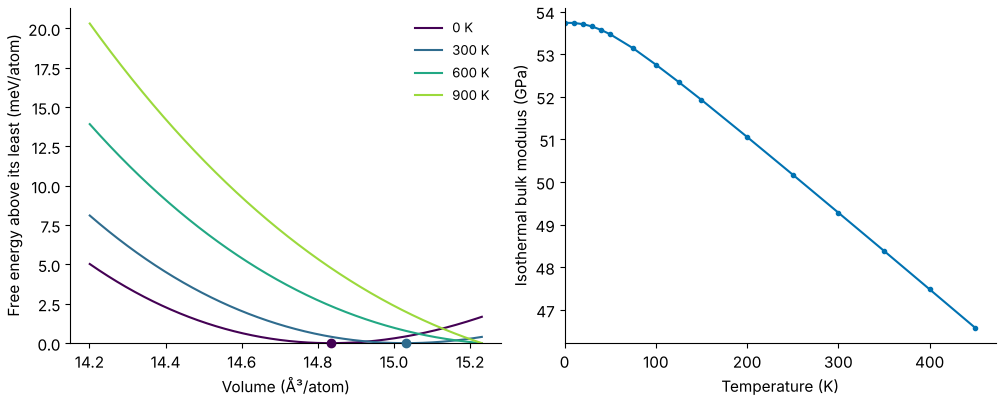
The fitted quasi-harmonic free energy of ordering F3-27 against volume, each curve measured from its own lowest value, with a dot on each minimum that lies inside the range (left). The bulk modulus is the curvature at the minimum (right).

#### Error bars

The first-order calculation was repeated with a supercell of 240 atoms, a mesh of 8×6×2 and strains of ±1.0%. Its lowest mode is 0.24i THz. At 300 K the two runs give the following.

| Run | α along a (10⁻⁶/K) | along b | along c | α volume | γ = αBV/Cv | Static B (GPa) | Cp (J/(K mol of atoms)) | Entropy (J/(K mol of atoms)) |
| --- | --- | --- | --- | --- | --- | --- | --- | --- |
| Main | 38.08 | 13.06 | 9.98 | 59.46 | 1.48 | 55.15 | 20.13 | 25.62 |
| Repeated | 37.55 | 13.78 | 10.42 | 59.72 | 1.49 | 55.07 | 20.12 | 25.65 |

The fit over volume was repeated without an outer volume.

| Fit | B (GPa) | α volume (10⁻⁶/K) |
| --- | --- | --- |
| All volumes | 49.28 | 61.98 |
| Without the smallest | 52.47 | 56.46 |

| Value | Source | Arithmetic | Change |
| --- | --- | --- | --- |
| Volume expansion, first order (10⁻⁶/K) | supercell, mesh and strain | 59.72 − 59.46 | 0.26 |
| Volume expansion, first order (10⁻⁶/K) | the two theories | 61.98 − 59.46 | 2.52 |
| Volume expansion, quasi-harmonic over volume (10⁻⁶/K) | the two theories | 59.46 − 61.98 | −2.52 |
| Volume expansion, quasi-harmonic over volume (10⁻⁶/K) | the fit's range | 56.46 − 61.98 | −5.52 |
| Grüneisen parameter, αBV/Cv | supercell, mesh and strain | 1.49 − 1.48 | 0.01 |
| Grüneisen parameter, αBV/Cv | the two theories | 2.52 × 0.0249, which is BV/Cv in 10⁶ K | 0.06 |
| Cp (J/(K mol of atoms)) | supercell, mesh and strain | 20.12 − 20.13 | −0.01 |
| Cp (J/(K mol of atoms)) | the expansion's bar | 2 × 2.53/59.46 × 0.54, which is Cp − Cv | 0.05 |
| Vibrational entropy (J/(K mol of atoms)) | supercell, mesh and strain | 25.65 − 25.62 | 0.03 |
| Static bulk modulus (GPa) | supercell, mesh and strain | 55.07 − 55.15 | −0.08 |
| Bulk modulus, quasi-harmonic over volume (GPa) | the fit's range | 52.47 − 49.28 | 3.19 |

A value's bar is the root of the sum of the squares of its changes, and at least one in the last place that is printed.

### Ordering F3-1

The ordering (P1, 60 atoms) was taken from DFT and relaxed again in the learned potential, since phonons need a structure at rest in the forces that are used. Its volume went from 14.595 to 14.717 Å³ per atom, a change of 0.8%, and the furthest that an atom moved within the cell was 0.105 Å. The conventional cell is then a = 6.594, b = 7.021 and c = 19.488 Å, with α = 91.7°, β = 92.1° and γ = 101.5°.

The force constants come from moving each of the 60 atoms of the primitive cell by ±0.02 Å along three axes, in a supercell of 480 atoms whose shortest repeat is 19.6 Å. On a mesh of 10×10×4 wave vectors, which avoids Γ, the frequencies reach 26.08 THz and average 9.80 THz. The lowest is 0.20 THz, so none is imaginary.

The mesh's modes are spread as follows, per atom of the crystal. Each mode is divided among the elements by their shares of its kinetic energy.

| Frequency (THz) | All | O | Se | Sr | Cd | Eu |
| --- | --- | --- | --- | --- | --- | --- |
| 0.00 to 0.87 | 0.0123 | 0.0026 | 0.0036 | 0.0012 | 0.0021 | 0.0028 |
| 0.87 to 1.74 | 0.1333 | 0.0316 | 0.0313 | 0.0113 | 0.0291 | 0.0300 |
| 1.74 to 2.61 | 0.2558 | 0.0469 | 0.0536 | 0.0299 | 0.0515 | 0.0738 |
| 2.61 to 3.48 | 0.2991 | 0.0676 | 0.0837 | 0.0563 | 0.0411 | 0.0503 |
| 3.48 to 4.35 | 0.2828 | 0.0872 | 0.1037 | 0.0422 | 0.0248 | 0.0249 |
| 4.35 to 5.22 | 0.2474 | 0.1034 | 0.0846 | 0.0316 | 0.0167 | 0.0111 |
| 5.22 to 6.09 | 0.2163 | 0.1378 | 0.0445 | 0.0159 | 0.0142 | 0.0039 |
| 6.09 to 6.96 | 0.2032 | 0.1589 | 0.0242 | 0.0079 | 0.0103 | 0.0020 |
| 6.96 to 7.82 | 0.0953 | 0.0818 | 0.0063 | 0.0025 | 0.0041 | 0.0005 |
| 7.82 to 8.69 | 0.0380 | 0.0336 | 0.0020 | 0.0002 | 0.0021 | 0.0001 |
| 9.56 to 10.43 | 0.0333 | 0.0302 | 0.0019 | 0.0000 | 0.0012 | 0.0000 |
| 10.43 to 11.30 | 0.0750 | 0.0680 | 0.0066 | 0.0001 | 0.0003 | 0.0000 |
| 11.30 to 12.17 | 0.1522 | 0.1378 | 0.0135 | 0.0003 | 0.0005 | 0.0002 |
| 12.17 to 13.04 | 0.1196 | 0.1085 | 0.0104 | 0.0002 | 0.0004 | 0.0001 |
| 13.04 to 13.91 | 0.0667 | 0.0562 | 0.0099 | 0.0001 | 0.0005 | 0.0001 |
| 13.91 to 14.78 | 0.1214 | 0.0998 | 0.0208 | 0.0002 | 0.0004 | 0.0001 |
| 14.78 to 15.65 | 0.0405 | 0.0350 | 0.0051 | 0.0000 | 0.0003 | 0.0000 |
| 15.65 to 16.52 | 0.0080 | 0.0070 | 0.0009 | 0.0000 | 0.0001 | 0.0000 |
| 20.87 to 21.73 | 0.0553 | 0.0454 | 0.0099 | 0.0000 | 0.0000 | 0.0000 |
| 21.73 to 22.60 | 0.0976 | 0.0797 | 0.0178 | 0.0000 | 0.0000 | 0.0000 |
| 22.60 to 23.47 | 0.1524 | 0.1254 | 0.0269 | 0.0000 | 0.0000 | 0.0000 |
| 23.47 to 24.34 | 0.1018 | 0.0859 | 0.0157 | 0.0000 | 0.0000 | 0.0000 |
| 24.34 to 25.21 | 0.1596 | 0.1405 | 0.0190 | 0.0000 | 0.0000 | 0.0000 |
| 25.21 to 26.08 | 0.0333 | 0.0291 | 0.0042 | 0.0000 | 0.0000 | 0.0000 |

#### Heat capacity and entropy

With x = hν/kT, a mode adds k·x²eˣ/(eˣ − 1)² to the heat capacity, k[x/(eˣ − 1) − ln(1 − e⁻ˣ)] to the entropy, and hν/2 + kT ln(1 − e⁻ˣ) to the free energy. These are averaged over the mesh, and given per atom. The mean square frequency is 156.46 THz², which corresponds to a Debye temperature of (h/k)·√(5⟨ν²⟩/3) = 775 K.

| T (K) | Free energy (meV) | Energy (meV) | Entropy (k) | Cv (k) | Cv (J/(g K)) |
| --- | --- | --- | --- | --- | --- |
| 0 | 60.80 | 60.80 | 0.0000 | 0.0000 | 0.0000 |
| 30 | 60.71 | 61.03 | 0.1239 | 0.2907 | 0.0495 |
| 40 | 60.56 | 61.36 | 0.2333 | 0.4795 | 0.0816 |
| 50 | 60.30 | 61.86 | 0.3602 | 0.6628 | 0.1128 |
| 75 | 59.16 | 63.72 | 0.7050 | 1.0442 | 0.1777 |
| 100 | 57.27 | 66.28 | 1.0458 | 1.3248 | 0.2254 |
| 125 | 54.67 | 69.38 | 1.3655 | 1.5409 | 0.2622 |
| 150 | 51.40 | 72.89 | 1.6625 | 1.7163 | 0.2921 |
| 200 | 43.06 | 80.91 | 2.1959 | 1.9913 | 0.3389 |
| 250 | 32.57 | 89.96 | 2.6635 | 2.1987 | 0.3741 |
| 300 | 20.19 | 99.79 | 3.0790 | 2.3571 | 0.4011 |
| 350 | 6.10 | 110.21 | 3.4519 | 2.4784 | 0.4217 |
| 400 | −9.51 | 121.10 | 3.7892 | 2.5714 | 0.4376 |
| 450 | −26.51 | 132.34 | 4.0964 | 2.6435 | 0.4498 |
| 500 | −44.77 | 143.86 | 4.3779 | 2.6999 | 0.4594 |
| 600 | −84.71 | 167.50 | 4.8778 | 2.7803 | 0.4731 |
| 700 | −128.65 | 191.70 | 5.3107 | 2.8332 | 0.4821 |
| 800 | −176.09 | 216.28 | 5.6915 | 2.8694 | 0.4883 |
| 900 | −226.62 | 241.12 | 6.0310 | 2.8952 | 0.4927 |
| 1000 | −279.93 | 266.16 | 6.3371 | 2.9142 | 0.4959 |

#### Stiffness

The cell was strained by ±0.6% in each of the six Voigt directions, with shears as engineering strains, and its atoms were relaxed each time. x, y and z are the Cartesian axes in which the conventional cell's unit vectors are a = (1.000, −0.002, 0.000), b = (−0.197, 0.981, 0.001), c = (−0.036, −0.039, 0.999). Stresses are in GPa, and positive in tension.

| Strain | xx | yy | zz | yz | xz | xy | Energy (meV/atom) | Largest shift (Å) |
| --- | --- | --- | --- | --- | --- | --- | --- | --- |
| +xx | 0.467 | 0.198 | 0.264 | −0.054 | −0.057 | 0.071 | 0.130 | 0.027 |
| −xx | −0.490 | −0.206 | −0.272 | 0.057 | 0.061 | −0.072 | 0.134 | 0.024 |
| +yy | 0.198 | 0.686 | 0.263 | −0.010 | −0.002 | 0.017 | 0.191 | 0.019 |
| −yy | −0.205 | −0.724 | −0.275 | 0.011 | 0.004 | −0.011 | 0.198 | 0.020 |
| +zz | 0.261 | 0.262 | 0.706 | −0.013 | −0.031 | 0.056 | 0.197 | 0.046 |
| −zz | −0.274 | −0.277 | −0.755 | 0.006 | 0.021 | −0.054 | 0.206 | 0.037 |
| +yz | −0.057 | −0.013 | −0.013 | 0.181 | 0.012 | 0.004 | 0.050 | 0.019 |
| −yz | 0.054 | 0.008 | 0.007 | −0.183 | −0.013 | −0.004 | 0.050 | 0.020 |
| +xz | −0.062 | −0.005 | −0.029 | 0.013 | 0.176 | −0.056 | 0.048 | 0.014 |
| −xz | 0.056 | 0.001 | 0.024 | −0.012 | −0.174 | 0.056 | 0.048 | 0.014 |
| +xy | 0.070 | 0.014 | 0.053 | 0.004 | −0.056 | 0.139 | 0.038 | 0.018 |
| −xy | −0.073 | −0.015 | −0.057 | −0.004 | 0.056 | −0.140 | 0.039 | 0.017 |

Each column of the stiffness is the difference between two such stresses over 0.012. So C₁₁ = (0.467 − (−0.490))/0.012 = 79.7 GPa. Making the matrix symmetric and giving it the relaxed structure's symmetry changes no entry by more than 0.1 GPa.

| C (GPa) | xx | yy | zz | yz | xz | xy |
| --- | --- | --- | --- | --- | --- | --- |
| xx | 79.7 | 33.6 | 44.6 | −9.3 | −9.8 | 11.9 |
| yy | 33.6 | 117.5 | 44.9 | −1.7 | −0.5 | 2.4 |
| zz | 44.6 | 44.9 | 121.7 | −1.6 | −4.4 | 9.2 |
| yz | −9.3 | −1.7 | −1.6 | 30.3 | 2.1 | 0.7 |
| xz | −9.8 | −0.5 | −4.4 | 2.1 | 29.1 | −9.3 |
| xy | 11.9 | 2.4 | 9.2 | 0.7 | −9.3 | 23.3 |

Its least eigenvalue is 15.7 GPa, so it resists every strain. Its inverse is the compliance S, and one over the sum of S's upper left nine entries is the static bulk modulus under even pressure, 54.9 GPa.

#### Grüneisen parameters

The force constants were calculated again in each of the twelve strained cells. A mode with eigenvector e and angular frequency ω then has γᵢ = −⟨e|∂D/∂εᵢ|e⟩/(2ω²) = −∂ln ω/∂εᵢ, where D is the dynamical matrix, and its volume parameter is the mean of γ along x, y and z. The optical modes at Γ are these. Modes within 0.005 THz share their mean. No separate long-range electric term is added to the phonons, so the splitting of longitudinal from transverse optical modes is missing at Γ and rough near it.

| Mode | THz | Mostly | γ xx | γ yy | γ zz | γ volume |
| --- | --- | --- | --- | --- | --- | --- |
| 4 | 1.02 | Se 28% | 2.66 | 1.99 | 3.76 | 2.80 |
| 5 | 1.06 | Se 26% | 1.43 | 3.12 | 5.61 | 3.39 |
| 6 | 1.09 | Se 29% | 2.28 | 3.00 | 1.64 | 2.31 |
| 7 | 1.18 | Se 27% | 2.77 | 1.85 | 1.46 | 2.02 |
| 8 | 1.45 | O 26% | 3.72 | 3.50 | 2.27 | 3.17 |
| 9 | 1.50 | Eu 31% | 2.57 | 4.70 | 7.04 | 4.77 |
| 10 | 1.62 | Cd 30% | 1.91 | 2.25 | 1.57 | 1.91 |
| 11 | 1.74 | Cd 27% | 3.57 | 1.18 | 1.98 | 2.24 |
| 12 | 1.90 | Eu 55% | 3.22 | 0.73 | 3.15 | 2.37 |
| 13 | 2.02 | Eu 47% | 2.06 | 1.04 | 1.32 | 1.47 |
| 14 | 2.11 | Cd 36% | 2.81 | 0.73 | 1.37 | 1.64 |
| 15 | 2.14 | Cd 36% | 3.07 | 1.57 | 2.09 | 2.24 |
| 16 | 2.16 | Eu 42% | 1.97 | 0.83 | 1.89 | 1.56 |
| 17 | 2.29 | Eu 38% | 1.87 | 1.18 | 1.63 | 1.56 |
| 18 | 2.33 | Cd 23% | 2.19 | 1.14 | 1.88 | 1.73 |
| 19 | 2.36 | Se 27% | 1.87 | 1.91 | 2.49 | 2.09 |
| 20 | 2.38 | Cd 25% | 2.82 | 1.78 | 1.17 | 1.92 |
| 21 | 2.40 | Eu 34% | 1.64 | 1.55 | 2.21 | 1.80 |
| 22 | 2.47 | Cd 28% | 1.96 | 1.54 | 2.12 | 1.87 |
| 23 | 2.51 | Se 25% | 1.91 | 1.71 | 2.09 | 1.90 |
| 24 | 2.54 | O 23% | 2.81 | 1.53 | 2.39 | 2.24 |
| 25 | 2.59 | Cd 24% | 1.77 | 0.99 | 1.50 | 1.42 |
| 26 | 2.60 | Eu 31% | 1.85 | 1.59 | 1.66 | 1.70 |
| 27 | 2.67 | Eu 32% | 1.21 | 0.87 | 2.37 | 1.48 |
| 28 | 2.73 | Eu 29% | 1.19 | 1.47 | 2.59 | 1.75 |
| 29 | 2.75 | O 28% | 1.62 | 0.94 | 1.04 | 1.20 |
| 30 | 2.84 | Eu 40% | 2.28 | 1.60 | 1.36 | 1.74 |
| 31 | 2.87 | Cd 28% | 2.11 | 1.42 | 1.53 | 1.69 |
| 32 | 2.90 | Se 32% | 2.38 | 1.88 | 1.31 | 1.86 |
| 33 | 2.95 | Sr 31% | 1.99 | 1.39 | 1.75 | 1.71 |
| 34 | 3.01 | Cd 36% | 1.64 | 0.93 | 1.17 | 1.25 |
| 35 | 3.07 | Se 31% | 1.53 | 0.52 | 1.39 | 1.15 |
| 36 | 3.11 | Sr 34% | 1.74 | 1.27 | 1.17 | 1.39 |
| 37 | 3.14 | Se 30% | 1.83 | 0.78 | 0.94 | 1.18 |
| 38 | 3.24 | Eu 30% | 1.67 | 1.34 | 1.25 | 1.42 |
| 39 | 3.29 | Se 38% | 1.76 | 1.29 | 2.32 | 1.79 |
| 40 | 3.33 | Sr 37% | 1.53 | 0.94 | 2.87 | 1.78 |
| 41 | 3.43 | Se 32% | 1.59 | 1.70 | 2.31 | 1.87 |
| 42 | 3.47 | Se 34% | 1.99 | 2.05 | 1.88 | 1.97 |
| 43 | 3.57 | Se 37% | 1.60 | 1.25 | 2.16 | 1.67 |
| 44 | 3.61 | Se 39% | 2.00 | 1.80 | 2.24 | 2.02 |
| 45 | 3.68 | Se 43% | 2.15 | 2.35 | 1.90 | 2.13 |
| 46 | 3.72 | O 36% | 1.55 | 2.10 | 1.54 | 1.73 |
| 47 | 3.75 | Se 32% | 2.51 | 2.39 | 2.44 | 2.45 |
| 48 | 3.83 | Se 36% | 1.38 | 1.63 | 1.96 | 1.66 |
| 49 | 3.86 | Se 37% | 2.11 | 0.89 | 2.37 | 1.79 |
| 50 | 3.91 | Se 36% | 2.34 | 1.41 | 2.04 | 1.93 |
| 51 | 3.96 | Se 38% | 1.96 | 1.39 | 2.20 | 1.85 |
| 52 | 3.99 | Se 36% | 2.47 | 2.56 | 1.52 | 2.18 |
| 53 | 4.03 | Se 38% | 1.95 | 2.03 | 1.90 | 1.96 |
| 54 | 4.09 | Se 42% | 2.57 | 1.44 | 2.08 | 2.03 |
| 55 | 4.12 | Se 40% | 2.15 | 1.69 | 1.11 | 1.65 |
| 56 | 4.16 | Se 41% | 1.70 | 0.96 | 1.35 | 1.34 |
| 57 | 4.26 | Sr 41% | 2.36 | 1.23 | 1.67 | 1.75 |
| 58 | 4.29 | Se 52% | 2.03 | 1.37 | 1.81 | 1.74 |
| 59 | 4.32 | Se 42% | 3.07 | 1.43 | 1.77 | 2.09 |
| 60 | 4.38 | O 38% | 1.94 | 1.54 | 1.62 | 1.70 |
| 61 | 4.42 | O 42% | 2.03 | 1.61 | 0.81 | 1.48 |
| 62 | 4.48 | O 42% | 2.60 | 1.84 | 1.38 | 1.94 |
| 63 | 4.51 | Se 43% | 2.53 | 1.17 | 1.93 | 1.88 |
| 64 | 4.59 | O 44% | 2.35 | 2.07 | 1.65 | 2.02 |
| 65 | 4.65 | Se 40% | 2.74 | 1.27 | 2.08 | 2.03 |
| 66 | 4.74 | Se 39% | 2.23 | 1.28 | 1.80 | 1.77 |
| 67 | 4.75 | Se 43% | 1.65 | 2.38 | 1.64 | 1.89 |
| 68 | 4.80 | Se 38% | 1.83 | 1.76 | 2.21 | 1.93 |
| 69 | 4.86 | O 48% | 1.56 | 1.69 | 1.96 | 1.74 |
| 70 | 4.96 | O 53% | 1.56 | 1.96 | 1.57 | 1.70 |
| 71 | 4.97 | O 44% | 1.37 | 1.92 | 1.70 | 1.66 |
| 72 | 5.05 | O 53% | 1.19 | 1.97 | 2.24 | 1.80 |
| 73 | 5.07 | O 55% | 1.65 | 1.58 | 1.69 | 1.64 |
| 74 | 5.17 | O 51% | 1.57 | 1.18 | 2.07 | 1.61 |
| 75 | 5.29 | O 56% | 1.61 | 2.37 | 1.99 | 1.99 |
| 76 | 5.31 | O 47% | 1.61 | 1.64 | 2.18 | 1.81 |
| 77 | 5.35 | O 64% | 1.65 | 2.14 | 2.16 | 1.98 |
| 78 | 5.37 | O 62% | 1.74 | 1.62 | 1.87 | 1.75 |
| 79 | 5.42 | O 64% | 1.96 | 1.64 | 1.92 | 1.84 |
| 80 | 5.48 | O 65% | 1.85 | 1.94 | 2.05 | 1.95 |
| 81 | 5.54 | O 72% | 1.80 | 1.71 | 1.65 | 1.72 |
| 82 | 5.67 | O 57% | 1.48 | 1.35 | 1.26 | 1.36 |
| 83 | 5.73 | O 76% | 2.43 | 1.40 | 1.60 | 1.81 |
| 84 | 5.80 | O 65% | 1.54 | 1.71 | 1.54 | 1.60 |
| 85 | 5.86 | O 74% | 2.52 | 1.25 | 1.64 | 1.80 |
| 86 | 5.95 | O 73% | 1.97 | 1.39 | 1.13 | 1.50 |
| 87 | 5.97 | O 69% | 1.92 | 1.63 | 1.86 | 1.80 |
| 88 | 6.09 | O 82% | 2.15 | 1.43 | 2.02 | 1.86 |
| 89 | 6.15 | O 80% | 2.29 | 1.59 | 1.39 | 1.75 |
| 90 | 6.25 | O 78% | 2.22 | 1.75 | 1.22 | 1.73 |
| 91 | 6.34 | O 83% | 1.74 | 1.35 | 1.35 | 1.48 |
| 92 | 6.39 | O 80% | 2.03 | 1.56 | 2.09 | 1.89 |
| 93 | 6.46 | O 84% | 2.15 | 1.52 | 1.61 | 1.76 |
| 94 | 6.52 | O 77% | 2.15 | 1.27 | 1.22 | 1.55 |
| 95 | 6.61 | O 86% | 2.16 | 1.52 | 1.60 | 1.76 |
| 96 | 6.68 | O 79% | 1.81 | 1.54 | 1.53 | 1.63 |
| 97 | 6.75 | O 80% | 1.51 | 1.74 | 1.30 | 1.51 |
| 98 | 6.78 | O 83% | 1.80 | 1.46 | 1.41 | 1.56 |
| 99 | 6.83 | O 73% | 1.20 | 0.85 | 1.48 | 1.18 |
| 100 | 6.93 | O 87% | 1.61 | 1.50 | 2.15 | 1.75 |
| 101 | 7.03 | O 88% | 1.89 | 1.30 | 1.69 | 1.63 |
| 102 | 7.10 | O 82% | 1.81 | 0.85 | 1.58 | 1.41 |
| 103 | 7.31 | O 84% | 1.61 | 1.32 | 1.88 | 1.60 |
| 104 | 7.35 | O 83% | 1.70 | 1.10 | 1.88 | 1.56 |
| 105 | 7.81 | O 85% | 1.79 | 0.72 | 1.81 | 1.44 |
| 106 | 7.90 | O 89% | 0.44 | 2.64 | 1.60 | 1.56 |
| 107 | 8.45 | O 87% | 0.54 | 1.45 | 1.46 | 1.15 |
| 108 | 9.78 | O 89% | 0.95 | 0.76 | 1.16 | 0.96 |
| 109 | 10.09 | O 91% | 0.74 | 0.70 | 0.57 | 0.67 |
| 110 | 10.78 | O 92% | 0.48 | 0.15 | 0.46 | 0.36 |
| 111 | 11.04 | O 90% | 0.51 | 0.24 | 0.66 | 0.47 |
| 112 | 11.17 | O 89% | 0.44 | 0.62 | 0.62 | 0.56 |
| 113 | 11.29 | O 90% | 0.47 | 0.73 | 1.01 | 0.74 |
| 114 | 11.36 | O 91% | 0.40 | 0.64 | 0.87 | 0.64 |
| 115 | 11.40 | O 90% | 0.48 | 0.66 | 0.72 | 0.62 |
| 116 | 11.47 | O 89% | 0.57 | 0.61 | 0.80 | 0.66 |
| 117 | 11.53 | O 91% | 0.48 | 0.74 | 0.75 | 0.66 |
| 118 | 11.64 | O 91% | 0.46 | 0.76 | 0.69 | 0.64 |
| 119 | 11.74 | O 91% | 0.42 | 0.74 | 0.68 | 0.61 |
| 120 | 11.83 | O 91% | 0.45 | 0.72 | 0.74 | 0.63 |
| 121 | 12.05 | O 91% | 0.42 | 0.84 | 0.65 | 0.64 |
| 122 | 12.14 | O 91% | 0.40 | 0.75 | 0.66 | 0.60 |
| 123 | 12.15 | O 91% | 0.15 | 0.34 | 0.28 | 0.26 |
| 124 | 12.27 | O 90% | 0.54 | 0.69 | 0.66 | 0.63 |
| 125 | 12.36 | O 92% | 0.27 | 0.79 | 0.64 | 0.57 |
| 126 | 12.41 | O 92% | 0.48 | 0.66 | 0.77 | 0.64 |
| 127 | 12.52 | O 92% | 0.42 | 0.62 | 0.72 | 0.59 |
| 128 | 12.63 | O 92% | 0.41 | 0.59 | 0.65 | 0.55 |
| 129 | 12.73 | O 87% | 0.24 | 0.50 | 0.43 | 0.39 |
| 130 | 12.99 | O 89% | 0.47 | 0.68 | 0.54 | 0.56 |
| 131 | 13.39 | O 89% | 0.45 | 0.41 | 0.62 | 0.50 |
| 132 | 13.52 | O 82% | 0.50 | 0.40 | 0.56 | 0.49 |
| 133 | 13.70 | O 84% | 0.49 | 0.40 | 0.70 | 0.53 |
| 134 | 13.74 | O 78% | 0.37 | 0.42 | 0.51 | 0.44 |
| 135 | 13.86 | O 79% | 0.46 | 0.53 | 0.50 | 0.49 |
| 136 | 13.91 | O 80% | 0.41 | 0.38 | 0.55 | 0.45 |
| 137 | 14.08 | O 81% | 0.39 | 0.40 | 0.49 | 0.43 |
| 138 | 14.15 | O 81% | 0.38 | 0.49 | 0.43 | 0.43 |
| 139 | 14.31 | O 83% | 0.36 | 0.42 | 0.51 | 0.43 |
| 140 | 14.34 | O 83% | 0.35 | 0.40 | 0.47 | 0.41 |
| 141 | 14.61 | O 85% | 0.55 | 0.44 | 0.42 | 0.47 |
| 142 | 14.71 | O 86% | 0.50 | 0.41 | 0.48 | 0.47 |
| 143 | 15.06 | O 87% | −0.27 | 0.79 | 0.28 | 0.27 |
| 144 | 15.54 | O 87% | 0.39 | 0.37 | 0.88 | 0.55 |
| 145 | 20.96 | O 82% | 0.07 | 0.47 | 0.33 | 0.29 |
| 146 | 21.24 | O 83% | 0.30 | 0.76 | 0.42 | 0.49 |
| 147 | 21.78 | O 81% | 0.43 | 0.55 | 0.67 | 0.55 |
| 148 | 21.82 | O 82% | 0.28 | 0.38 | 0.24 | 0.30 |
| 149 | 22.03 | O 82% | 0.39 | 0.34 | 0.41 | 0.38 |
| 150 | 22.14 | O 81% | 0.24 | 0.23 | 0.14 | 0.20 |
| 151 | 22.21 | O 83% | 0.18 | 0.46 | 0.24 | 0.29 |
| 152 | 22.29 | O 82% | 0.32 | 0.44 | 0.36 | 0.37 |
| 153 | 22.53 | O 82% | 0.25 | 0.42 | 0.24 | 0.30 |
| 154 | 22.63 | O 83% | 0.31 | 0.38 | 0.40 | 0.37 |
| 155 | 22.75 | O 82% | 0.28 | 0.48 | 0.26 | 0.34 |
| 156 | 22.89 | O 82% | 0.30 | 0.48 | 0.35 | 0.38 |
| 157 | 22.94 | O 82% | 0.12 | 0.37 | 0.29 | 0.26 |
| 158 | 22.95 | O 82% | 0.33 | 0.46 | 0.37 | 0.39 |
| 159 | 22.97 | O 83% | 0.13 | 0.39 | 0.26 | 0.26 |
| 160 | 23.05 | O 82% | 0.25 | 0.45 | 0.35 | 0.35 |
| 161 | 23.16 | O 82% | 0.32 | 0.40 | 0.32 | 0.34 |
| 162 | 23.30 | O 83% | 0.20 | 0.37 | 0.37 | 0.31 |
| 163 | 23.37 | O 83% | 0.31 | 0.49 | 0.43 | 0.41 |
| 164 | 23.44 | O 82% | 0.25 | 0.39 | 0.35 | 0.33 |
| 165 | 23.62 | O 83% | 0.27 | 0.31 | 0.36 | 0.31 |
| 166 | 23.84 | O 83% | 0.40 | 0.44 | 0.67 | 0.50 |
| 167 | 23.97 | O 88% | 0.35 | 0.28 | 0.62 | 0.42 |
| 168 | 24.13 | O 84% | 0.56 | 0.46 | 1.09 | 0.70 |
| 169 | 24.26 | O 86% | 0.26 | 0.41 | 0.39 | 0.35 |
| 170 | 24.37 | O 87% | 0.33 | 0.35 | 0.67 | 0.45 |
| 171 | 24.48 | O 89% | 0.20 | 0.40 | 0.34 | 0.31 |
| 172 | 24.62 | O 89% | 0.19 | 0.27 | 0.34 | 0.27 |
| 173 | 24.69 | O 90% | 0.26 | 0.31 | 0.39 | 0.32 |
| 174 | 24.70 | O 89% | 0.20 | 0.40 | 0.35 | 0.32 |
| 175 | 24.78 | O 89% | 0.20 | 0.31 | 0.35 | 0.29 |
| 176 | 24.82 | O 88% | 0.19 | 0.34 | 0.38 | 0.30 |
| 177 | 24.89 | O 88% | 0.18 | 0.38 | 0.41 | 0.32 |
| 178 | 25.10 | O 88% | 0.24 | 0.23 | 0.47 | 0.31 |
| 179 | 25.29 | O 88% | 0.12 | 0.27 | 0.41 | 0.27 |
| 180 | 26.07 | O 86% | 0.25 | 0.08 | 0.31 | 0.21 |

Over the whole mesh, with the branches numbered by frequency at each wave vector:

| Branch | Range (THz) | Mean γ | Its standard deviation | Heat capacity at 300 K (k) | Mostly |
| --- | --- | --- | --- | --- | --- |
| 1 | 0.20 to 1.19 | 4.96 | 2.32 | 0.998 | Se 27% |
| 2 | 0.26 to 1.37 | 4.15 | 1.63 | 0.998 | Se 25% |
| 3 | 0.38 to 1.43 | 3.65 | 1.27 | 0.997 | O 25% |
| 4 | 0.68 to 1.55 | 2.95 | 0.91 | 0.996 | Se 25% |
| 5 | 0.91 to 1.62 | 2.91 | 0.82 | 0.996 | Se 24% |
| 6 | 1.11 to 1.71 | 2.49 | 0.70 | 0.995 | Eu 24% |
| 7 | 1.15 to 1.77 | 2.36 | 0.68 | 0.995 | Eu 23% |
| 8 | 1.34 to 1.85 | 2.20 | 0.57 | 0.994 | Cd 24% |
| 9 | 1.46 to 1.93 | 2.14 | 0.61 | 0.994 | Eu 26% |
| 10 | 1.57 to 2.00 | 2.13 | 0.62 | 0.993 | Eu 25% |
| 11 | 1.64 to 2.04 | 2.06 | 0.46 | 0.993 | Eu 28% |
| 12 | 1.76 to 2.07 | 2.01 | 0.40 | 0.992 | Eu 30% |
| 13 | 1.85 to 2.10 | 1.95 | 0.31 | 0.992 | Eu 31% |
| 14 | 1.93 to 2.15 | 1.86 | 0.34 | 0.991 | Eu 31% |
| 15 | 1.98 to 2.22 | 1.71 | 0.24 | 0.991 | Eu 30% |
| 16 | 2.02 to 2.26 | 1.70 | 0.25 | 0.990 | Eu 29% |
| 17 | 2.06 to 2.32 | 1.71 | 0.20 | 0.990 | Eu 33% |
| 18 | 2.15 to 2.37 | 1.66 | 0.20 | 0.989 | Eu 33% |
| 19 | 2.22 to 2.42 | 1.70 | 0.19 | 0.988 | Eu 31% |
| 20 | 2.26 to 2.49 | 1.65 | 0.18 | 0.988 | Eu 31% |
| 21 | 2.29 to 2.54 | 1.68 | 0.18 | 0.988 | Eu 29% |
| 22 | 2.32 to 2.61 | 1.72 | 0.23 | 0.987 | Eu 25% |
| 23 | 2.36 to 2.64 | 1.77 | 0.21 | 0.986 | Eu 23% |
| 24 | 2.41 to 2.68 | 1.77 | 0.18 | 0.986 | Eu 25% |
| 25 | 2.48 to 2.72 | 1.72 | 0.19 | 0.985 | Eu 23% |
| 26 | 2.54 to 2.76 | 1.72 | 0.19 | 0.985 | Eu 23% |
| 27 | 2.56 to 2.81 | 1.68 | 0.22 | 0.984 | Se 23% |
| 28 | 2.64 to 2.86 | 1.67 | 0.23 | 0.984 | Se 24% |
| 29 | 2.68 to 2.89 | 1.68 | 0.23 | 0.983 | Se 24% |
| 30 | 2.76 to 2.95 | 1.68 | 0.20 | 0.983 | Se 25% |
| 31 | 2.81 to 2.99 | 1.66 | 0.20 | 0.982 | Se 26% |
| 32 | 2.88 to 3.04 | 1.70 | 0.15 | 0.982 | Se 26% |
| 33 | 2.93 to 3.09 | 1.66 | 0.17 | 0.981 | Se 28% |
| 34 | 2.98 to 3.14 | 1.61 | 0.17 | 0.980 | Se 30% |
| 35 | 3.02 to 3.17 | 1.62 | 0.19 | 0.980 | Se 32% |
| 36 | 3.06 to 3.23 | 1.67 | 0.18 | 0.979 | Se 31% |
| 37 | 3.12 to 3.27 | 1.68 | 0.21 | 0.979 | Se 31% |
| 38 | 3.17 to 3.32 | 1.72 | 0.16 | 0.978 | Se 31% |
| 39 | 3.23 to 3.39 | 1.71 | 0.17 | 0.977 | Se 32% |
| 40 | 3.31 to 3.42 | 1.70 | 0.18 | 0.976 | Se 32% |
| 41 | 3.36 to 3.45 | 1.76 | 0.20 | 0.976 | Se 32% |
| 42 | 3.39 to 3.53 | 1.67 | 0.14 | 0.975 | Se 35% |
| 43 | 3.41 to 3.58 | 1.74 | 0.14 | 0.974 | Se 35% |
| 44 | 3.48 to 3.67 | 1.72 | 0.20 | 0.973 | Se 34% |
| 45 | 3.54 to 3.72 | 1.76 | 0.17 | 0.972 | Se 35% |
| 46 | 3.57 to 3.76 | 1.75 | 0.18 | 0.972 | Se 34% |
| 47 | 3.62 to 3.81 | 1.77 | 0.16 | 0.971 | Se 34% |
| 48 | 3.68 to 3.87 | 1.76 | 0.17 | 0.970 | Se 34% |
| 49 | 3.75 to 3.90 | 1.76 | 0.15 | 0.969 | Se 34% |
| 50 | 3.81 to 3.94 | 1.78 | 0.14 | 0.968 | Se 35% |
| 51 | 3.88 to 4.00 | 1.86 | 0.12 | 0.968 | Se 36% |
| 52 | 3.93 to 4.04 | 1.90 | 0.12 | 0.967 | Se 37% |
| 53 | 3.99 to 4.08 | 1.83 | 0.13 | 0.966 | Se 39% |
| 54 | 4.02 to 4.13 | 1.82 | 0.10 | 0.965 | Se 38% |
| 55 | 4.07 to 4.18 | 1.79 | 0.11 | 0.964 | Se 39% |
| 56 | 4.13 to 4.21 | 1.79 | 0.13 | 0.964 | Se 39% |
| 57 | 4.16 to 4.27 | 1.78 | 0.12 | 0.963 | Se 39% |
| 58 | 4.22 to 4.32 | 1.78 | 0.10 | 0.962 | Se 40% |
| 59 | 4.26 to 4.40 | 1.79 | 0.13 | 0.961 | Se 39% |
| 60 | 4.29 to 4.44 | 1.78 | 0.10 | 0.960 | Se 39% |
| 61 | 4.34 to 4.49 | 1.77 | 0.12 | 0.959 | O 39% |
| 62 | 4.36 to 4.54 | 1.85 | 0.14 | 0.958 | O 39% |
| 63 | 4.45 to 4.60 | 1.82 | 0.13 | 0.957 | Se 38% |
| 64 | 4.49 to 4.65 | 1.78 | 0.12 | 0.956 | Se 38% |
| 65 | 4.59 to 4.69 | 1.87 | 0.12 | 0.955 | O 38% |
| 66 | 4.65 to 4.76 | 1.80 | 0.11 | 0.954 | O 39% |
| 67 | 4.70 to 4.82 | 1.75 | 0.11 | 0.953 | O 40% |
| 68 | 4.75 to 4.87 | 1.72 | 0.12 | 0.952 | O 40% |
| 69 | 4.82 to 4.91 | 1.75 | 0.09 | 0.951 | O 42% |
| 70 | 4.87 to 4.98 | 1.76 | 0.11 | 0.950 | O 44% |
| 71 | 4.91 to 5.03 | 1.69 | 0.12 | 0.949 | O 45% |
| 72 | 4.98 to 5.09 | 1.74 | 0.15 | 0.947 | O 49% |
| 73 | 5.05 to 5.20 | 1.68 | 0.11 | 0.946 | O 52% |
| 74 | 5.13 to 5.25 | 1.71 | 0.11 | 0.944 | O 52% |
| 75 | 5.20 to 5.32 | 1.74 | 0.12 | 0.943 | O 53% |
| 76 | 5.26 to 5.38 | 1.77 | 0.12 | 0.942 | O 55% |
| 77 | 5.34 to 5.45 | 1.79 | 0.13 | 0.941 | O 56% |
| 78 | 5.38 to 5.49 | 1.78 | 0.13 | 0.939 | O 58% |
| 79 | 5.43 to 5.58 | 1.79 | 0.11 | 0.938 | O 61% |
| 80 | 5.48 to 5.63 | 1.85 | 0.10 | 0.937 | O 66% |
| 81 | 5.53 to 5.69 | 1.86 | 0.13 | 0.935 | O 67% |
| 82 | 5.64 to 5.76 | 1.86 | 0.14 | 0.934 | O 69% |
| 83 | 5.72 to 5.83 | 1.77 | 0.12 | 0.932 | O 67% |
| 84 | 5.78 to 5.89 | 1.78 | 0.14 | 0.931 | O 67% |
| 85 | 5.81 to 5.96 | 1.68 | 0.13 | 0.929 | O 70% |
| 86 | 5.89 to 6.07 | 1.67 | 0.13 | 0.927 | O 72% |
| 87 | 5.97 to 6.16 | 1.70 | 0.12 | 0.925 | O 70% |
| 88 | 6.05 to 6.21 | 1.67 | 0.14 | 0.924 | O 70% |
| 89 | 6.13 to 6.27 | 1.74 | 0.08 | 0.922 | O 74% |
| 90 | 6.20 to 6.34 | 1.66 | 0.10 | 0.920 | O 72% |
| 91 | 6.28 to 6.44 | 1.65 | 0.09 | 0.918 | O 77% |
| 92 | 6.34 to 6.48 | 1.64 | 0.09 | 0.917 | O 80% |
| 93 | 6.42 to 6.55 | 1.57 | 0.08 | 0.915 | O 79% |
| 94 | 6.48 to 6.62 | 1.56 | 0.12 | 0.913 | O 80% |
| 95 | 6.57 to 6.71 | 1.52 | 0.14 | 0.912 | O 80% |
| 96 | 6.62 to 6.80 | 1.51 | 0.12 | 0.910 | O 81% |
| 97 | 6.69 to 6.85 | 1.50 | 0.12 | 0.908 | O 81% |
| 98 | 6.75 to 6.92 | 1.45 | 0.09 | 0.906 | O 82% |
| 99 | 6.80 to 7.01 | 1.42 | 0.08 | 0.904 | O 83% |
| 100 | 6.91 to 7.10 | 1.42 | 0.10 | 0.902 | O 86% |
| 101 | 6.99 to 7.17 | 1.47 | 0.08 | 0.899 | O 88% |
| 102 | 7.10 to 7.34 | 1.40 | 0.05 | 0.896 | O 87% |
| 103 | 7.20 to 7.44 | 1.48 | 0.10 | 0.893 | O 86% |
| 104 | 7.35 to 7.75 | 1.47 | 0.08 | 0.887 | O 85% |
| 105 | 7.67 to 7.92 | 1.32 | 0.06 | 0.880 | O 84% |
| 106 | 7.91 to 8.33 | 1.32 | 0.11 | 0.870 | O 89% |
| 107 | 8.34 to 8.51 | 1.13 | 0.05 | 0.861 | O 88% |
| 108 | 9.75 to 9.79 | 0.99 | 0.02 | 0.819 | O 90% |
| 109 | 10.06 to 10.17 | 0.64 | 0.02 | 0.808 | O 91% |
| 110 | 10.63 to 10.78 | 0.29 | 0.03 | 0.788 | O 91% |
| 111 | 11.01 to 11.14 | 0.50 | 0.03 | 0.775 | O 91% |
| 112 | 11.12 to 11.23 | 0.60 | 0.01 | 0.771 | O 91% |
| 113 | 11.18 to 11.30 | 0.61 | 0.03 | 0.769 | O 90% |
| 114 | 11.23 to 11.37 | 0.59 | 0.04 | 0.767 | O 90% |
| 115 | 11.31 to 11.42 | 0.59 | 0.03 | 0.765 | O 90% |
| 116 | 11.37 to 11.48 | 0.61 | 0.03 | 0.762 | O 89% |
| 117 | 11.44 to 11.54 | 0.64 | 0.01 | 0.761 | O 91% |
| 118 | 11.47 to 11.64 | 0.63 | 0.02 | 0.758 | O 91% |
| 119 | 11.54 to 11.73 | 0.62 | 0.01 | 0.756 | O 91% |
| 120 | 11.61 to 11.83 | 0.63 | 0.01 | 0.751 | O 91% |
| 121 | 11.94 to 12.09 | 0.59 | 0.04 | 0.741 | O 91% |
| 122 | 12.01 to 12.18 | 0.53 | 0.07 | 0.738 | O 91% |
| 123 | 12.11 to 12.22 | 0.48 | 0.09 | 0.736 | O 91% |
| 124 | 12.15 to 12.32 | 0.51 | 0.07 | 0.734 | O 91% |
| 125 | 12.24 to 12.39 | 0.53 | 0.05 | 0.731 | O 91% |
| 126 | 12.28 to 12.43 | 0.55 | 0.04 | 0.730 | O 91% |
| 127 | 12.43 to 12.59 | 0.58 | 0.02 | 0.724 | O 92% |
| 128 | 12.60 to 12.81 | 0.50 | 0.04 | 0.717 | O 91% |
| 129 | 12.74 to 12.94 | 0.48 | 0.05 | 0.711 | O 89% |
| 130 | 12.92 to 13.06 | 0.53 | 0.03 | 0.706 | O 89% |
| 131 | 13.25 to 13.40 | 0.42 | 0.03 | 0.693 | O 88% |
| 132 | 13.50 to 13.63 | 0.60 | 0.03 | 0.685 | O 90% |
| 133 | 13.62 to 13.91 | 0.42 | 0.02 | 0.676 | O 79% |
| 134 | 13.75 to 14.00 | 0.43 | 0.02 | 0.673 | O 79% |
| 135 | 13.86 to 14.07 | 0.45 | 0.03 | 0.670 | O 80% |
| 136 | 13.91 to 14.16 | 0.44 | 0.02 | 0.668 | O 80% |
| 137 | 14.01 to 14.28 | 0.44 | 0.02 | 0.664 | O 82% |
| 138 | 14.15 to 14.42 | 0.46 | 0.02 | 0.660 | O 83% |
| 139 | 14.29 to 14.47 | 0.44 | 0.02 | 0.655 | O 83% |
| 140 | 14.35 to 14.67 | 0.43 | 0.03 | 0.649 | O 83% |
| 141 | 14.60 to 14.83 | 0.43 | 0.02 | 0.643 | O 85% |
| 142 | 14.71 to 15.01 | 0.47 | 0.03 | 0.638 | O 86% |
| 143 | 14.98 to 15.38 | 0.36 | 0.05 | 0.627 | O 87% |
| 144 | 15.55 to 15.73 | 0.51 | 0.02 | 0.608 | O 87% |
| 145 | 20.97 to 21.20 | 0.35 | 0.08 | 0.418 | O 82% |
| 146 | 21.14 to 21.47 | 0.38 | 0.10 | 0.411 | O 82% |
| 147 | 21.38 to 21.77 | 0.39 | 0.05 | 0.404 | O 82% |
| 148 | 21.63 to 21.91 | 0.46 | 0.05 | 0.397 | O 82% |
| 149 | 21.83 to 22.12 | 0.32 | 0.02 | 0.391 | O 82% |
| 150 | 22.06 to 22.25 | 0.22 | 0.05 | 0.385 | O 82% |
| 151 | 22.21 to 22.34 | 0.31 | 0.03 | 0.381 | O 82% |
| 152 | 22.30 to 22.46 | 0.30 | 0.03 | 0.378 | O 82% |
| 153 | 22.46 to 22.66 | 0.30 | 0.03 | 0.373 | O 82% |
| 154 | 22.55 to 22.73 | 0.33 | 0.06 | 0.371 | O 82% |
| 155 | 22.62 to 22.80 | 0.34 | 0.02 | 0.368 | O 82% |
| 156 | 22.71 to 22.88 | 0.35 | 0.03 | 0.366 | O 82% |
| 157 | 22.77 to 22.94 | 0.33 | 0.03 | 0.364 | O 82% |
| 158 | 22.82 to 23.04 | 0.33 | 0.04 | 0.361 | O 82% |
| 159 | 22.96 to 23.13 | 0.33 | 0.02 | 0.359 | O 82% |
| 160 | 23.03 to 23.25 | 0.33 | 0.03 | 0.356 | O 82% |
| 161 | 23.13 to 23.37 | 0.35 | 0.03 | 0.353 | O 82% |
| 162 | 23.23 to 23.67 | 0.34 | 0.02 | 0.348 | O 83% |
| 163 | 23.33 to 23.81 | 0.35 | 0.03 | 0.344 | O 83% |
| 164 | 23.41 to 23.91 | 0.33 | 0.04 | 0.342 | O 83% |
| 165 | 23.47 to 23.95 | 0.30 | 0.04 | 0.339 | O 84% |
| 166 | 23.63 to 24.06 | 0.31 | 0.06 | 0.335 | O 84% |
| 167 | 23.81 to 24.23 | 0.29 | 0.05 | 0.332 | O 85% |
| 168 | 23.99 to 24.29 | 0.32 | 0.07 | 0.328 | O 85% |
| 169 | 24.16 to 24.47 | 0.30 | 0.05 | 0.322 | O 86% |
| 170 | 24.36 to 24.60 | 0.31 | 0.04 | 0.318 | O 87% |
| 171 | 24.48 to 24.67 | 0.30 | 0.03 | 0.315 | O 88% |
| 172 | 24.59 to 24.70 | 0.31 | 0.02 | 0.313 | O 89% |
| 173 | 24.64 to 24.75 | 0.32 | 0.01 | 0.312 | O 89% |
| 174 | 24.69 to 24.83 | 0.31 | 0.03 | 0.311 | O 88% |
| 175 | 24.76 to 24.88 | 0.30 | 0.02 | 0.309 | O 88% |
| 176 | 24.82 to 24.95 | 0.33 | 0.02 | 0.307 | O 88% |
| 177 | 24.86 to 25.02 | 0.33 | 0.04 | 0.306 | O 88% |
| 178 | 25.05 to 25.16 | 0.31 | 0.02 | 0.302 | O 88% |
| 179 | 25.26 to 25.44 | 0.29 | 0.02 | 0.295 | O 88% |
| 180 | 25.88 to 26.08 | 0.20 | 0.01 | 0.280 | O 86% |

#### Expansion to first order

Warming at a fixed cell builds up a thermal pressure, positive in compression, whose slope with temperature is Σ c·γᵢ/V over the modes, where c is a mode's heat capacity. Letting the cell yield turns that into α = S·Σ c·γ/V. At 300 K, Cv = 2.3571 k per atom and V = 14.717 Å³ per atom, so Cv/V = 2.2113 MPa/K.

| Direction | γ, weighted by heat capacity | Thermal pressure's slope (MPa/K) | α (10⁻⁶/K) |
| --- | --- | --- | --- |
| xx | 1.582 | 3.499 | 37.90 |
| yy | 1.312 | 2.901 | 10.35 |
| zz | 1.469 | 3.248 | 10.18 |
| yz | 0.005 | 0.012 | 12.55 |
| xz | −0.001 | −0.001 | 10.74 |
| xy | 0.124 | 0.275 | −8.66 |

The first three add up to a volume coefficient of 58.4×10⁻⁶/K, and the shears are engineering strains. The tensor's principal values are 2.6, 16.5, 39.3×10⁻⁶/K. Zero-point motion alone swells the static cell by 0.81% in volume. The heat capacity at constant pressure adds T·V·α·C·α, which is 0.0619 k per atom at 300 K.

| T (K) | γ = αBV/Cv | α along a (10⁻⁶/K) | along b | along c | α volume | Volume over the static one (%) | Cp (J/(K mol of atoms)) |
| --- | --- | --- | --- | --- | --- | --- | --- |
| 30 | 2.547 | 10.00 | 2.17 | 1.03 | 12.64 | 0.822 | 2.420 |
| 40 | 2.295 | 14.30 | 3.43 | 1.81 | 18.79 | 0.838 | 3.995 |
| 50 | 2.158 | 18.06 | 4.65 | 2.65 | 24.42 | 0.859 | 5.527 |
| 75 | 1.983 | 25.08 | 7.12 | 4.47 | 35.36 | 0.935 | 8.730 |
| 100 | 1.877 | 29.45 | 8.79 | 5.76 | 42.45 | 1.033 | 11.107 |
| 125 | 1.791 | 32.18 | 9.94 | 6.69 | 47.11 | 1.145 | 12.952 |
| 150 | 1.717 | 33.97 | 10.76 | 7.37 | 50.32 | 1.267 | 14.462 |
| 200 | 1.600 | 36.07 | 11.87 | 8.31 | 54.39 | 1.530 | 16.854 |
| 250 | 1.514 | 37.22 | 12.59 | 8.91 | 56.83 | 1.809 | 18.687 |
| 300 | 1.452 | 37.92 | 13.09 | 9.32 | 58.43 | 2.097 | 20.113 |
| 350 | 1.407 | 38.39 | 13.45 | 9.61 | 59.54 | 2.392 | 21.229 |
| 400 | 1.374 | 38.71 | 13.72 | 9.83 | 60.34 | 2.692 | 22.110 |
| 450 | 1.350 | 38.94 | 13.92 | 9.99 | 60.93 | 2.995 | 22.817 |
| 500 | 1.332 | 39.11 | 14.07 | 10.11 | 61.38 | 3.301 | 23.392 |
| 600 | 1.306 | 39.34 | 14.29 | 10.28 | 62.00 | 3.918 | 24.273 |
| 700 | 1.290 | 39.48 | 14.43 | 10.39 | 62.40 | 4.540 | 24.922 |
| 800 | 1.279 | 39.58 | 14.52 | 10.47 | 62.67 | 5.166 | 25.432 |

Under 30 K the mesh is too coarse for the few modes that count. By 900 K the strain from warming has passed 1.7% in the mean or 3% in one direction, and a theory of first order gives no value.

#### The quasi-harmonic approximation over volume

At each of these volumes the cell's shape and the atoms were relaxed in the static potential, and the phonons were calculated again. Energies are in meV per atom, the static one being measured from the static minimum.

| Change (%) | Volume (Å³/atom) | Static energy | Static pressure (GPa) | Lowest mode (THz) | Mean (THz) | Phonons' free energy at 0 K | 300 K | 600 K | 900 K | In the fit |
| --- | --- | --- | --- | --- | --- | --- | --- | --- | --- | --- |
| −3.5 | 14.202 | 3.37 | 2.177 | 0.23 | 10.038 | 62.27 | 23.73 | −78.14 | −216.93 | yes |
| −2.0 | 14.423 | 1.06 | 1.182 | 0.22 | 9.935 | 61.63 | 22.26 | −80.85 | −220.92 | yes |
| −1.0 | 14.570 | 0.26 | 0.570 | 0.21 | 9.867 | 61.21 | 21.22 | −82.79 | −223.78 | yes |
| 0.0 | 14.717 | 0.00 | 0.000 | 0.21 | 9.801 | 60.80 | 20.18 | −84.71 | −226.63 | yes |
| 1.0 | 14.864 | 0.25 | −0.529 | 0.19 | 9.736 | 60.40 | 19.13 | −86.68 | −229.55 | yes |
| 2.0 | 15.011 | 0.96 | −1.019 | 0.18 | 9.673 | 60.01 | 18.07 | −88.67 | −232.48 | yes |
| 3.5 | 15.232 | 2.84 | −1.705 | 0.16 | 9.589 | 59.49 | 16.78 | −91.08 | −236.05 | yes |
| 5.0 | 15.453 | 5.62 | −2.317 | 0.15 | 9.505 | 58.96 | 15.27 | −93.92 | −240.26 | yes |
| 7.0 | 15.747 | 10.56 | −3.038 | 0.11 | 9.404 | 58.33 | 13.49 | −97.29 | −245.25 | yes |
| 9.5 | 16.115 | 18.40 | −3.732 | 0.19i | 9.299 | 57.69 | 11.59 | −100.87 | −250.55 | no |

Modes that are imaginary or under 0.1 THz are left out of the sums, and take their entropy with them. So the fit uses the longest run of volumes round the static one in which a real lowest mode keeps a third of its frequency, the share that is left out changes by under 0.05%, the cell relaxed, and the results lie on smooth curves.

The static energy is fitted by a third-order Birch–Murnaghan curve, which gives the calculated pressures within 0.01 GPa, and the phonons' free energy by a parabola, which misses it at 300 K by at most 0.095 meV per atom. Their sum F is least at the equilibrium volume. There B = V·∂²F/∂V², α = (∂s/∂V)/B with s the entropy, and Cp = Cv + T·V·B·α².

| T (K) | Volume (Å³/atom) | B (GPa) | α volume (10⁻⁶/K) | The same to first order | Cp (J/(K mol of atoms)) |
| --- | --- | --- | --- | --- | --- |
| 0 | 14.8343 | 54.0 | 0.0 | 0.0 | 0.000 |
| 50 | 14.8412 | 53.7 | 22.9 | 24.4 | 5.633 |
| 75 | 14.8521 | 53.4 | 33.8 | 35.4 | 8.840 |
| 100 | 14.8660 | 53.1 | 41.0 | 42.4 | 11.205 |
| 125 | 14.8822 | 52.8 | 45.9 | 47.1 | 13.038 |
| 150 | 14.9000 | 52.4 | 49.3 | 50.3 | 14.537 |
| 200 | 14.9386 | 51.7 | 53.9 | 54.4 | 16.913 |
| 250 | 14.9803 | 51.0 | 57.0 | 56.8 | 18.735 |
| 300 | 15.0240 | 50.3 | 59.3 | 58.4 | 20.154 |
| 350 | 15.0692 | 49.5 | 61.1 | 59.5 | 21.264 |
| 400 | 15.1159 | 48.8 | 62.6 | 60.3 | 22.143 |
| 450 | 15.1634 | 48.1 | 63.9 | 60.9 | 22.848 |
| 500 | 15.2125 | 47.4 | 65.0 | 61.4 | 23.425 |
| 600 | 15.3133 | 45.9 | 67.1 | 62.0 | 24.315 |
| 700 | 15.4180 | 44.5 | 69.1 | 62.4 | 24.983 |
| 800 | 15.5266 | 43.1 | 70.9 | 62.7 | 25.521 |
| 900 | 15.6386 | 41.7 | 72.8 | none | 25.981 |

By 1000 K the least free energy has left the volumes in the fit, and no value is given.

#### Error bars

The first-order calculation was repeated with a supercell of 240 atoms, a mesh of 8×6×2 and strains of ±1.0%. Its lowest mode is 0.12i THz. At 300 K the two runs give the following.

| Run | α along a (10⁻⁶/K) | along b | along c | α volume | γ = αBV/Cv | Static B (GPa) | Cp (J/(K mol of atoms)) | Entropy (J/(K mol of atoms)) |
| --- | --- | --- | --- | --- | --- | --- | --- | --- |
| Main | 37.92 | 13.09 | 9.32 | 58.43 | 1.45 | 54.95 | 20.11 | 25.60 |
| Repeated | 36.32 | 14.18 | 8.31 | 57.09 | 1.42 | 54.92 | 20.08 | 25.67 |

The fit over volume was repeated without an outer volume.

| Fit | B (GPa) | α volume (10⁻⁶/K) |
| --- | --- | --- |
| All volumes | 50.27 | 59.27 |
| Without the smallest | 50.90 | 58.99 |
| Without the largest | 49.90 | 60.11 |

| Value | Source | Arithmetic | Change |
| --- | --- | --- | --- |
| Volume expansion, first order (10⁻⁶/K) | supercell, mesh and strain | 57.09 − 58.43 | −1.34 |
| Volume expansion, first order (10⁻⁶/K) | the two theories | 59.27 − 58.43 | 0.84 |
| Volume expansion, quasi-harmonic over volume (10⁻⁶/K) | the two theories | 58.43 − 59.27 | −0.84 |
| Volume expansion, quasi-harmonic over volume (10⁻⁶/K) | the fit's range | 60.11 − 59.27 | 0.84 |
| Grüneisen parameter, αBV/Cv | supercell, mesh and strain | 1.42 − 1.45 | −0.03 |
| Grüneisen parameter, αBV/Cv | the two theories | 0.84 × 0.0248, which is BV/Cv in 10⁶ K | 0.02 |
| Cp (J/(K mol of atoms)) | supercell, mesh and strain | 20.08 − 20.11 | −0.03 |
| Cp (J/(K mol of atoms)) | the expansion's bar | 2 × 1.58/58.43 × 0.51, which is Cp − Cv | 0.03 |
| Vibrational entropy (J/(K mol of atoms)) | supercell, mesh and strain | 25.67 − 25.60 | 0.07 |
| Static bulk modulus (GPa) | supercell, mesh and strain | 54.92 − 54.95 | −0.03 |
| Bulk modulus, quasi-harmonic over volume (GPa) | the fit's range | 50.90 − 50.27 | 0.63 |

A value's bar is the root of the sum of the squares of its changes, and at least one in the last place that is printed.

### The polymorph's values

| At 300 K | Value | Error bar | The bar covers | Spread among orderings |
| --- | --- | --- | --- | --- |
| Volume expansion, first order (10⁻⁶/K) | 59.0 | ±2.2 | supercell, mesh and strain; the two theories | 0.5 |
| Volume expansion, quasi-harmonic over volume (10⁻⁶/K) | 60.9 | ±4.1 | the two theories; the fit's range | 1.3 |
| Grüneisen parameter, αBV/Cv | 1.47 | ±0.05 | supercell, mesh and strain; the two theories | 0.02 |
| Cp (J/(K mol of atoms)) | 20.13 | ±0.05 | supercell, mesh and strain; the expansion's bar | 0.01 |
| Vibrational entropy (J/(K mol of atoms)) | 25.61 | ±0.05 | supercell, mesh and strain | 0.01 |
| Static bulk modulus (GPa) | 55.1 | ±0.1 | supercell, mesh and strain | 0.1 |
| Bulk modulus, quasi-harmonic over volume (GPa) | 49.7 | ±2.2 | the fit's range | 0.5 |
| Cp (J/(g K)) | 0.412 | ±0.001 | supercell, mesh and strain; the expansion's bar | 0.000 |
| Debye temperature of the hot limit, from the mean square frequency (K) | 775 | not calculated | nothing | 0 |

The linear expansion of ordering F3-27 at 300 K, to first order and in 10⁻⁶/K, is:

| Run | Along a | Along b | Along c | Least principal value | Middle | Greatest |
| --- | --- | --- | --- | --- | --- | --- |
| Main | 38.1 | 13.1 | 10.0 | 3.2 | 16.8 | 39.5 |
| Repeated with other settings | 37.5 | 13.8 | 10.4 | 3.4 | 17.3 | 39.0 |

As a test, six supercells were drawn from the harmonic phonons' own distribution of displacements, with zero-point motion. This is the rms force that the harmonic constants miss in them, as a share of the whole, at the first of 100, 300 and 600 K where it passes 40%. A large share need not shift an element's mean frequency much.

| T (K) | All atoms of ordering F3-27 | O | Se | Sr | Cd | Eu |
| --- | --- | --- | --- | --- | --- | --- |
| 600 | 43% | 45% | 33% | 46% | 63% | 54% |

| T (K) | All atoms of ordering F3-1 | O | Se | Sr | Cd | Eu |
| --- | --- | --- | --- | --- | --- | --- |
| 600 | 42% | 44% | 33% | 49% | 52% | 65% |

Each error bar is the weighted mean of the orderings' own. No bar covers anharmonicity beyond the quasi-harmonic level or the functional's error. The potential has no spins, so magnetic order, its heat capacity and its coupling to the lattice are left out. In ordering F3-27 43% of the rms force at 600 K isn't harmonic, so its values at that temperature and above are rough. In ordering F3-1 42% of the rms force at 600 K isn't harmonic, so its values at that temperature and above are rough. No separate long-range electric term is added to the phonons, so the splitting of longitudinal from transverse optical modes is missing at Γ and rough near it. Values above room temperature assume that the phase survives.

The route over volume fits a parabola to the phonons' free energy and entropy. On the same volumes, other polynomials give:

| T (K) | Fit | Volume expansion (10⁻⁶/K) | Bulk modulus (GPa) |
| --- | --- | --- | --- |
| 300 | Parabola, as above | 60.9 | 49.7 |
| 300 | Cubic | 54.1 | 55.8 |
| 300 | Quartic | 51.2 | 59.8 |
| 400 | Parabola, as above | 64.6 | 48.0 |
| 400 | Cubic | 51.9 | 58.4 |
| 400 | Quartic | 45.8 | 67.1 |

So these quasi-harmonic values hang on the fit's order, which no bar covers. The higher orders also follow the noise more, so they don't replace the parabola's.

## Inelastic neutron scattering of polymorph F3

The phonons here are calculated in the learned interatomic potential that was used for the structure search.

A neutron that creates a phonon loses that phonon's energy, so the scattering at each momentum transfer Q maps the spectrum. For one mode of angular frequency ω and eigenvector e, the strength is |Σ b·exp(−Q·U·Q/2)·(Q·e)/√m|²·(n + 1)·ħ/(2ω). Σ runs over the primitive cell's N atoms, b is the natural element's coherent scattering length in pymatgen's table, U the atom's mean square displacement, m its mass and n the mode's occupation. The dynamical matrix is taken at Q with the atoms' positions in its phases, so e already holds the phase factor through which the atoms interfere. S(Q, E) is the sum of the strengths in an energy bin, averaged over the directions of Q, and divided by N and by the bin's width. Modes under 0.1 THz are left out.

Polymorph F3 is an ensemble of orderings. This covers ordering F3-27 (P1, 60 atoms) and ordering F3-1 (P1, 60 atoms), which stand for 59% and 40% of its weight at 300 K, each for itself and for any uncalculated orderings that are assigned to it.

### Ordering F3-27

The phonons are the learned potential's, from a supercell of 480 atoms. In each of 40 shells of Q, 0.25 1/Å thick, 100 vectors were drawn at random. The table gives S(Q, E) in thousandths of fm² per meV and atom, averaged over ranges of Q in 1/Å. Empty rows are skipped. Below the optical modes the scattering comes from few of the vectors, and is the least sure. Warming fills the low modes, but its thermal factor also weakens every one-phonon line, so the warm spectrum can lie under the cold one at high energies.

| Energy (meV) | 20 K, Q 0 to 2 | 20 K, Q 2 to 4 | 20 K, Q 4 to 6 | 20 K, Q 6 to 8 | 20 K, Q 8 to 10 | 300 K, Q 2 to 10 |
| --- | --- | --- | --- | --- | --- | --- |
| 0.0 to 2.6 | 0.9 | 8.2 | 17.0 | 23.7 | 33.1 | 128.4 |
| 2.6 to 5.2 | 2.6 | 30.1 | 79.2 | 118.2 | 198.4 | 359.0 |
| 5.2 to 7.9 | 3.6 | 40.1 | 108.5 | 177.7 | 263.9 | 364.2 |
| 7.9 to 10.5 | 3.7 | 38.7 | 106.0 | 181.2 | 274.9 | 287.6 |
| 10.5 to 13.1 | 4.2 | 36.5 | 102.8 | 171.0 | 263.9 | 225.3 |
| 13.1 to 15.7 | 4.4 | 29.8 | 88.4 | 142.4 | 224.3 | 163.6 |
| 15.7 to 18.4 | 4.9 | 30.0 | 87.8 | 141.9 | 220.3 | 145.3 |
| 18.4 to 21.0 | 3.8 | 26.9 | 75.2 | 126.3 | 191.2 | 114.1 |
| 21.0 to 23.6 | 3.1 | 26.0 | 67.6 | 118.1 | 170.6 | 93.4 |
| 23.6 to 26.2 | 2.6 | 23.0 | 59.4 | 103.6 | 144.8 | 75.2 |
| 26.2 to 28.9 | 3.2 | 22.8 | 60.2 | 99.4 | 145.9 | 70.4 |
| 28.9 to 31.5 | 1.5 | 10.4 | 27.4 | 45.8 | 62.9 | 30.6 |
| 31.5 to 34.1 | 0.7 | 5.0 | 13.5 | 21.7 | 31.2 | 13.9 |
| 34.1 to 36.7 | 0.4 | 2.7 | 6.6 | 11.1 | 16.2 | 6.8 |
| 39.4 to 42.0 | 0.5 | 3.6 | 8.5 | 14.4 | 22.6 | 8.8 |
| 42.0 to 44.6 | 0.3 | 2.0 | 5.0 | 9.3 | 12.7 | 4.5 |
| 44.6 to 47.2 | 1.5 | 8.5 | 22.8 | 40.1 | 57.3 | 20.4 |
| 47.2 to 49.9 | 1.5 | 8.6 | 22.2 | 39.3 | 58.7 | 20.6 |
| 49.9 to 52.5 | 1.7 | 9.4 | 24.7 | 44.3 | 64.3 | 23.9 |
| 52.5 to 55.1 | 0.7 | 3.8 | 9.7 | 18.4 | 25.1 | 9.4 |
| 55.1 to 57.7 | 0.8 | 5.5 | 13.3 | 25.8 | 38.3 | 13.4 |
| 57.7 to 60.4 | 1.1 | 6.5 | 16.9 | 29.3 | 43.0 | 15.6 |
| 60.4 to 63.0 | 0.7 | 3.5 | 8.7 | 15.4 | 24.2 | 8.1 |
| 63.0 to 65.6 | 0.3 | 1.4 | 3.9 | 7.2 | 9.6 | 3.5 |
| 86.6 to 89.2 | 0.2 | 2.4 | 5.3 | 10.3 | 13.7 | 5.1 |
| 89.2 to 91.8 | 0.3 | 3.1 | 6.9 | 13.5 | 17.5 | 6.6 |
| 91.8 to 94.5 | 0.6 | 5.9 | 12.8 | 24.5 | 34.4 | 12.3 |
| 94.5 to 97.1 | 0.6 | 5.2 | 11.4 | 22.0 | 30.7 | 10.9 |
| 97.1 to 99.7 | 0.7 | 4.3 | 9.8 | 18.8 | 26.0 | 9.2 |
| 99.7 to 102.3 | 1.0 | 4.5 | 10.8 | 20.7 | 29.3 | 10.1 |
| 102.3 to 105.0 | 1.1 | 4.5 | 10.0 | 20.8 | 30.0 | 9.9 |
| 107.6 to 110.2 | 0.1 | 0.7 | 1.6 | 3.5 | 4.7 | 1.5 |

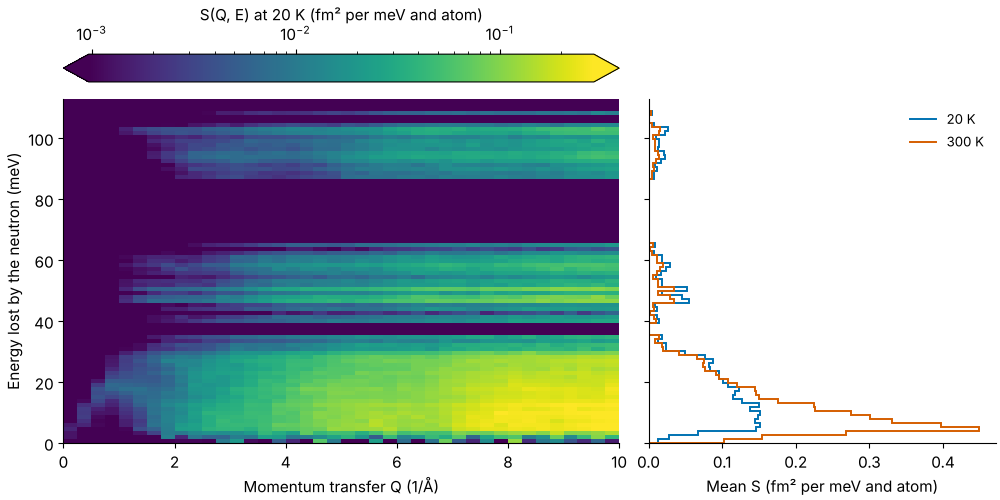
The coherent one-phonon scattering by a powder of ordering F3-27 at 20 K (left, on a logarithmic scale), and its mean over Q from 2 to 10 1/Å at two temperatures (right). The speckle comes from sampling 100 vectors in each shell of Q.

These are the peaks of the mean spectrum at 20 K. A peak is a bin, 1.31 meV wide, that stands over three combined standard errors above the dip between it and any higher one. The search starts after the first bin that lies wholly above 0.1 THz, and at most the ten highest are listed.

| Energy (meV) | THz | S (fm² per meV and atom) | Standard error of S over ten batches of directions |
| --- | --- | --- | --- |
| 9.8 | 2.38 | 0.1516 | ±0.0012 |
| 12.5 | 3.01 | 0.1497 | ±0.0016 |
| 17.7 | 4.28 | 0.1224 | ±0.0016 |
| 34.8 | 8.41 | 0.0183 | ±0.0005 |
| 46.6 | 11.26 | 0.0554 | ±0.0008 |
| 50.5 | 12.21 | 0.0525 | ±0.0007 |
| 58.4 | 14.12 | 0.0292 | ±0.0007 |
| 93.8 | 22.68 | 0.0225 | ±0.0003 |
| 99.1 | 23.95 | 0.0149 | ±0.0002 |
| 103.0 | 24.90 | 0.0259 | ±0.0004 |

### Ordering F3-1

The phonons are the learned potential's, from a supercell of 480 atoms. In each of 40 shells of Q, 0.25 1/Å thick, 100 vectors were drawn at random. The table gives S(Q, E) in thousandths of fm² per meV and atom, averaged over ranges of Q in 1/Å. Empty rows are skipped. Below the optical modes the scattering comes from few of the vectors, and is the least sure. Warming fills the low modes, but its thermal factor also weakens every one-phonon line, so the warm spectrum can lie under the cold one at high energies.

| Energy (meV) | 20 K, Q 0 to 2 | 20 K, Q 2 to 4 | 20 K, Q 4 to 6 | 20 K, Q 6 to 8 | 20 K, Q 8 to 10 | 300 K, Q 2 to 10 |
| --- | --- | --- | --- | --- | --- | --- |
| 0.0 to 2.6 | 0.9 | 12.2 | 15.8 | 21.3 | 37.2 | 139.5 |
| 2.6 to 5.2 | 2.6 | 28.4 | 77.0 | 116.5 | 188.7 | 349.4 |
| 5.2 to 7.8 | 3.6 | 41.3 | 110.3 | 177.7 | 267.5 | 370.4 |
| 7.8 to 10.4 | 3.6 | 37.0 | 102.9 | 176.0 | 267.3 | 282.0 |
| 10.4 to 13.0 | 4.1 | 36.7 | 101.9 | 172.0 | 264.0 | 227.5 |
| 13.0 to 15.7 | 4.6 | 31.0 | 90.5 | 146.8 | 233.0 | 170.5 |
| 15.7 to 18.3 | 5.0 | 30.4 | 90.8 | 147.3 | 226.2 | 150.9 |
| 18.3 to 20.9 | 3.9 | 27.3 | 75.5 | 126.0 | 193.3 | 114.9 |
| 20.9 to 23.5 | 3.0 | 25.4 | 65.9 | 115.5 | 165.8 | 91.4 |
| 23.5 to 26.1 | 2.6 | 22.8 | 59.5 | 103.1 | 144.7 | 75.6 |
| 26.1 to 28.7 | 3.1 | 22.6 | 60.6 | 100.4 | 146.9 | 71.1 |
| 28.7 to 31.3 | 1.7 | 12.2 | 31.6 | 52.4 | 72.7 | 35.6 |
| 31.3 to 33.9 | 0.7 | 4.8 | 12.8 | 20.6 | 29.2 | 13.2 |
| 33.9 to 36.5 | 0.4 | 3.0 | 7.7 | 12.9 | 18.9 | 7.9 |
| 39.1 to 41.7 | 0.4 | 3.0 | 6.9 | 11.8 | 18.9 | 7.3 |
| 41.7 to 44.3 | 0.4 | 2.3 | 5.9 | 10.2 | 14.3 | 5.2 |
| 44.3 to 47.0 | 1.2 | 6.8 | 18.0 | 32.5 | 45.8 | 16.4 |
| 47.0 to 49.6 | 1.7 | 9.6 | 25.2 | 44.2 | 65.5 | 22.9 |
| 49.6 to 52.2 | 1.7 | 10.0 | 26.2 | 46.8 | 68.2 | 25.4 |
| 52.2 to 54.8 | 0.8 | 4.1 | 10.2 | 19.5 | 26.5 | 10.1 |
| 54.8 to 57.4 | 0.6 | 4.3 | 10.3 | 20.5 | 29.9 | 10.5 |
| 57.4 to 60.0 | 1.2 | 7.5 | 19.2 | 33.4 | 49.9 | 18.0 |
| 60.0 to 62.6 | 0.8 | 3.9 | 9.8 | 17.6 | 26.9 | 9.2 |
| 62.6 to 65.2 | 0.3 | 1.7 | 4.6 | 8.4 | 11.8 | 4.1 |
| 86.1 to 88.7 | 0.2 | 2.1 | 4.6 | 9.1 | 12.0 | 4.5 |
| 88.7 to 91.3 | 0.3 | 2.7 | 5.9 | 11.5 | 15.2 | 5.7 |
| 91.3 to 93.9 | 0.5 | 4.9 | 11.1 | 20.7 | 29.0 | 10.4 |
| 93.9 to 96.5 | 0.7 | 6.2 | 13.1 | 25.6 | 35.4 | 12.7 |
| 96.5 to 99.1 | 0.6 | 4.2 | 9.5 | 18.7 | 25.5 | 9.1 |
| 99.1 to 101.7 | 0.7 | 3.6 | 8.7 | 16.1 | 23.0 | 8.0 |
| 101.7 to 104.3 | 1.4 | 5.6 | 12.9 | 26.1 | 37.9 | 12.7 |
| 104.3 to 107.0 | 0.2 | 0.8 | 1.7 | 3.7 | 4.8 | 1.7 |
| 107.0 to 109.6 | 0.2 | 0.8 | 1.6 | 3.6 | 4.7 | 1.6 |

These are the peaks of the mean spectrum at 20 K. A peak is a bin, 1.30 meV wide, that stands over three combined standard errors above the dip between it and any higher one. The search starts after the first bin that lies wholly above 0.1 THz, and at most the ten highest are listed.

| Energy (meV) | THz | S (fm² per meV and atom) | Standard error of S over ten batches of directions |
| --- | --- | --- | --- |
| 5.9 | 1.42 | 0.1528 | ±0.0020 |
| 16.3 | 3.94 | 0.1260 | ±0.0017 |
| 22.8 | 5.52 | 0.0956 | ±0.0012 |
| 26.7 | 6.47 | 0.0867 | ±0.0015 |
| 34.6 | 8.36 | 0.0213 | ±0.0005 |
| 47.6 | 11.51 | 0.0565 | ±0.0008 |
| 50.2 | 12.14 | 0.0505 | ±0.0008 |
| 58.0 | 14.03 | 0.0332 | ±0.0007 |
| 94.6 | 22.87 | 0.0243 | ±0.0004 |
| 102.4 | 24.76 | 0.0305 | ±0.0005 |

### Limits

As a test, six supercells were drawn from the harmonic phonons' own distribution of displacements, with zero-point motion. This is the rms force that the harmonic constants miss in them, as a share of the whole, at the first of 100, 300 and 600 K where it passes 40%. A large share need not shift an element's mean frequency much.

| T (K) | All atoms of ordering F3-27 | O | Se | Sr | Cd | Eu |
| --- | --- | --- | --- | --- | --- | --- |
| 600 | 43% | 45% | 33% | 46% | 63% | 54% |

| T (K) | All atoms of ordering F3-1 | O | Se | Sr | Cd | Eu |
| --- | --- | --- | --- | --- | --- | --- |
| 600 | 42% | 44% | 33% | 49% | 52% | 65% |

The bars cover the sampling alone. Incoherent scattering, absorption, scattering by several phonons and the modes' widths are left out, as is which Q and E an instrument can reach. In ordering F3-27 43% of the rms force at 600 K isn't harmonic, so its values at that temperature and above are rough. In ordering F3-1 42% of the rms force at 600 K isn't harmonic, so its values at that temperature and above are rough. No separate long-range electric term is added to the phonons, so the splitting of longitudinal from transverse optical modes is missing at Γ and rough near it. Neutrons are strongly absorbed by natural Cd and Eu, and that absorption is left out. The potential has no spins, and magnetic scattering is left out. The scattering length of Cd is complex and depends on energy, and one real number is used for it. The scattering length of Eu is complex and depends on energy, and one real number is used for it.

## Powder patterns and thermal motion of polymorph F3

DFT here is VASP in r²SCAN+rVV10.

The phonons here are calculated in the learned interatomic potential that was used for the structure search.

A powder pattern is how a laboratory would recognise the phase. The lines' places follow from the cell by Bragg's law, λ = 2d sin θ, and their strengths from the structure factor F = Σ f·exp(−2π² g·U·g)·exp(2πi g·r), summed over the atoms. Here g is the reciprocal vector of length 1/d, r an atom's place, U its tensor of mean square displacements, and f its scattering strength. For X-rays f starts at the atomic number and falls with sin θ/λ, and for neutrons it's a fixed length, which doesn't grow with the atomic number. Both come from standard tables for neutral, natural atoms. The wavelength is set to λ = 1.5406 Å (copper Kα₁) throughout.

Polymorph F3 is an ensemble of orderings. Patterns were simulated for ordering F3-27 (P1, 60 atoms) and ordering F3-1 (P1, 60 atoms), which stand for 59% and 40% of its weight at 300 K, each for itself and for any uncalculated orderings that are assigned to it. The drawn pattern is their sum with those weights. Each is a periodic ordering, so disorder within a crystal isn't included.

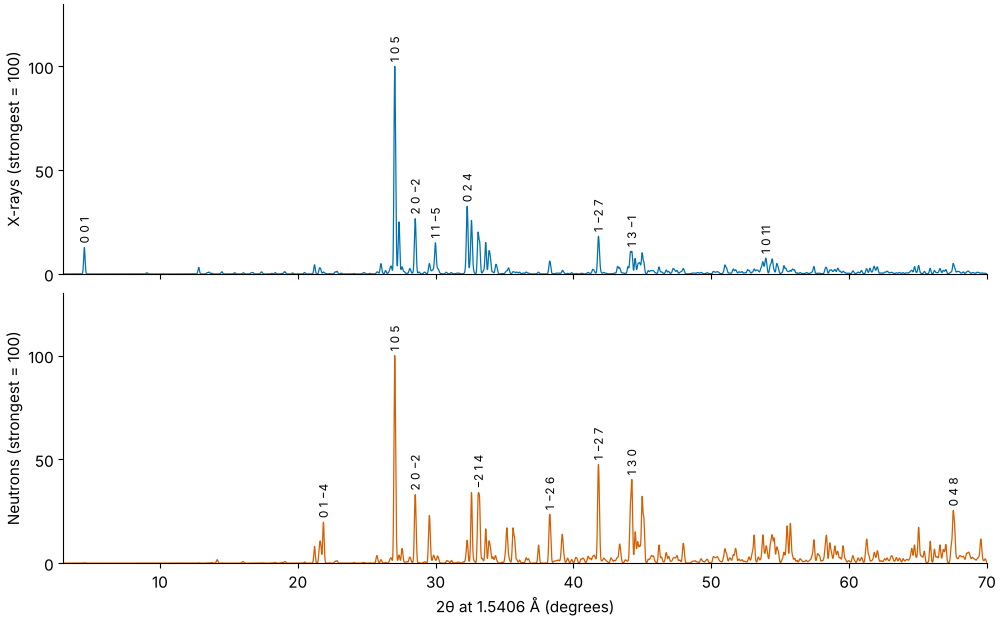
The calculated powder pattern of ordering F3-27 and ordering F3-1, added by their weights as separate crystallites, for X-rays (top) and neutrons (bottom). Lines are given a full width of 0.12°, and some strong peaks are labelled, in the conventional cell of ordering F3-27, by the reflection that adds the most at their top.

### Ordering F3-27

DFT's static cell, in P1, has a = 6.568, b = 7.011 and c = 19.512 Å, with α = 92.0°, β = 92.1° and γ = 101.1°. The thermal strain comes from the learned potential's phonons in twelve strained cells. To first order it is the elastic compliance times Σ E·γ/V, where E is a mode's energy with its zero-point part, γ its Grüneisen tensor and V the volume. At 300 K that gives 1.27%, 0.51% and 0.39% along a, b and c. The cell then has a = 6.651, b = 7.047 and c = 19.588 Å, with α = 91.8°, β = 91.9° and γ = 101.3°, which is 2.1% larger in volume. The fractional coordinates are left as DFT's.

#### Thermal motion

An atom of mass m has U = Σ E·e·e*/(m·ω²), averaged over the mesh's wave vectors and summed over the branches, where E is a mode's energy with its zero-point part and e the atom's part of its eigenvector. These come from the learned potential's harmonic phonons, on a mesh of 10×10×4. A finite mesh misses a little of the longest waves' motion. At 300 K the distinct sites have the following, in Å², with B = 8π²U for the mean.

| Element and Wyckoff letter | x | y | z | Least U | Middle | Greatest | Mean U | B |
| --- | --- | --- | --- | --- | --- | --- | --- | --- |
| O a | 0.2092 | 0.1853 | 0.5294 | 0.0088 | 0.0164 | 0.0194 | 0.0149 | 1.17 |
| O a | 0.2626 | 0.5072 | 0.6225 | 0.0084 | 0.0133 | 0.0145 | 0.0121 | 0.95 |
| O a | 0.0223 | 0.2512 | 0.7351 | 0.0081 | 0.0134 | 0.0189 | 0.0135 | 1.07 |
| O a | 0.9717 | 0.9795 | 0.6385 | 0.0078 | 0.0133 | 0.0190 | 0.0134 | 1.06 |
| O a | 0.6984 | 0.2925 | 0.6034 | 0.0077 | 0.0169 | 0.0350 | 0.0199 | 1.57 |
| O a | 0.4464 | 0.8357 | 0.5698 | 0.0078 | 0.0177 | 0.0407 | 0.0221 | 1.74 |
| O a | 0.4995 | 0.4789 | 0.8728 | 0.0097 | 0.0130 | 0.0205 | 0.0144 | 1.14 |
| O a | 0.6228 | 0.8275 | 0.9656 | 0.0082 | 0.0178 | 0.0185 | 0.0148 | 1.17 |
| O a | 0.8846 | 0.6289 | 0.5565 | 0.0083 | 0.0135 | 0.0153 | 0.0124 | 0.98 |
| O a | 0.2426 | 0.2526 | 0.9709 | 0.0083 | 0.0135 | 0.0184 | 0.0134 | 1.06 |
| O a | 0.9517 | 0.5115 | 0.9250 | 0.0096 | 0.0147 | 0.0281 | 0.0175 | 1.38 |
| O a | 0.8266 | 0.0795 | 0.8824 | 0.0090 | 0.0134 | 0.0185 | 0.0136 | 1.07 |
| O a | 0.3442 | 0.8255 | 0.7002 | 0.0086 | 0.0150 | 0.0166 | 0.0134 | 1.06 |
| O a | 0.3956 | 0.1521 | 0.8018 | 0.0083 | 0.0161 | 0.0207 | 0.0150 | 1.19 |
| O a | 0.2183 | 0.8505 | 0.9137 | 0.0085 | 0.0155 | 0.0553 | 0.0264 | 2.09 |
| O a | 0.1177 | 0.5993 | 0.8103 | 0.0080 | 0.0137 | 0.0164 | 0.0127 | 1.00 |
| O a | 0.8378 | 0.8736 | 0.7566 | 0.0089 | 0.0131 | 0.0185 | 0.0135 | 1.07 |
| O a | 0.5851 | 0.4639 | 0.7412 | 0.0090 | 0.0188 | 0.0290 | 0.0189 | 1.49 |
| O a | 0.6726 | 0.1897 | 0.9979 | 0.0082 | 0.0132 | 0.0406 | 0.0207 | 1.63 |
| O a | 0.4304 | 0.4847 | 0.0701 | 0.0090 | 0.0108 | 0.0294 | 0.0164 | 1.30 |
| O a | 0.5819 | 0.3579 | 0.2192 | 0.0087 | 0.0130 | 0.0161 | 0.0126 | 1.00 |
| O a | 0.5843 | 0.0669 | 0.1350 | 0.0096 | 0.0120 | 0.0315 | 0.0177 | 1.40 |
| O a | 0.1581 | 0.5606 | 0.2320 | 0.0080 | 0.0151 | 0.0297 | 0.0176 | 1.39 |
| O a | 0.0887 | 0.2348 | 0.0913 | 0.0104 | 0.0155 | 0.0190 | 0.0150 | 1.18 |
| O a | 0.0529 | 0.5295 | 0.3613 | 0.0089 | 0.0149 | 0.0161 | 0.0133 | 1.05 |
| O a | 0.1297 | 0.8684 | 0.4486 | 0.0089 | 0.0150 | 0.0186 | 0.0142 | 1.12 |
| O a | 0.2182 | 0.8147 | 0.1009 | 0.0092 | 0.0125 | 0.0161 | 0.0126 | 1.00 |
| O a | 0.8140 | 0.3222 | 0.4745 | 0.0084 | 0.0153 | 0.0171 | 0.0136 | 1.07 |
| O a | 0.5561 | 0.6481 | 0.4310 | 0.0077 | 0.0184 | 0.0441 | 0.0234 | 1.85 |
| O a | 0.3142 | 0.2007 | 0.3996 | 0.0076 | 0.0167 | 0.0612 | 0.0285 | 2.25 |
| O a | 0.8406 | 0.5778 | 0.0967 | 0.0087 | 0.0131 | 0.0237 | 0.0152 | 1.20 |
| O a | 0.9776 | 0.2260 | 0.2757 | 0.0088 | 0.0145 | 0.0171 | 0.0135 | 1.06 |
| O a | 0.7370 | 0.9902 | 0.3847 | 0.0084 | 0.0144 | 0.0189 | 0.0139 | 1.10 |
| O a | 0.9195 | 0.8648 | 0.1881 | 0.0089 | 0.0179 | 0.0306 | 0.0191 | 1.51 |
| O a | 0.4170 | 0.0039 | 0.2562 | 0.0089 | 0.0180 | 0.0272 | 0.0180 | 1.43 |
| O a | 0.6673 | 0.6790 | 0.3033 | 0.0082 | 0.0149 | 0.0176 | 0.0136 | 1.07 |
| Se a | 0.6876 | 0.4354 | 0.5346 | 0.0072 | 0.0082 | 0.0096 | 0.0084 | 0.66 |
| Se a | 0.8196 | 0.0321 | 0.9674 | 0.0079 | 0.0089 | 0.0110 | 0.0093 | 0.73 |
| Se a | 0.0036 | 0.7077 | 0.8748 | 0.0081 | 0.0095 | 0.0117 | 0.0098 | 0.77 |
| Se a | 0.6057 | 0.3407 | 0.8144 | 0.0078 | 0.0086 | 0.0104 | 0.0090 | 0.71 |
| Se a | 0.8342 | 0.0585 | 0.7029 | 0.0076 | 0.0085 | 0.0093 | 0.0085 | 0.67 |
| Se a | 0.4629 | 0.7029 | 0.6408 | 0.0073 | 0.0080 | 0.0094 | 0.0082 | 0.65 |
| Se a | 0.1852 | 0.4076 | 0.0351 | 0.0077 | 0.0088 | 0.0108 | 0.0091 | 0.72 |
| Se a | 0.3254 | 0.0630 | 0.4698 | 0.0071 | 0.0081 | 0.0117 | 0.0090 | 0.71 |
| Se a | 0.5448 | 0.7938 | 0.3630 | 0.0070 | 0.0086 | 0.0106 | 0.0087 | 0.69 |
| Se a | 0.1757 | 0.4178 | 0.3003 | 0.0077 | 0.0083 | 0.0102 | 0.0087 | 0.69 |
| Se a | 0.4138 | 0.1495 | 0.1878 | 0.0080 | 0.0093 | 0.0102 | 0.0092 | 0.73 |
| Se a | 0.9582 | 0.8198 | 0.1051 | 0.0074 | 0.0085 | 0.0114 | 0.0091 | 0.72 |
| Sr a | 0.4982 | 0.8158 | 0.8255 | 0.0078 | 0.0109 | 0.0119 | 0.0102 | 0.81 |
| Sr a | 0.0491 | 0.8853 | 0.3110 | 0.0085 | 0.0114 | 0.0130 | 0.0110 | 0.87 |
| Sr a | 0.5116 | 0.6979 | 0.1800 | 0.0084 | 0.0087 | 0.0114 | 0.0095 | 0.75 |
| Sr a | 0.8221 | 0.9669 | 0.5168 | 0.0074 | 0.0109 | 0.0128 | 0.0104 | 0.82 |
| Cd a | 0.6572 | 0.5046 | 0.9859 | 0.0084 | 0.0095 | 0.0130 | 0.0103 | 0.81 |
| Cd a | 0.1316 | 0.2854 | 0.8548 | 0.0088 | 0.0118 | 0.0120 | 0.0109 | 0.86 |
| Cd a | 0.8778 | 0.3199 | 0.1654 | 0.0084 | 0.0126 | 0.0176 | 0.0129 | 1.02 |
| Cd a | 0.3655 | 0.9955 | 0.0167 | 0.0079 | 0.0133 | 0.0205 | 0.0139 | 1.10 |
| Eu a | 0.6722 | 0.3271 | 0.3496 | 0.0074 | 0.0113 | 0.0139 | 0.0109 | 0.86 |
| Eu a | 0.3379 | 0.1765 | 0.6596 | 0.0079 | 0.0106 | 0.0141 | 0.0109 | 0.86 |
| Eu a | 0.9567 | 0.5971 | 0.6886 | 0.0078 | 0.0106 | 0.0122 | 0.0102 | 0.80 |
| Eu a | 0.1931 | 0.5358 | 0.4884 | 0.0080 | 0.0107 | 0.0137 | 0.0108 | 0.85 |

| T (K) | Mean U of O | Mean U of Se | Mean U of Sr | Mean U of Cd | Mean U of Eu |
| --- | --- | --- | --- | --- | --- |
| 0 | 0.0043 | 0.0016 | 0.0018 | 0.0017 | 0.0015 |
| 100 | 0.0069 | 0.0033 | 0.0038 | 0.0043 | 0.0038 |
| 200 | 0.0113 | 0.0061 | 0.0070 | 0.0081 | 0.0072 |
| 300 | 0.0161 | 0.0089 | 0.0103 | 0.0120 | 0.0107 |
| 400 | 0.0211 | 0.0118 | 0.0136 | 0.0159 | 0.0142 |
| 600 | 0.0311 | 0.0176 | 0.0203 | 0.0238 | 0.0212 |
| 900 | 0.0463 | 0.0263 | 0.0304 | 0.0356 | 0.0318 |

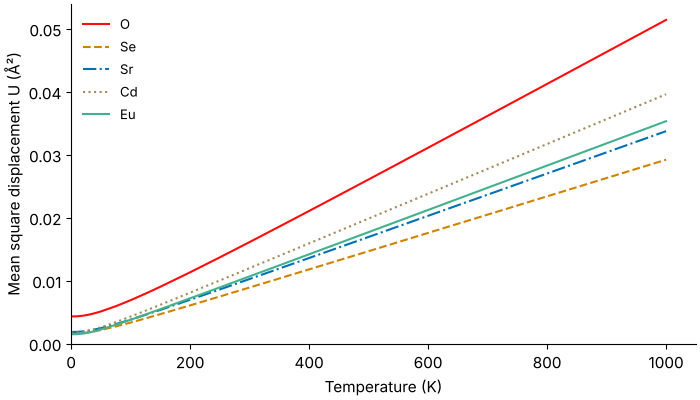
The harmonic mean square displacement along one direction in ordering F3-27, averaged over directions and over each element's atoms. What remains at 0 K is zero-point motion.

#### The strongest X-ray line, worked through

For 1 0 5, d = 3.2962 Å, so 2θ = 27.03° and sin θ/λ = 0.1517 per Å. Each element's sum is over its atoms in the calculated cell of 60, and holds their phases and thermal factors.

| Element | f (electrons) | Sum, real part | Imaginary part |
| --- | --- | --- | --- |
| O | 6.44 | −5.065 | −1.635 |
| Se | 29.09 | −7.092 | 0.323 |
| Sr | 32.08 | −3.121 | −0.226 |
| Cd | 41.82 | −2.843 | −0.593 |
| Eu | 55.09 | −2.947 | −0.426 |

Adding f times each sum gives |F| = 622.9 electrons. The line's strength is |F|² times the number of equivalent reflections, 2, times the Lorentz and polarisation factor (1 + cos²2θ)/(sin²θ·cos θ) = 33.8. Neutrons have the same form without the factor 1 + cos²2θ.

#### Lines

From 2θ = 3.1° to 70°, 390 distinct reflections reach 1% of the strongest for X-rays or for neutrons. These are the 150 strongest. Reflections that overlap are listed apart.

| h k l | d (Å) | 2θ (°) | Equivalents | X-ray F (electrons) | X-ray strength (strongest = 100) | Neutron F (fm) | Neutron strength (strongest = 100) |
| --- | --- | --- | --- | --- | --- | --- | --- |
| 0 0 1 | 19.5633 | 4.51 | 2 | 25.4 | 6.3 | 1.0 | 0.2 |
| 0 1 0 | 6.9039 | 12.81 | 2 | 87.4 | 9.2 | 4.3 | 0.4 |
| 1 1 1 | 4.1832 | 21.22 | 2 | 142.6 | 8.7 | 43.5 | 13.4 |
| −1 1 3 | 4.1157 | 21.57 | 2 | 137.2 | 7.8 | 53.4 | 19.6 |
| 1 −1 3 | 4.1009 | 21.65 | 2 | 50.2 | 1.0 | 31.2 | 6.7 |
| 0 1 −4 | 4.0642 | 21.85 | 2 | 67.6 | 1.8 | 71.9 | 34.7 |
| 0 1 −5 | 3.4607 | 25.72 | 2 | 71.3 | 1.5 | 35.3 | 6.1 |
| 0 2 −1 | 3.4217 | 26.02 | 2 | 197.2 | 10.9 | 23.3 | 2.6 |
| 0 2 1 | 3.3776 | 26.37 | 2 | 129.4 | 4.5 | 11.4 | 0.6 |
| 1 −2 0 | 3.3357 | 26.70 | 2 | 164.9 | 7.2 | 32.2 | 4.7 |
| 1 1 −4 | 3.3265 | 26.78 | 2 | 121.2 | 3.9 | 18.4 | 1.5 |
| 1 −2 1 | 3.2970 | 27.02 | 2 | 595.0 | 91.3 | 145.0 | 93.9 |
| 1 0 5 | 3.2962 | 27.03 | 2 | 622.9 | 100.0 | 143.7 | 92.1 |
| 0 2 −2 | 3.2946 | 27.04 | 2 | 416.3 | 44.6 | 44.2 | 8.7 |
| 0 0 6 | 3.2606 | 27.33 | 2 | 472.6 | 56.2 | 39.0 | 6.6 |
| 2 0 −1 | 3.2347 | 27.55 | 2 | 182.6 | 8.3 | 55.8 | 13.4 |
| 1 −2 2 | 3.1727 | 28.10 | 2 | 148.3 | 5.2 | 35.8 | 5.3 |
| 2 0 −2 | 3.1289 | 28.50 | 2 | 532.9 | 65.4 | 128.1 | 66.2 |
| 2 −1 2 | 3.0226 | 29.53 | 2 | 242.4 | 12.5 | 112.2 | 47.5 |
| 0 1 −6 | 2.9924 | 29.83 | 2 | 132.3 | 3.7 | 36.8 | 5.0 |
| 1 1 −5 | 2.9789 | 29.97 | 2 | 398.4 | 32.8 | 22.8 | 1.9 |
| 1 0 −6 | 2.9640 | 30.13 | 2 | 153.8 | 4.8 | 40.1 | 5.8 |
| 0 2 4 | 2.7712 | 32.28 | 2 | 639.3 | 72.0 | 77.1 | 19.0 |
| 1 2 −2 | 2.7521 | 32.51 | 2 | 220.2 | 8.4 | 19.0 | 1.1 |
| 2 1 0 | 2.7440 | 32.61 | 2 | 537.2 | 49.8 | 133.8 | 56.1 |
| 2 1 −1 | 2.7359 | 32.71 | 2 | 149.4 | 3.8 | 18.3 | 1.0 |
| −1 2 4 | 2.7355 | 32.71 | 2 | 93.6 | 1.5 | 33.7 | 3.5 |
| −2 1 4 | 2.7058 | 33.08 | 2 | 613.5 | 62.9 | 157.1 | 75.3 |
| 2 1 1 | 2.6992 | 33.16 | 2 | 219.8 | 8.0 | 87.9 | 23.4 |
| 2 0 4 | 2.6623 | 33.64 | 2 | 435.9 | 30.6 | 96.1 | 27.3 |
| 2 −2 0 | 2.6451 | 33.86 | 2 | 397.4 | 25.1 | 83.8 | 20.5 |
| 1 2 −3 | 2.6413 | 33.91 | 2 | 264.0 | 11.0 | 52.1 | 7.9 |
| −2 2 1 | 2.6225 | 34.16 | 2 | 126.4 | 2.5 | 37.7 | 4.1 |
| 1 0 −7 | 2.6068 | 34.37 | 2 | 283.8 | 12.4 | 35.6 | 3.6 |
| 1 −2 5 | 2.5587 | 35.04 | 2 | 58.9 | 0.5 | 37.2 | 3.8 |
| −2 2 2 | 2.5557 | 35.08 | 2 | 85.7 | 1.1 | 38.7 | 4.1 |
| 1 2 3 | 2.5494 | 35.17 | 2 | 88.4 | 1.1 | 95.9 | 25.1 |
| 0 2 5 | 2.5412 | 35.29 | 2 | 211.3 | 6.5 | 44.1 | 5.3 |
| −1 2 5 | 2.5186 | 35.62 | 2 | 155.8 | 3.5 | 129.8 | 44.8 |
| 1 2 4 | 2.3979 | 37.48 | 2 | 113.3 | 1.6 | 78.3 | 14.9 |
| 1 −2 6 | 2.3505 | 38.26 | 2 | 352.9 | 15.1 | 139.4 | 45.4 |
| 2 1 −5 | 2.3002 | 39.13 | 2 | 18.7 | 0.0 | 61.8 | 8.6 |
| −1 3 1 | 2.2964 | 39.20 | 2 | 133.0 | 2.0 | 71.9 | 11.6 |
| 1 1 7 | 2.2958 | 39.21 | 2 | 126.9 | 1.9 | 61.1 | 8.3 |
| −1 3 2 | 2.2444 | 40.15 | 2 | 30.8 | 0.1 | 51.1 | 5.6 |
| −1 1 8 | 2.2229 | 40.55 | 2 | 79.1 | 0.7 | 49.0 | 5.0 |
| 0 2 −7 | 2.2135 | 40.73 | 2 | 11.0 | 0.0 | 41.4 | 3.6 |
| 3 −1 1 | 2.1795 | 41.40 | 2 | 244.1 | 6.1 | 60.7 | 7.5 |
| 1 −2 7 | 2.1593 | 41.80 | 2 | 689.0 | 47.4 | 224.0 | 100.0 |
| 1 −3 4 | 2.1149 | 42.72 | 2 | 46.4 | 0.2 | 56.6 | 6.2 |
| 2 2 2 | 2.0916 | 43.22 | 2 | 280.0 | 7.3 | 39.6 | 2.9 |
| 2 2 −3 | 2.0864 | 43.33 | 2 | 183.0 | 3.1 | 47.4 | 4.2 |
| 3 0 −3 | 2.0859 | 43.34 | 2 | 162.4 | 2.4 | 65.1 | 7.9 |
| 1 1 8 | 2.0846 | 43.37 | 2 | 112.2 | 1.2 | 54.4 | 5.5 |
| −2 2 6 | 2.0579 | 43.96 | 2 | 366.4 | 12.0 | 37.0 | 2.5 |
| 2 1 6 | 2.0505 | 44.13 | 2 | 396.6 | 13.9 | 142.6 | 36.8 |
| 1 3 0 | 2.0464 | 44.22 | 2 | 321.0 | 9.1 | 143.8 | 37.3 |
| 1 3 −1 | 2.0451 | 44.25 | 2 | 381.5 | 12.8 | 129.3 | 30.2 |
| 3 0 3 | 2.0361 | 44.46 | 2 | 300.0 | 7.8 | 59.4 | 6.3 |
| −2 3 2 | 2.0348 | 44.49 | 2 | 370.0 | 11.9 | 125.5 | 28.1 |
| 0 2 −8 | 2.0321 | 44.55 | 2 | 87.9 | 0.7 | 52.0 | 4.8 |
| −3 1 4 | 2.0285 | 44.64 | 2 | 132.7 | 1.5 | 48.4 | 4.2 |
| 2 2 3 | 2.0243 | 44.73 | 2 | 257.7 | 5.7 | 37.1 | 2.4 |
| 1 3 −2 | 2.0219 | 44.79 | 2 | 172.3 | 2.5 | 50.0 | 4.4 |
| −3 2 1 | 2.0205 | 44.82 | 2 | 324.5 | 9.0 | 75.0 | 9.9 |
| −1 1 9 | 2.0132 | 44.99 | 2 | 549.3 | 25.5 | 205.0 | 73.6 |
| 1 −1 9 | 2.0080 | 45.12 | 2 | 48.2 | 0.2 | 47.8 | 4.0 |
| 2 0 −8 | 1.9947 | 45.43 | 2 | 252.0 | 5.3 | 52.5 | 4.8 |
| 1 3 −3 | 1.9789 | 45.82 | 2 | 155.0 | 2.0 | 47.8 | 3.9 |
| 3 1 0 | 1.9634 | 46.20 | 2 | 195.8 | 3.1 | 64.2 | 6.9 |
| 3 1 −1 | 1.9629 | 46.21 | 2 | 224.1 | 4.0 | 69.4 | 8.1 |
| −3 1 5 | 1.9418 | 46.74 | 2 | 243.8 | 4.6 | 80.6 | 10.6 |
| 0 3 −6 | 1.9146 | 47.45 | 2 | 144.7 | 1.6 | 50.8 | 4.1 |
| 1 2 −8 | 1.8957 | 47.95 | 2 | 264.7 | 5.1 | 106.8 | 17.9 |
| 1 1 −10 | 1.8176 | 50.15 | 2 | 236.2 | 3.7 | 68.5 | 6.8 |
| 3 −2 5 | 1.7894 | 51.00 | 2 | 462.5 | 13.6 | 110.5 | 17.3 |
| 0 0 11 | 1.7785 | 51.33 | 2 | 86.6 | 0.5 | 61.3 | 5.3 |
| 1 3 −6 | 1.7706 | 51.58 | 2 | 297.5 | 5.5 | 71.8 | 7.2 |
| 1 2 −9 | 1.7652 | 51.75 | 2 | 275.4 | 4.7 | 102.1 | 14.4 |
| 1 −4 2 | 1.7375 | 52.63 | 2 | 320.9 | 6.1 | 29.3 | 1.2 |
| −3 2 6 | 1.7342 | 52.74 | 2 | 71.6 | 0.3 | 61.1 | 5.0 |
| 2 3 −1 | 1.7264 | 53.00 | 2 | 95.8 | 0.5 | 56.1 | 4.2 |
| 3 1 5 | 1.7226 | 53.13 | 2 | 255.6 | 3.8 | 124.5 | 20.5 |
| 3 1 −6 | 1.7182 | 53.27 | 2 | 302.6 | 5.3 | 24.5 | 0.8 |
| 2 3 −2 | 1.7139 | 53.42 | 2 | 158.3 | 1.4 | 56.3 | 4.2 |
| 1 −4 3 | 1.7082 | 53.61 | 2 | 357.0 | 7.2 | 35.2 | 1.6 |
| 3 −1 7 | 1.7051 | 53.71 | 2 | 372.6 | 7.9 | 89.9 | 10.5 |
| −3 3 3 | 1.7038 | 53.76 | 2 | 247.2 | 3.5 | 124.3 | 20.1 |
| 3 −3 3 | 1.7007 | 53.87 | 2 | 337.1 | 6.4 | 71.5 | 6.6 |
| 1 0 11 | 1.6984 | 53.94 | 2 | 511.7 | 14.7 | 48.4 | 3.0 |
| 1 3 −7 | 1.6888 | 54.27 | 2 | 317.4 | 5.6 | 103.5 | 13.7 |
| 0 4 2 | 1.6888 | 54.27 | 2 | 284.8 | 4.5 | 44.3 | 2.5 |
| −2 1 10 | 1.6859 | 54.38 | 2 | 231.5 | 2.9 | 84.0 | 9.0 |
| −1 4 3 | 1.6846 | 54.42 | 2 | 280.8 | 4.3 | 53.0 | 3.6 |
| 0 4 −3 | 1.6844 | 54.43 | 2 | 124.4 | 0.8 | 69.9 | 6.2 |
| 1 2 9 | 1.6843 | 54.43 | 2 | 396.1 | 8.6 | 85.2 | 9.3 |
| 3 2 1 | 1.6798 | 54.59 | 2 | 37.0 | 0.1 | 103.3 | 13.5 |
| 1 1 −11 | 1.6751 | 54.75 | 2 | 421.2 | 9.6 | 117.2 | 17.3 |
| 0 2 10 | 1.6750 | 54.76 | 2 | 321.1 | 5.6 | 41.8 | 2.2 |
| 4 −1 0 | 1.6605 | 55.28 | 2 | 486.1 | 12.5 | 87.1 | 9.4 |
| 3 2 2 | 1.6547 | 55.49 | 2 | 41.3 | 0.1 | 103.5 | 13.2 |
| −3 2 7 | 1.6536 | 55.53 | 2 | 90.9 | 0.4 | 146.7 | 26.6 |
| 2 −4 2 | 1.6485 | 55.71 | 2 | 116.8 | 0.7 | 76.5 | 7.2 |
| 2 0 10 | 1.6481 | 55.73 | 2 | 54.5 | 0.2 | 83.5 | 8.6 |
| 3 1 6 | 1.6480 | 55.73 | 2 | 48.2 | 0.1 | 57.0 | 4.0 |
| 2 3 3 | 1.6479 | 55.74 | 2 | 173.5 | 1.6 | 59.2 | 4.3 |
| 3 1 −7 | 1.6435 | 55.90 | 2 | 357.6 | 6.6 | 41.9 | 2.1 |
| −1 4 4 | 1.6389 | 56.07 | 2 | 248.6 | 3.2 | 67.0 | 5.5 |
| 0 2 −11 | 1.6060 | 57.33 | 2 | 94.9 | 0.4 | 56.6 | 3.8 |
| 2 3 4 | 1.6024 | 57.47 | 2 | 362.7 | 6.4 | 115.1 | 15.5 |
| 4 0 −3 | 1.5955 | 57.74 | 2 | 9.4 | 0.0 | 74.5 | 6.4 |
| 2 2 8 | 1.5818 | 58.29 | 2 | 287.2 | 3.9 | 93.7 | 10.0 |
| −2 3 8 | 1.5796 | 58.37 | 2 | 418.4 | 8.2 | 162.7 | 30.2 |
| −2 4 4 | 1.5710 | 58.73 | 2 | 343.1 | 5.4 | 100.7 | 11.5 |
| 4 0 −4 | 1.5644 | 58.99 | 2 | 119.1 | 0.6 | 89.0 | 8.9 |
| 1 4 2 | 1.5605 | 59.16 | 2 | 285.4 | 3.7 | 61.8 | 4.3 |
| −1 2 11 | 1.5591 | 59.22 | 2 | 298.0 | 4.0 | 71.2 | 5.7 |
| 2 3 5 | 1.5506 | 59.58 | 2 | 199.4 | 1.8 | 101.1 | 11.3 |
| −4 1 5 | 1.5465 | 59.75 | 2 | 181.1 | 1.5 | 58.1 | 3.7 |
| 1 4 −4 | 1.5344 | 60.27 | 2 | 262.4 | 3.0 | 67.1 | 4.9 |
| 4 1 −1 | 1.5204 | 60.88 | 2 | 289.3 | 3.6 | 60.2 | 3.9 |
| 1 −3 10 | 1.5132 | 61.20 | 2 | 99.1 | 0.4 | 86.7 | 8.0 |
| 4 1 −2 | 1.5121 | 61.25 | 2 | 347.2 | 5.1 | 80.7 | 6.9 |
| 4 −2 4 | 1.5113 | 61.29 | 2 | 155.1 | 1.0 | 106.0 | 11.9 |
| 3 0 9 | 1.5063 | 61.51 | 2 | 358.6 | 5.4 | 16.5 | 0.3 |
| −4 1 6 | 1.4992 | 61.84 | 2 | 436.3 | 7.8 | 86.1 | 7.8 |
| −3 1 10 | 1.4833 | 62.57 | 2 | 215.9 | 1.9 | 63.5 | 4.1 |
| 1 0 −13 | 1.4794 | 62.76 | 2 | 247.6 | 2.4 | 61.2 | 3.8 |
| 2 −2 11 | 1.4734 | 63.04 | 2 | 170.2 | 1.1 | 80.9 | 6.7 |
| 4 −3 2 | 1.4552 | 63.92 | 2 | 183.9 | 1.3 | 59.9 | 3.6 |
| 2 −4 7 | 1.4424 | 64.56 | 2 | 281.3 | 3.0 | 115.9 | 13.2 |
| 3 3 −2 | 1.4384 | 64.76 | 2 | 402.8 | 6.0 | 95.8 | 9.0 |
| 2 1 −12 | 1.4327 | 65.05 | 2 | 164.2 | 1.0 | 62.2 | 3.8 |
| 4 1 4 | 1.4326 | 65.05 | 2 | 404.5 | 6.0 | 143.4 | 20.0 |
| 2 −3 10 | 1.4325 | 65.06 | 2 | 54.8 | 0.1 | 75.9 | 5.6 |
| 1 −3 11 | 1.4277 | 65.30 | 2 | 77.8 | 0.2 | 63.2 | 3.9 |
| 3 3 −3 | 1.4245 | 65.47 | 2 | 216.1 | 1.7 | 77.1 | 5.7 |
| −4 3 4 | 1.4163 | 65.89 | 2 | 472.2 | 8.0 | 169.2 | 27.3 |
| 4 −1 7 | 1.4079 | 66.34 | 2 | 136.9 | 0.7 | 64.7 | 4.0 |
| 3 3 −4 | 1.4037 | 66.57 | 2 | 163.9 | 0.9 | 63.8 | 3.8 |
| −3 1 11 | 1.4030 | 66.60 | 2 | 428.6 | 6.4 | 127.4 | 15.3 |
| 0 2 −13 | 1.3990 | 66.82 | 2 | 159.4 | 0.9 | 71.3 | 4.8 |
| 4 1 5 | 1.3950 | 67.03 | 2 | 310.0 | 3.3 | 103.9 | 10.1 |
| 2 −4 8 | 1.3883 | 67.40 | 2 | 264.2 | 2.4 | 104.7 | 10.1 |
| 2 0 −13 | 1.3876 | 67.44 | 2 | 100.6 | 0.3 | 118.3 | 12.9 |
| 0 4 8 | 1.3856 | 67.55 | 2 | 474.1 | 7.6 | 205.7 | 39.0 |
| 2 −2 12 | 1.3856 | 67.55 | 2 | 353.6 | 4.3 | 122.2 | 13.8 |
| 3 −4 6 | 1.3684 | 68.52 | 2 | 189.3 | 1.2 | 92.6 | 7.8 |
| 3 3 4 | 1.3657 | 68.67 | 2 | 221.4 | 1.6 | 76.1 | 5.2 |
| 2 4 −5 | 1.3507 | 69.54 | 2 | 50.1 | 0.1 | 141.0 | 17.6 |

### Ordering F3-1

DFT's static cell, in P1, has a = 6.553, b = 6.995 and c = 19.484 Å, with α = 92.0°, β = 91.9° and γ = 100.9°. The thermal strain comes from the learned potential's phonons in twelve strained cells. To first order it is the elastic compliance times Σ E·γ/V, where E is a mode's energy with its zero-point part, γ its Grüneisen tensor and V the volume. At 300 K that gives 1.27%, 0.51% and 0.37% along a, b and c. The cell then has a = 6.636, b = 7.031 and c = 19.557 Å, with α = 91.8°, β = 91.8° and γ = 101.1°, which is 2.1% larger in volume. The fractional coordinates are left as DFT's.

#### Thermal motion

An atom of mass m has U = Σ E·e·e*/(m·ω²), averaged over the mesh's wave vectors and summed over the branches, where E is a mode's energy with its zero-point part and e the atom's part of its eigenvector. These come from the learned potential's harmonic phonons, on a mesh of 10×10×4. A finite mesh misses a little of the longest waves' motion. At 300 K the distinct sites have the following, in Å², with B = 8π²U for the mean.

| Element and Wyckoff letter | x | y | z | Least U | Middle | Greatest | Mean U | B |
| --- | --- | --- | --- | --- | --- | --- | --- | --- |
| O a | 0.2089 | 0.1821 | 0.5275 | 0.0088 | 0.0163 | 0.0193 | 0.0148 | 1.17 |
| O a | 0.2670 | 0.5071 | 0.6199 | 0.0084 | 0.0133 | 0.0140 | 0.0119 | 0.94 |
| O a | 0.0238 | 0.2482 | 0.7364 | 0.0081 | 0.0135 | 0.0191 | 0.0136 | 1.07 |
| O a | 0.9635 | 0.9764 | 0.6376 | 0.0077 | 0.0133 | 0.0184 | 0.0131 | 1.04 |
| O a | 0.7032 | 0.2967 | 0.6028 | 0.0077 | 0.0166 | 0.0354 | 0.0199 | 1.57 |
| O a | 0.4518 | 0.8380 | 0.5700 | 0.0078 | 0.0174 | 0.0363 | 0.0205 | 1.62 |
| O a | 0.4993 | 0.4779 | 0.8747 | 0.0097 | 0.0131 | 0.0204 | 0.0144 | 1.14 |
| O a | 0.6209 | 0.8267 | 0.9666 | 0.0083 | 0.0178 | 0.0186 | 0.0149 | 1.18 |
| O a | 0.8877 | 0.6294 | 0.5537 | 0.0083 | 0.0138 | 0.0152 | 0.0124 | 0.98 |
| O a | 0.2422 | 0.2548 | 0.9722 | 0.0083 | 0.0136 | 0.0182 | 0.0134 | 1.06 |
| O a | 0.9515 | 0.5132 | 0.9277 | 0.0095 | 0.0147 | 0.0283 | 0.0175 | 1.38 |
| O a | 0.8268 | 0.0786 | 0.8836 | 0.0089 | 0.0134 | 0.0184 | 0.0136 | 1.07 |
| O a | 0.3483 | 0.8240 | 0.7002 | 0.0086 | 0.0148 | 0.0160 | 0.0131 | 1.04 |
| O a | 0.3987 | 0.1503 | 0.8037 | 0.0083 | 0.0161 | 0.0211 | 0.0152 | 1.20 |
| O a | 0.2149 | 0.8534 | 0.9142 | 0.0086 | 0.0155 | 0.0566 | 0.0269 | 2.12 |
| O a | 0.1176 | 0.5965 | 0.8122 | 0.0080 | 0.0137 | 0.0162 | 0.0127 | 1.00 |
| O a | 0.8340 | 0.8753 | 0.7572 | 0.0089 | 0.0130 | 0.0182 | 0.0134 | 1.05 |
| O a | 0.5834 | 0.4642 | 0.7431 | 0.0090 | 0.0184 | 0.0292 | 0.0189 | 1.49 |
| O a | 0.6678 | 0.1891 | 0.9983 | 0.0083 | 0.0133 | 0.0397 | 0.0204 | 1.61 |
| O a | 0.4271 | 0.4819 | 0.0731 | 0.0090 | 0.0109 | 0.0294 | 0.0164 | 1.30 |
| O a | 0.5770 | 0.3549 | 0.2197 | 0.0087 | 0.0129 | 0.0162 | 0.0126 | 1.00 |
| O a | 0.5787 | 0.0643 | 0.1345 | 0.0096 | 0.0118 | 0.0334 | 0.0183 | 1.44 |
| O a | 0.1577 | 0.5621 | 0.2303 | 0.0080 | 0.0152 | 0.0302 | 0.0178 | 1.40 |
| O a | 0.0829 | 0.2308 | 0.0913 | 0.0104 | 0.0154 | 0.0190 | 0.0149 | 1.18 |
| O a | 0.0518 | 0.5303 | 0.3602 | 0.0089 | 0.0149 | 0.0160 | 0.0133 | 1.05 |
| O a | 0.1321 | 0.8683 | 0.4454 | 0.0089 | 0.0149 | 0.0175 | 0.0138 | 1.09 |
| O a | 0.2151 | 0.8124 | 0.1028 | 0.0092 | 0.0125 | 0.0161 | 0.0126 | 0.99 |
| O a | 0.8152 | 0.3188 | 0.4731 | 0.0084 | 0.0153 | 0.0170 | 0.0136 | 1.07 |
| O a | 0.5597 | 0.6466 | 0.4294 | 0.0076 | 0.0185 | 0.0442 | 0.0234 | 1.85 |
| O a | 0.3163 | 0.2054 | 0.3984 | 0.0076 | 0.0168 | 0.0578 | 0.0274 | 2.17 |
| O a | 0.8359 | 0.5758 | 0.0989 | 0.0086 | 0.0130 | 0.0238 | 0.0152 | 1.20 |
| O a | 0.9803 | 0.2266 | 0.2754 | 0.0088 | 0.0142 | 0.0175 | 0.0135 | 1.07 |
| O a | 0.7400 | 0.9884 | 0.3814 | 0.0083 | 0.0144 | 0.0187 | 0.0138 | 1.09 |
| O a | 0.9134 | 0.8666 | 0.1894 | 0.0088 | 0.0175 | 0.0307 | 0.0190 | 1.50 |
| O a | 0.4103 | 0.9953 | 0.2545 | 0.0089 | 0.0182 | 0.0269 | 0.0180 | 1.42 |
| O a | 0.6734 | 0.6803 | 0.3011 | 0.0082 | 0.0150 | 0.0177 | 0.0136 | 1.08 |
| Se a | 0.6914 | 0.4354 | 0.5332 | 0.0073 | 0.0082 | 0.0096 | 0.0084 | 0.66 |
| Se a | 0.8174 | 0.0318 | 0.9686 | 0.0078 | 0.0089 | 0.0111 | 0.0093 | 0.73 |
| Se a | 0.0017 | 0.7067 | 0.8760 | 0.0081 | 0.0094 | 0.0119 | 0.0098 | 0.77 |
| Se a | 0.6057 | 0.3407 | 0.8159 | 0.0078 | 0.0086 | 0.0104 | 0.0089 | 0.71 |
| Se a | 0.8354 | 0.0599 | 0.7034 | 0.0076 | 0.0084 | 0.0093 | 0.0084 | 0.66 |
| Se a | 0.4636 | 0.7014 | 0.6402 | 0.0073 | 0.0079 | 0.0091 | 0.0081 | 0.64 |
| Se a | 0.1821 | 0.4077 | 0.0369 | 0.0078 | 0.0088 | 0.0108 | 0.0091 | 0.72 |
| Se a | 0.3280 | 0.0623 | 0.4673 | 0.0071 | 0.0081 | 0.0114 | 0.0089 | 0.70 |
| Se a | 0.5435 | 0.7917 | 0.3611 | 0.0071 | 0.0086 | 0.0105 | 0.0087 | 0.69 |
| Se a | 0.1806 | 0.4209 | 0.2992 | 0.0077 | 0.0083 | 0.0102 | 0.0087 | 0.69 |
| Se a | 0.4072 | 0.1479 | 0.1876 | 0.0081 | 0.0093 | 0.0104 | 0.0093 | 0.73 |
| Se a | 0.9528 | 0.8183 | 0.1062 | 0.0074 | 0.0085 | 0.0113 | 0.0090 | 0.71 |
| Sr a | 0.4974 | 0.8137 | 0.8264 | 0.0078 | 0.0109 | 0.0119 | 0.0102 | 0.81 |
| Sr a | 0.3377 | 0.1746 | 0.6583 | 0.0079 | 0.0105 | 0.0136 | 0.0107 | 0.84 |
| Sr a | 0.8236 | 0.9648 | 0.5146 | 0.0075 | 0.0109 | 0.0128 | 0.0104 | 0.82 |
| Sr a | 0.9587 | 0.5967 | 0.6884 | 0.0079 | 0.0106 | 0.0120 | 0.0102 | 0.80 |
| Cd a | 0.6539 | 0.5044 | 0.9877 | 0.0083 | 0.0095 | 0.0130 | 0.0103 | 0.81 |
| Cd a | 0.1319 | 0.2838 | 0.8564 | 0.0088 | 0.0118 | 0.0121 | 0.0109 | 0.86 |
| Cd a | 0.8736 | 0.3151 | 0.1663 | 0.0084 | 0.0126 | 0.0173 | 0.0128 | 1.01 |
| Cd a | 0.3613 | 0.9938 | 0.0177 | 0.0079 | 0.0134 | 0.0216 | 0.0143 | 1.13 |
| Eu a | 0.6778 | 0.3282 | 0.3491 | 0.0074 | 0.0113 | 0.0143 | 0.0110 | 0.87 |
| Eu a | 0.0480 | 0.8837 | 0.3100 | 0.0083 | 0.0115 | 0.0128 | 0.0109 | 0.86 |
| Eu a | 0.5102 | 0.7000 | 0.1796 | 0.0082 | 0.0086 | 0.0113 | 0.0094 | 0.74 |
| Eu a | 0.1965 | 0.5330 | 0.4862 | 0.0079 | 0.0106 | 0.0139 | 0.0108 | 0.85 |

| T (K) | Mean U of O | Mean U of Se | Mean U of Sr | Mean U of Cd | Mean U of Eu |
| --- | --- | --- | --- | --- | --- |
| 0 | 0.0043 | 0.0016 | 0.0019 | 0.0018 | 0.0015 |
| 100 | 0.0069 | 0.0033 | 0.0038 | 0.0043 | 0.0037 |
| 200 | 0.0113 | 0.0061 | 0.0070 | 0.0081 | 0.0071 |
| 300 | 0.0160 | 0.0089 | 0.0104 | 0.0121 | 0.0105 |
| 400 | 0.0210 | 0.0118 | 0.0137 | 0.0160 | 0.0140 |
| 600 | 0.0309 | 0.0175 | 0.0205 | 0.0239 | 0.0209 |
| 900 | 0.0461 | 0.0262 | 0.0307 | 0.0359 | 0.0313 |

#### The strongest X-ray line, worked through

For 1 0 5, d = 3.2946 Å, so 2θ = 27.04° and sin θ/λ = 0.1518 per Å. Each element's sum is over its atoms in the calculated cell of 60, and holds their phases and thermal factors.

| Element | f (electrons) | Sum, real part | Imaginary part |
| --- | --- | --- | --- |
| O | 6.44 | −5.090 | −1.559 |
| Se | 29.09 | −7.057 | 0.354 |
| Sr | 32.08 | −2.932 | −0.254 |
| Cd | 41.82 | −2.849 | −0.674 |
| Eu | 55.08 | −3.178 | −0.280 |

Adding f times each sum gives |F| = 628.4 electrons. The line's strength is |F|² times the number of equivalent reflections, 2, times the Lorentz and polarisation factor (1 + cos²2θ)/(sin²θ·cos θ) = 33.7. Neutrons have the same form without the factor 1 + cos²2θ.

#### Lines

From 2θ = 3.1° to 70°, 390 distinct reflections reach 1% of the strongest for X-rays or for neutrons. These are the 150 strongest. Reflections that overlap are listed apart.

| h k l | d (Å) | 2θ (°) | Equivalents | X-ray F (electrons) | X-ray strength (strongest = 100) | Neutron F (fm) | Neutron strength (strongest = 100) |
| --- | --- | --- | --- | --- | --- | --- | --- |
| 0 0 1 | 19.5331 | 4.52 | 2 | 75.1 | 54.4 | 2.2 | 0.7 |
| 1 1 1 | 4.1846 | 21.21 | 2 | 150.6 | 9.6 | 43.6 | 14.0 |
| −1 1 3 | 4.0999 | 21.66 | 2 | 136.1 | 7.5 | 53.0 | 19.9 |
| 1 −1 3 | 4.0930 | 21.70 | 2 | 55.3 | 1.2 | 31.5 | 7.0 |
| 0 1 −4 | 4.0580 | 21.88 | 2 | 75.4 | 2.2 | 71.7 | 35.8 |
| 0 1 −5 | 3.4555 | 25.76 | 2 | 64.6 | 1.2 | 35.5 | 6.4 |
| 0 2 −1 | 3.4166 | 26.06 | 2 | 180.9 | 9.0 | 23.7 | 2.8 |
| 1 −2 0 | 3.3247 | 26.79 | 2 | 168.0 | 7.3 | 32.2 | 4.9 |
| 1 1 −4 | 3.3218 | 26.82 | 2 | 120.1 | 3.7 | 19.6 | 1.8 |
| 1 0 5 | 3.2946 | 27.04 | 2 | 628.4 | 100.0 | 143.8 | 95.7 |
| 0 2 −2 | 3.2897 | 27.08 | 2 | 420.4 | 44.6 | 44.5 | 9.1 |
| 1 −2 1 | 3.2869 | 27.11 | 2 | 580.4 | 84.9 | 143.3 | 94.6 |
| 0 0 6 | 3.2555 | 27.37 | 2 | 463.5 | 53.0 | 38.4 | 6.7 |
| 2 0 −1 | 3.2289 | 27.60 | 2 | 171.8 | 7.2 | 55.1 | 13.5 |
| 1 −2 2 | 3.1639 | 28.18 | 2 | 155.6 | 5.6 | 35.4 | 5.4 |
| 2 0 −2 | 3.1221 | 28.57 | 2 | 526.7 | 62.5 | 127.1 | 67.3 |
| 2 −1 2 | 3.0157 | 29.60 | 2 | 244.6 | 12.5 | 111.4 | 48.3 |
| 0 1 −6 | 2.9878 | 29.88 | 2 | 88.7 | 1.6 | 35.2 | 4.7 |
| 1 1 −5 | 2.9741 | 30.02 | 2 | 404.4 | 33.1 | 21.5 | 1.7 |
| 1 0 −6 | 2.9566 | 30.20 | 2 | 166.2 | 5.5 | 40.2 | 6.1 |
| −2 1 3 | 2.8878 | 30.94 | 2 | 44.3 | 0.4 | 32.4 | 3.8 |
| 0 2 4 | 2.7670 | 32.33 | 2 | 638.3 | 70.4 | 77.6 | 19.9 |
| 1 2 −2 | 2.7508 | 32.52 | 2 | 216.7 | 8.0 | 18.4 | 1.1 |
| 2 1 0 | 2.7435 | 32.61 | 2 | 548.7 | 51.0 | 133.9 | 58.2 |
| 2 1 −1 | 2.7346 | 32.72 | 2 | 194.9 | 6.4 | 19.5 | 1.2 |
| 2 1 1 | 2.6994 | 33.16 | 2 | 204.9 | 6.9 | 89.1 | 25.0 |
| −2 1 4 | 2.6956 | 33.21 | 2 | 604.7 | 59.6 | 157.9 | 78.4 |
| 1 2 2 | 2.6818 | 33.38 | 2 | 28.1 | 0.1 | 34.7 | 3.7 |
| 1 1 −6 | 2.6657 | 33.59 | 2 | 157.2 | 3.9 | 20.1 | 1.2 |
| 2 0 4 | 2.6613 | 33.65 | 2 | 426.1 | 28.8 | 96.7 | 28.7 |
| 1 2 −3 | 2.6395 | 33.94 | 2 | 250.0 | 9.7 | 50.6 | 7.7 |
| 2 −2 0 | 2.6351 | 33.99 | 2 | 407.9 | 25.8 | 84.5 | 21.5 |
| −2 2 1 | 2.6120 | 34.30 | 2 | 100.2 | 1.5 | 36.5 | 4.0 |
| 1 0 −7 | 2.6005 | 34.46 | 2 | 284.3 | 12.2 | 33.1 | 3.2 |
| 1 −2 5 | 2.5537 | 35.11 | 2 | 119.4 | 2.1 | 36.4 | 3.7 |
| 1 2 3 | 2.5493 | 35.17 | 2 | 77.1 | 0.9 | 97.4 | 26.8 |
| −2 2 2 | 2.5452 | 35.23 | 2 | 89.1 | 1.1 | 39.1 | 4.3 |
| 0 2 5 | 2.5373 | 35.35 | 2 | 190.5 | 5.2 | 42.4 | 5.0 |
| −1 2 5 | 2.5107 | 35.73 | 2 | 175.1 | 4.3 | 133.0 | 48.5 |
| 1 2 4 | 2.3977 | 37.48 | 2 | 102.6 | 1.3 | 75.0 | 14.1 |
| 1 −2 6 | 2.3463 | 38.33 | 2 | 354.1 | 14.9 | 144.1 | 50.1 |
| 2 1 −5 | 2.2966 | 39.20 | 2 | 22.9 | 0.1 | 62.4 | 9.0 |
| 1 1 7 | 2.2949 | 39.22 | 2 | 112.1 | 1.4 | 61.6 | 8.8 |
| −1 3 1 | 2.2897 | 39.32 | 2 | 149.2 | 2.5 | 72.5 | 12.1 |
| −1 3 2 | 2.2378 | 40.27 | 2 | 38.9 | 0.2 | 52.1 | 6.0 |
| −1 1 8 | 2.2169 | 40.67 | 2 | 56.8 | 0.3 | 51.4 | 5.7 |
| 0 2 −7 | 2.2102 | 40.79 | 2 | 5.2 | 0.0 | 42.8 | 3.9 |
| 3 −1 1 | 2.1744 | 41.50 | 2 | 242.7 | 5.9 | 60.7 | 7.7 |
| 1 −2 7 | 2.1557 | 41.87 | 2 | 673.8 | 44.4 | 220.2 | 100.0 |
| 1 −3 4 | 2.1101 | 42.82 | 2 | 37.7 | 0.1 | 54.7 | 5.9 |
| 2 2 2 | 2.0923 | 43.20 | 2 | 273.0 | 6.8 | 37.6 | 2.8 |
| 2 2 −3 | 2.0854 | 43.35 | 2 | 177.2 | 2.8 | 47.8 | 4.4 |
| 1 1 8 | 2.0836 | 43.39 | 2 | 122.0 | 1.3 | 51.5 | 5.1 |
| 3 0 −3 | 2.0814 | 43.44 | 2 | 170.6 | 2.6 | 67.8 | 8.9 |
| 2 1 6 | 2.0509 | 44.12 | 2 | 411.4 | 14.7 | 143.5 | 38.7 |
| −2 2 6 | 2.0499 | 44.14 | 2 | 371.4 | 12.0 | 36.2 | 2.5 |
| 1 3 0 | 2.0456 | 44.24 | 2 | 319.4 | 8.8 | 144.7 | 39.2 |
| 1 3 −1 | 2.0441 | 44.28 | 2 | 380.9 | 12.5 | 129.4 | 31.3 |
| 3 0 3 | 2.0346 | 44.49 | 2 | 301.9 | 7.8 | 59.6 | 6.6 |
| 0 2 −8 | 2.0290 | 44.62 | 2 | 90.0 | 0.7 | 49.5 | 4.5 |
| −2 3 2 | 2.0270 | 44.67 | 2 | 358.6 | 10.9 | 126.0 | 29.2 |
| 2 2 3 | 2.0251 | 44.71 | 2 | 241.8 | 4.9 | 33.2 | 2.0 |
| −3 1 4 | 2.0216 | 44.80 | 2 | 125.8 | 1.3 | 52.0 | 4.9 |
| 1 3 −2 | 2.0207 | 44.82 | 2 | 195.5 | 3.2 | 53.0 | 5.1 |
| 0 3 −5 | 2.0143 | 44.97 | 2 | 97.7 | 0.8 | 47.7 | 4.1 |
| −3 2 1 | 2.0131 | 45.00 | 2 | 314.8 | 8.2 | 73.1 | 9.7 |
| −1 1 9 | 2.0081 | 45.11 | 2 | 540.8 | 24.2 | 205.5 | 76.4 |
| 1 −1 9 | 2.0056 | 45.17 | 2 | 44.6 | 0.2 | 47.7 | 4.1 |
| 2 0 −8 | 1.9893 | 45.56 | 2 | 234.7 | 4.5 | 49.1 | 4.3 |
| 1 −2 8 | 1.9843 | 45.68 | 2 | 172.4 | 2.4 | 45.5 | 3.7 |
| 1 3 −3 | 1.9775 | 45.85 | 2 | 163.3 | 2.1 | 49.1 | 4.2 |
| 3 1 0 | 1.9626 | 46.22 | 2 | 191.5 | 2.9 | 64.5 | 7.2 |
| 3 1 −1 | 1.9615 | 46.25 | 2 | 211.6 | 3.5 | 67.7 | 7.9 |
| −3 1 5 | 1.9351 | 46.92 | 2 | 245.8 | 4.6 | 79.1 | 10.6 |
| 0 3 −6 | 1.9118 | 47.52 | 2 | 168.7 | 2.1 | 47.5 | 3.7 |
| 1 2 −8 | 1.8930 | 48.02 | 2 | 268.8 | 5.2 | 109.6 | 19.5 |
| 1 1 −10 | 1.8142 | 50.25 | 2 | 225.6 | 3.3 | 72.9 | 8.0 |
| 3 −2 5 | 1.7856 | 51.11 | 2 | 458.1 | 13.1 | 109.8 | 17.6 |
| 0 0 11 | 1.7757 | 51.42 | 2 | 114.3 | 0.8 | 63.6 | 5.9 |
| 1 3 −6 | 1.7688 | 51.63 | 2 | 310.2 | 5.9 | 78.3 | 8.8 |
| 1 2 −9 | 1.7625 | 51.83 | 2 | 251.3 | 3.8 | 95.3 | 13.0 |
| 1 −4 2 | 1.7334 | 52.77 | 2 | 314.4 | 5.7 | 29.4 | 1.2 |
| −3 2 6 | 1.7273 | 52.97 | 2 | 84.8 | 0.4 | 64.0 | 5.7 |
| 2 3 −1 | 1.7262 | 53.00 | 2 | 110.0 | 0.7 | 57.5 | 4.6 |
| 3 1 5 | 1.7228 | 53.12 | 2 | 276.9 | 4.4 | 127.6 | 22.4 |
| 3 1 −6 | 1.7153 | 53.37 | 2 | 297.5 | 5.0 | 22.2 | 0.7 |
| 2 3 −2 | 1.7136 | 53.43 | 2 | 163.8 | 1.5 | 55.8 | 4.2 |
| 1 −4 3 | 1.7043 | 53.74 | 2 | 334.3 | 6.2 | 35.5 | 1.7 |
| 3 −1 7 | 1.7033 | 53.77 | 2 | 380.1 | 8.0 | 90.3 | 11.0 |
| 1 0 11 | 1.6968 | 54.00 | 2 | 507.4 | 14.2 | 49.2 | 3.2 |
| −3 3 3 | 1.6968 | 54.00 | 2 | 224.6 | 2.8 | 124.8 | 20.9 |
| 3 −3 3 | 1.6953 | 54.05 | 2 | 325.6 | 5.8 | 72.8 | 7.1 |
| 1 3 −7 | 1.6869 | 54.34 | 2 | 297.6 | 4.8 | 98.6 | 12.9 |
| 0 4 2 | 1.6863 | 54.36 | 2 | 279.0 | 4.2 | 44.0 | 2.6 |
| 1 2 9 | 1.6833 | 54.47 | 2 | 414.3 | 9.3 | 89.8 | 10.6 |
| 0 4 −3 | 1.6819 | 54.52 | 2 | 109.2 | 0.6 | 68.7 | 6.2 |
| −2 1 10 | 1.6807 | 54.56 | 2 | 214.0 | 2.5 | 81.1 | 8.7 |
| 3 2 1 | 1.6801 | 54.58 | 2 | 83.9 | 0.4 | 104.6 | 14.4 |
| 0 2 10 | 1.6724 | 54.85 | 2 | 301.5 | 4.8 | 40.0 | 2.1 |
| 1 1 −11 | 1.6720 | 54.87 | 2 | 406.4 | 8.8 | 113.4 | 16.8 |
| 4 −1 0 | 1.6567 | 55.42 | 2 | 482.8 | 12.1 | 85.2 | 9.3 |
| 3 2 2 | 1.6551 | 55.47 | 2 | 32.2 | 0.1 | 100.4 | 12.9 |
| 2 3 3 | 1.6483 | 55.72 | 2 | 217.2 | 2.4 | 61.5 | 4.8 |
| 3 1 6 | 1.6482 | 55.72 | 2 | 60.7 | 0.2 | 54.7 | 3.8 |
| 2 0 10 | 1.6473 | 55.76 | 2 | 40.8 | 0.1 | 80.9 | 8.3 |
| −3 2 7 | 1.6471 | 55.77 | 2 | 79.5 | 0.3 | 148.0 | 27.8 |
| 2 −4 2 | 1.6434 | 55.90 | 2 | 124.1 | 0.8 | 78.1 | 7.7 |
| 3 1 −7 | 1.6405 | 56.01 | 2 | 349.4 | 6.2 | 42.2 | 2.3 |
| −1 4 4 | 1.6347 | 56.23 | 2 | 231.7 | 2.7 | 66.5 | 5.6 |
| 1 3 −8 | 1.6045 | 57.38 | 2 | 204.5 | 2.0 | 55.8 | 3.8 |
| 0 2 −11 | 1.6035 | 57.42 | 2 | 117.1 | 0.7 | 55.9 | 3.8 |
| 2 3 4 | 1.6027 | 57.45 | 2 | 376.0 | 6.8 | 119.4 | 17.3 |
| 4 0 −3 | 1.5923 | 57.86 | 2 | 35.5 | 0.1 | 76.5 | 7.0 |
| 2 2 8 | 1.5819 | 58.28 | 2 | 266.3 | 3.3 | 94.0 | 10.5 |
| −2 3 8 | 1.5740 | 58.60 | 2 | 395.1 | 7.1 | 165.3 | 32.2 |
| −2 4 4 | 1.5655 | 58.95 | 2 | 358.1 | 5.8 | 99.6 | 11.6 |
| 4 0 −4 | 1.5611 | 59.13 | 2 | 125.8 | 0.7 | 89.1 | 9.2 |
| 1 4 2 | 1.5596 | 59.20 | 2 | 261.7 | 3.1 | 57.4 | 3.8 |
| −1 2 11 | 1.5552 | 59.38 | 2 | 322.2 | 4.6 | 71.6 | 5.9 |
| 2 3 5 | 1.5509 | 59.56 | 2 | 204.6 | 1.8 | 101.2 | 11.8 |
| 1 4 −4 | 1.5330 | 60.33 | 2 | 252.6 | 2.7 | 64.0 | 4.6 |
| 1 −3 10 | 1.5107 | 61.32 | 2 | 110.3 | 0.5 | 90.5 | 9.0 |
| 4 1 −2 | 1.5106 | 61.32 | 2 | 352.5 | 5.1 | 81.1 | 7.2 |
| 4 −2 4 | 1.5079 | 61.44 | 2 | 151.5 | 0.9 | 106.7 | 12.5 |
| 3 0 9 | 1.5058 | 61.53 | 2 | 346.8 | 4.9 | 12.2 | 0.2 |
| −4 1 6 | 1.4944 | 62.06 | 2 | 427.6 | 7.3 | 87.1 | 8.2 |
| 2 −2 11 | 1.4714 | 63.14 | 2 | 184.0 | 1.3 | 84.0 | 7.4 |
| 4 −1 6 | 1.4592 | 63.73 | 2 | 192.3 | 1.4 | 59.6 | 3.7 |
| 4 −3 2 | 1.4505 | 64.15 | 2 | 194.6 | 1.4 | 61.8 | 3.9 |
| 2 −4 7 | 1.4390 | 64.73 | 2 | 281.3 | 2.9 | 118.9 | 14.4 |
| 3 3 −2 | 1.4382 | 64.77 | 2 | 402.3 | 5.9 | 98.8 | 9.9 |
| 4 1 4 | 1.4324 | 65.06 | 2 | 403.5 | 5.9 | 146.3 | 21.6 |
| 2 −3 10 | 1.4300 | 65.19 | 2 | 82.2 | 0.2 | 72.8 | 5.3 |
| 2 1 −12 | 1.4297 | 65.20 | 2 | 160.5 | 0.9 | 61.5 | 3.8 |
| 3 −3 8 | 1.4248 | 65.45 | 2 | 61.3 | 0.1 | 60.9 | 3.7 |
| 3 3 −3 | 1.4241 | 65.49 | 2 | 197.6 | 1.4 | 75.4 | 5.7 |
| −4 3 4 | 1.4106 | 66.20 | 2 | 472.3 | 7.8 | 169.1 | 28.1 |
| 4 −1 7 | 1.4064 | 66.42 | 2 | 135.1 | 0.6 | 62.2 | 3.8 |
| 3 3 −4 | 1.4031 | 66.60 | 2 | 172.9 | 1.0 | 66.1 | 4.3 |
| −3 1 11 | 1.3985 | 66.85 | 2 | 424.4 | 6.2 | 130.0 | 16.4 |
| 0 2 −13 | 1.3969 | 66.93 | 2 | 181.9 | 1.1 | 73.2 | 5.2 |
| 4 1 5 | 1.3949 | 67.04 | 2 | 290.0 | 2.9 | 105.4 | 10.7 |
| 2 −4 8 | 1.3852 | 67.57 | 2 | 242.6 | 2.0 | 100.9 | 9.7 |
| 2 0 −13 | 1.3842 | 67.63 | 2 | 124.2 | 0.5 | 122.5 | 14.4 |
| 2 −2 12 | 1.3838 | 67.65 | 2 | 342.4 | 3.9 | 119.5 | 13.6 |
| 0 4 8 | 1.3835 | 67.67 | 2 | 468.4 | 7.3 | 211.5 | 42.7 |
| 0 4 −9 | 1.3753 | 68.13 | 2 | 194.5 | 1.2 | 64.9 | 4.0 |
| 3 3 4 | 1.3662 | 68.64 | 2 | 209.3 | 1.4 | 78.9 | 5.8 |
| 3 −4 6 | 1.3647 | 68.73 | 2 | 190.4 | 1.2 | 94.5 | 8.4 |
| 2 4 −5 | 1.3499 | 69.59 | 2 | 44.8 | 0.1 | 141.1 | 18.3 |

### Limits

As a test, six supercells were drawn from the harmonic phonons' own distribution of displacements, with zero-point motion. This is the rms force that the harmonic constants miss in them, as a share of the whole, at the first of 100, 300 and 600 K where it passes 40%. A large share need not shift an element's mean frequency much.

| T (K) | All atoms of ordering F3-27 | O | Se | Sr | Cd | Eu |
| --- | --- | --- | --- | --- | --- | --- |
| 600 | 43% | 45% | 33% | 46% | 63% | 54% |

| T (K) | All atoms of ordering F3-1 | O | Se | Sr | Cd | Eu |
| --- | --- | --- | --- | --- | --- | --- |
| 600 | 42% | 44% | 33% | 49% | 52% | 65% |

Texture, absorption, anomalous scattering and diffuse scattering are left out. Each ordering is periodic, so lines that come only from its order would be weaker, broader or absent in a disordered sample. The neutron pattern is the nuclei's alone, with no magnetic lines. Neutrons are strongly absorbed by natural Cd and Eu, and that absorption is left out. In ordering F3-27 43% of the rms force at 600 K isn't harmonic, so its values at that temperature and above are rough. In ordering F3-1 42% of the rms force at 600 K isn't harmonic, so its values at that temperature and above are rough. No separate long-range electric term is added to the phonons, so the splitting of longitudinal from transverse optical modes is missing at Γ and rough near it.

## Local structure and the atoms' vibrations of polymorph F3

The phonons here are calculated in the learned interatomic potential that was used for the structure search.

Total scattering and X-ray absorption fine structure see distances between atoms, blurred by vibration. Neighbours tend to move together, so the blur is less than their separate motions would give. For two atoms joined by the unit vector d, the mean square relative displacement is σ² = d·U₁·d + d·U₂·d − 2⟨(d·u₁)(d·u₂)⟩, where U is an atom's own mean square displacement and the last term is summed over all the phonons with their phases.

Polymorph F3 is an ensemble of orderings. This covers ordering F3-27 (P1, 60 atoms) and ordering F3-1 (P1, 60 atoms), which stand for 59% and 40% of its weight at 300 K, each for itself and for any uncalculated orderings that are assigned to it.

### Ordering F3-27

The phonons are the learned potential's, from a supercell of 480 atoms and a mesh of 10×10×4 wave vectors. Distances are those of its static structure, with no thermal expansion.

#### Near contacts

Each row is a set of contacts that symmetry makes equal, in the first shell of its two elements. Two elements are listed if their shortest distance is within 1.25 times the larger of their nearest-neighbour distances. A shell ends at the widest gap in their distances that begins within 1.35 times the shortest. σ² is in Å². The last column is the share of the two atoms' separate motion at 300 K that their moving together removes.

| Pair | Length (Å) | In the primitive cell | σ² at 20 K | σ² at 100 K | σ² at 200 K | σ² at 300 K | σ² at 450 K | σ² at 600 K | Correlation |
| --- | --- | --- | --- | --- | --- | --- | --- | --- | --- |
| Se–O | 1.662 | 1 | 0.0015 | 0.0015 | 0.0015 | 0.0016 | 0.0018 | 0.0021 | 91% |
| Se–O | 1.679 | 1 | 0.0016 | 0.0016 | 0.0016 | 0.0017 | 0.0019 | 0.0022 | 91% |
| Se–O | 1.686 | 1 | 0.0016 | 0.0016 | 0.0017 | 0.0017 | 0.0020 | 0.0023 | 90% |
| Se–O | 1.687 | 1 | 0.0016 | 0.0016 | 0.0016 | 0.0017 | 0.0020 | 0.0023 | 92% |
| Se–O | 1.689 | 1 | 0.0016 | 0.0016 | 0.0016 | 0.0017 | 0.0020 | 0.0023 | 90% |
| Se–O | 1.689 | 1 | 0.0016 | 0.0016 | 0.0017 | 0.0017 | 0.0020 | 0.0023 | 89% |
| Se–O | 1.689 | 1 | 0.0016 | 0.0016 | 0.0017 | 0.0017 | 0.0020 | 0.0023 | 89% |
| Se–O | 1.689 | 1 | 0.0016 | 0.0016 | 0.0017 | 0.0017 | 0.0020 | 0.0023 | 90% |
| Se–O | 1.689 | 1 | 0.0016 | 0.0016 | 0.0016 | 0.0017 | 0.0019 | 0.0023 | 91% |
| Se–O | 1.690 | 1 | 0.0016 | 0.0016 | 0.0017 | 0.0018 | 0.0021 | 0.0024 | 91% |
| Se–O | 1.690 | 1 | 0.0016 | 0.0016 | 0.0016 | 0.0017 | 0.0020 | 0.0023 | 92% |
| Se–O | 1.691 | 1 | 0.0016 | 0.0016 | 0.0017 | 0.0017 | 0.0020 | 0.0023 | 92% |
| Se–O | 1.691 | 1 | 0.0016 | 0.0016 | 0.0017 | 0.0017 | 0.0020 | 0.0023 | 88% |
| Se–O | 1.692 | 1 | 0.0016 | 0.0016 | 0.0017 | 0.0017 | 0.0020 | 0.0023 | 90% |
| Se–O | 1.692 | 1 | 0.0016 | 0.0016 | 0.0017 | 0.0018 | 0.0020 | 0.0024 | 89% |
| Se–O | 1.692 | 1 | 0.0016 | 0.0016 | 0.0017 | 0.0018 | 0.0020 | 0.0023 | 92% |
| Se–O | 1.692 | 1 | 0.0016 | 0.0016 | 0.0017 | 0.0017 | 0.0020 | 0.0023 | 91% |
| Se–O | 1.692 | 1 | 0.0016 | 0.0016 | 0.0017 | 0.0017 | 0.0020 | 0.0023 | 92% |
| Se–O | 1.692 | 1 | 0.0016 | 0.0016 | 0.0017 | 0.0017 | 0.0020 | 0.0023 | 88% |
| Se–O | 1.693 | 1 | 0.0016 | 0.0016 | 0.0017 | 0.0018 | 0.0020 | 0.0023 | 91% |
| Se–O | 1.695 | 1 | 0.0016 | 0.0016 | 0.0017 | 0.0018 | 0.0020 | 0.0023 | 91% |
| Se–O | 1.696 | 1 | 0.0016 | 0.0017 | 0.0017 | 0.0018 | 0.0021 | 0.0024 | 91% |
| Se–O | 1.696 | 1 | 0.0016 | 0.0016 | 0.0017 | 0.0018 | 0.0020 | 0.0023 | 90% |
| Se–O | 1.697 | 1 | 0.0017 | 0.0017 | 0.0017 | 0.0018 | 0.0021 | 0.0024 | 90% |
| Se–O | 1.698 | 1 | 0.0017 | 0.0017 | 0.0017 | 0.0018 | 0.0020 | 0.0024 | 90% |
| Se–O | 1.700 | 1 | 0.0017 | 0.0017 | 0.0018 | 0.0019 | 0.0022 | 0.0025 | 91% |
| Se–O | 1.701 | 1 | 0.0017 | 0.0017 | 0.0017 | 0.0018 | 0.0021 | 0.0025 | 89% |
| Se–O | 1.701 | 1 | 0.0017 | 0.0017 | 0.0017 | 0.0018 | 0.0021 | 0.0025 | 90% |
| Se–O | 1.704 | 1 | 0.0017 | 0.0017 | 0.0017 | 0.0018 | 0.0021 | 0.0025 | 89% |
| Se–O | 1.704 | 1 | 0.0017 | 0.0017 | 0.0018 | 0.0019 | 0.0022 | 0.0026 | 91% |
| Se–O | 1.704 | 1 | 0.0017 | 0.0017 | 0.0017 | 0.0019 | 0.0021 | 0.0025 | 90% |
| Se–O | 1.709 | 1 | 0.0017 | 0.0017 | 0.0018 | 0.0019 | 0.0022 | 0.0026 | 90% |
| Se–O | 1.712 | 1 | 0.0017 | 0.0017 | 0.0018 | 0.0019 | 0.0022 | 0.0026 | 91% |
| Se–O | 1.715 | 1 | 0.0017 | 0.0018 | 0.0018 | 0.0019 | 0.0022 | 0.0026 | 89% |
| Se–O | 1.716 | 1 | 0.0017 | 0.0017 | 0.0018 | 0.0019 | 0.0022 | 0.0026 | 90% |
| Se–O | 1.718 | 1 | 0.0018 | 0.0018 | 0.0018 | 0.0020 | 0.0023 | 0.0028 | 90% |
| Sr–O | 2.496 | 1 | 0.0038 | 0.0045 | 0.0066 | 0.0090 | 0.0128 | 0.0168 | 61% |
| Sr–O | 2.524 | 1 | 0.0041 | 0.0046 | 0.0064 | 0.0086 | 0.0122 | 0.0159 | 55% |
| Sr–O | 2.554 | 1 | 0.0040 | 0.0047 | 0.0066 | 0.0089 | 0.0126 | 0.0164 | 53% |
| Sr–O | 2.556 | 1 | 0.0044 | 0.0050 | 0.0069 | 0.0093 | 0.0132 | 0.0172 | 57% |
| Sr–O | 2.579 | 1 | 0.0047 | 0.0055 | 0.0078 | 0.0107 | 0.0153 | 0.0200 | 52% |
| Sr–O | 2.588 | 1 | 0.0046 | 0.0055 | 0.0079 | 0.0108 | 0.0154 | 0.0202 | 50% |
| Sr–O | 2.590 | 1 | 0.0048 | 0.0057 | 0.0083 | 0.0113 | 0.0162 | 0.0213 | 49% |
| Sr–O | 2.597 | 1 | 0.0048 | 0.0057 | 0.0082 | 0.0113 | 0.0162 | 0.0212 | 52% |
| Sr–O | 2.601 | 1 | 0.0051 | 0.0059 | 0.0085 | 0.0117 | 0.0167 | 0.0219 | 55% |
| Sr–O | 2.619 | 1 | 0.0050 | 0.0063 | 0.0095 | 0.0131 | 0.0189 | 0.0249 | 46% |
| Sr–O | 2.620 | 1 | 0.0049 | 0.0060 | 0.0089 | 0.0123 | 0.0177 | 0.0232 | 46% |
| Sr–O | 2.627 | 1 | 0.0048 | 0.0059 | 0.0088 | 0.0122 | 0.0175 | 0.0229 | 46% |
| Sr–O | 2.630 | 1 | 0.0049 | 0.0059 | 0.0085 | 0.0117 | 0.0167 | 0.0220 | 46% |
| Sr–O | 2.641 | 1 | 0.0048 | 0.0061 | 0.0092 | 0.0127 | 0.0183 | 0.0241 | 41% |
| Sr–O | 2.646 | 1 | 0.0050 | 0.0060 | 0.0087 | 0.0120 | 0.0172 | 0.0226 | 49% |
| Sr–O | 2.651 | 1 | 0.0058 | 0.0073 | 0.0111 | 0.0156 | 0.0226 | 0.0297 | 44% |
| Sr–O | 2.660 | 1 | 0.0058 | 0.0075 | 0.0115 | 0.0161 | 0.0233 | 0.0307 | 41% |
| Sr–O | 2.666 | 1 | 0.0055 | 0.0067 | 0.0101 | 0.0140 | 0.0202 | 0.0265 | 42% |
| Sr–O | 2.676 | 1 | 0.0056 | 0.0072 | 0.0112 | 0.0157 | 0.0228 | 0.0300 | 38% |
| Sr–O | 2.690 | 1 | 0.0056 | 0.0072 | 0.0111 | 0.0156 | 0.0227 | 0.0299 | 37% |
| Sr–O | 2.695 | 1 | 0.0062 | 0.0081 | 0.0126 | 0.0178 | 0.0259 | 0.0342 | 33% |
| Sr–O | 2.700 | 1 | 0.0056 | 0.0070 | 0.0107 | 0.0149 | 0.0215 | 0.0283 | 39% |
| Sr–O | 2.703 | 1 | 0.0058 | 0.0076 | 0.0118 | 0.0166 | 0.0241 | 0.0317 | 34% |
| Sr–O | 2.704 | 1 | 0.0049 | 0.0066 | 0.0103 | 0.0144 | 0.0209 | 0.0275 | 36% |
| Sr–O | 2.707 | 1 | 0.0061 | 0.0079 | 0.0122 | 0.0172 | 0.0249 | 0.0329 | 43% |
| Sr–O | 2.717 | 1 | 0.0056 | 0.0072 | 0.0110 | 0.0154 | 0.0223 | 0.0294 | 40% |
| Sr–O | 2.744 | 1 | 0.0055 | 0.0073 | 0.0113 | 0.0159 | 0.0230 | 0.0303 | 33% |
| Sr–O | 2.749 | 1 | 0.0068 | 0.0096 | 0.0156 | 0.0222 | 0.0325 | 0.0430 | 24% |
| Sr–O | 2.776 | 1 | 0.0077 | 0.0118 | 0.0200 | 0.0288 | 0.0425 | 0.0562 | 19% |
| Sr–O | 2.806 | 1 | 0.0068 | 0.0093 | 0.0150 | 0.0214 | 0.0313 | 0.0413 | 24% |
| Sr–O | 2.949 | 1 | 0.0106 | 0.0212 | 0.0385 | 0.0566 | 0.0841 | 0.1118 | −12% |
| Sr–O | 2.955 | 1 | 0.0096 | 0.0174 | 0.0311 | 0.0456 | 0.0675 | 0.0897 | −9% |
| Sr–O | 3.003 | 1 | 0.0083 | 0.0138 | 0.0239 | 0.0347 | 0.0512 | 0.0679 | −2% |
| Sr–O | 3.012 | 1 | 0.0124 | 0.0283 | 0.0527 | 0.0779 | 0.1160 | 0.1543 | −18% |
| Sr–O | 3.085 | 1 | 0.0097 | 0.0177 | 0.0315 | 0.0461 | 0.0684 | 0.0908 | −15% |
| Sr–O | 3.129 | 1 | 0.0107 | 0.0210 | 0.0381 | 0.0560 | 0.0832 | 0.1106 | −20% |
| Cd–O | 2.173 | 1 | 0.0030 | 0.0031 | 0.0038 | 0.0048 | 0.0065 | 0.0083 | 79% |
| Cd–O | 2.224 | 1 | 0.0033 | 0.0036 | 0.0045 | 0.0058 | 0.0079 | 0.0102 | 69% |
| Cd–O | 2.228 | 1 | 0.0035 | 0.0038 | 0.0050 | 0.0064 | 0.0089 | 0.0116 | 76% |
| Cd–O | 2.234 | 1 | 0.0034 | 0.0037 | 0.0047 | 0.0061 | 0.0084 | 0.0108 | 71% |
| Cd–O | 2.244 | 1 | 0.0030 | 0.0033 | 0.0044 | 0.0058 | 0.0080 | 0.0103 | 70% |
| Cd–O | 2.277 | 1 | 0.0034 | 0.0044 | 0.0064 | 0.0088 | 0.0125 | 0.0163 | 73% |
| Cd–O | 2.279 | 1 | 0.0038 | 0.0044 | 0.0060 | 0.0080 | 0.0112 | 0.0146 | 68% |
| Cd–O | 2.284 | 1 | 0.0041 | 0.0046 | 0.0063 | 0.0083 | 0.0118 | 0.0153 | 67% |
| Cd–O | 2.291 | 1 | 0.0038 | 0.0043 | 0.0058 | 0.0077 | 0.0109 | 0.0141 | 72% |
| Cd–O | 2.306 | 1 | 0.0040 | 0.0047 | 0.0067 | 0.0090 | 0.0128 | 0.0167 | 64% |
| Cd–O | 2.321 | 1 | 0.0040 | 0.0048 | 0.0068 | 0.0093 | 0.0132 | 0.0172 | 66% |
| Cd–O | 2.365 | 1 | 0.0051 | 0.0063 | 0.0095 | 0.0131 | 0.0189 | 0.0248 | 54% |
| Cd–O | 2.367 | 1 | 0.0040 | 0.0049 | 0.0072 | 0.0098 | 0.0141 | 0.0184 | 49% |
| Cd–O | 2.368 | 1 | 0.0040 | 0.0051 | 0.0076 | 0.0104 | 0.0148 | 0.0194 | 48% |
| Cd–O | 2.369 | 1 | 0.0048 | 0.0059 | 0.0086 | 0.0119 | 0.0170 | 0.0223 | 54% |
| Cd–O | 2.380 | 1 | 0.0046 | 0.0058 | 0.0086 | 0.0119 | 0.0171 | 0.0224 | 49% |
| Cd–O | 2.385 | 1 | 0.0051 | 0.0064 | 0.0097 | 0.0135 | 0.0194 | 0.0255 | 51% |
| Cd–O | 2.395 | 1 | 0.0047 | 0.0061 | 0.0094 | 0.0131 | 0.0190 | 0.0249 | 41% |
| Cd–O | 2.396 | 1 | 0.0046 | 0.0059 | 0.0089 | 0.0123 | 0.0177 | 0.0232 | 47% |
| Cd–O | 2.397 | 1 | 0.0052 | 0.0070 | 0.0108 | 0.0151 | 0.0219 | 0.0288 | 48% |
| Cd–O | 2.469 | 1 | 0.0061 | 0.0088 | 0.0143 | 0.0204 | 0.0299 | 0.0395 | 33% |
| Cd–O | 2.513 | 1 | 0.0072 | 0.0114 | 0.0192 | 0.0278 | 0.0409 | 0.0542 | 21% |
| Cd–O | 2.550 | 1 | 0.0072 | 0.0110 | 0.0185 | 0.0266 | 0.0391 | 0.0518 | 15% |
| Cd–O | 2.563 | 1 | 0.0072 | 0.0122 | 0.0210 | 0.0304 | 0.0448 | 0.0594 | 9% |
| Cd–O | 2.720 | 1 | 0.0100 | 0.0218 | 0.0402 | 0.0592 | 0.0881 | 0.1170 | −28% |
| Eu–O | 2.585 | 1 | 0.0043 | 0.0053 | 0.0077 | 0.0106 | 0.0152 | 0.0199 | 52% |
| Eu–O | 2.588 | 1 | 0.0046 | 0.0054 | 0.0078 | 0.0106 | 0.0152 | 0.0199 | 52% |
| Eu–O | 2.598 | 1 | 0.0042 | 0.0051 | 0.0075 | 0.0102 | 0.0147 | 0.0192 | 49% |
| Eu–O | 2.598 | 1 | 0.0044 | 0.0056 | 0.0083 | 0.0114 | 0.0164 | 0.0216 | 52% |
| Eu–O | 2.603 | 1 | 0.0046 | 0.0059 | 0.0090 | 0.0125 | 0.0181 | 0.0238 | 50% |
| Eu–O | 2.606 | 1 | 0.0045 | 0.0053 | 0.0077 | 0.0105 | 0.0150 | 0.0197 | 55% |
| Eu–O | 2.606 | 1 | 0.0045 | 0.0057 | 0.0085 | 0.0117 | 0.0169 | 0.0221 | 49% |
| Eu–O | 2.608 | 1 | 0.0047 | 0.0057 | 0.0084 | 0.0115 | 0.0166 | 0.0218 | 51% |
| Eu–O | 2.624 | 1 | 0.0048 | 0.0057 | 0.0084 | 0.0115 | 0.0165 | 0.0217 | 50% |
| Eu–O | 2.630 | 1 | 0.0046 | 0.0058 | 0.0087 | 0.0121 | 0.0174 | 0.0229 | 45% |
| Eu–O | 2.633 | 1 | 0.0045 | 0.0053 | 0.0077 | 0.0105 | 0.0150 | 0.0197 | 51% |
| Eu–O | 2.635 | 1 | 0.0046 | 0.0056 | 0.0082 | 0.0113 | 0.0162 | 0.0212 | 52% |
| Eu–O | 2.651 | 1 | 0.0052 | 0.0066 | 0.0100 | 0.0140 | 0.0202 | 0.0266 | 47% |
| Eu–O | 2.656 | 1 | 0.0051 | 0.0073 | 0.0117 | 0.0166 | 0.0242 | 0.0319 | 40% |
| Eu–O | 2.657 | 1 | 0.0048 | 0.0060 | 0.0089 | 0.0123 | 0.0178 | 0.0233 | 43% |
| Eu–O | 2.658 | 1 | 0.0049 | 0.0061 | 0.0092 | 0.0128 | 0.0185 | 0.0244 | 50% |
| Eu–O | 2.659 | 1 | 0.0050 | 0.0064 | 0.0099 | 0.0139 | 0.0201 | 0.0264 | 42% |
| Eu–O | 2.666 | 1 | 0.0049 | 0.0062 | 0.0093 | 0.0129 | 0.0186 | 0.0245 | 42% |
| Eu–O | 2.668 | 1 | 0.0055 | 0.0074 | 0.0115 | 0.0163 | 0.0237 | 0.0312 | 41% |
| Eu–O | 2.671 | 1 | 0.0052 | 0.0067 | 0.0104 | 0.0146 | 0.0211 | 0.0278 | 43% |
| Eu–O | 2.678 | 1 | 0.0049 | 0.0062 | 0.0093 | 0.0130 | 0.0188 | 0.0247 | 46% |
| Eu–O | 2.681 | 1 | 0.0056 | 0.0073 | 0.0113 | 0.0160 | 0.0232 | 0.0306 | 40% |
| Eu–O | 2.715 | 1 | 0.0059 | 0.0079 | 0.0126 | 0.0178 | 0.0260 | 0.0343 | 37% |
| Eu–O | 2.725 | 1 | 0.0058 | 0.0081 | 0.0131 | 0.0186 | 0.0272 | 0.0359 | 28% |
| Eu–O | 2.742 | 1 | 0.0062 | 0.0088 | 0.0143 | 0.0203 | 0.0297 | 0.0393 | 28% |
| Eu–O | 2.751 | 1 | 0.0061 | 0.0084 | 0.0135 | 0.0192 | 0.0281 | 0.0371 | 26% |
| Eu–O | 2.759 | 1 | 0.0068 | 0.0100 | 0.0166 | 0.0238 | 0.0349 | 0.0462 | 30% |
| Eu–O | 2.766 | 1 | 0.0060 | 0.0089 | 0.0147 | 0.0210 | 0.0307 | 0.0406 | 23% |
| Eu–O | 2.847 | 1 | 0.0081 | 0.0138 | 0.0242 | 0.0353 | 0.0522 | 0.0692 | 9% |
| Eu–O | 2.874 | 1 | 0.0073 | 0.0117 | 0.0200 | 0.0290 | 0.0427 | 0.0566 | 8% |
| Eu–O | 2.876 | 1 | 0.0092 | 0.0174 | 0.0313 | 0.0459 | 0.0681 | 0.0905 | −3% |
| Eu–O | 2.885 | 1 | 0.0072 | 0.0116 | 0.0198 | 0.0287 | 0.0423 | 0.0560 | 6% |
| Eu–O | 2.986 | 1 | 0.0106 | 0.0230 | 0.0425 | 0.0627 | 0.0933 | 0.1241 | −17% |
| Eu–O | 3.034 | 1 | 0.0089 | 0.0168 | 0.0302 | 0.0442 | 0.0655 | 0.0870 | −13% |
| Eu–O | 3.091 | 1 | 0.0125 | 0.0301 | 0.0566 | 0.0839 | 0.1251 | 0.1664 | −25% |
| Eu–O | 3.144 | 1 | 0.0110 | 0.0241 | 0.0446 | 0.0658 | 0.0979 | 0.1302 | −25% |

Where a shell is narrow, a measurement sees its thermal σ² and the static variance of its lengths added together. By kind, and split at any gap of over 0.2 Å, these are:

| Pair | Contacts in the primitive cell | Mean length (Å) | Static variance (Å²) | Thermal σ² at 20 K (Å²) | At 300 K | Range of lengths (Å) | Range of σ² at 300 K |
| --- | --- | --- | --- | --- | --- | --- | --- |
| Se–O | 36 | 1.695 | 0.0001 | 0.0016 | 0.0018 | 1.662 to 1.718 | 0.0016 to 0.0020 |
| Sr–O | 36 | 2.712 | 0.0243 | 0.0061 | 0.0207 | 2.496 to 3.129 | 0.0086 to 0.0779 |
| Cd–O | 25 | 2.364 | 0.0150 | 0.0048 | 0.0142 | 2.173 to 2.720 | 0.0048 to 0.0592 |
| Eu–O | 36 | 2.727 | 0.0212 | 0.0060 | 0.0220 | 2.585 to 3.144 | 0.0102 to 0.0839 |

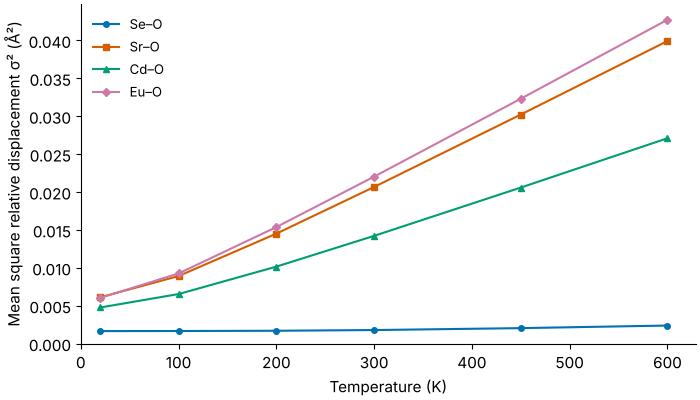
The mean σ² of each kind of near contact in ordering F3-27. A stiff bond has a small value that rises slowly.

#### Pair distribution

Every pair within 13.5 Å adds a Gaussian of variance σ² at its distance. With ρᵢⱼ(r) the pairs of two elements per Å and per atom, each counted from both of its atoms, ρ the atoms per Å³ and w an element's weight, G(r) = Σ wᵢ·wⱼ·ρᵢⱼ(r)/(⟨w⟩²·r) − 4πr·ρ. Here ρ = 1/14.716. For X-rays w is taken as the atomic number, and for neutrons it is the natural element's scattering length in pymatgen's table. At 300 K, in 1/Å²:

| r (Å) | X-rays | neutrons |
| --- | --- | --- |
| 1.20 | −1.02 | −1.02 |
| 1.30 | −1.11 | −1.11 |
| 1.40 | −1.20 | −1.20 |
| 1.50 | −1.28 | −1.28 |
| 1.60 | −1.00 | −0.66 |
| 1.70 | 2.32 | 5.92 |
| 1.80 | −1.33 | −1.14 |
| 1.90 | −1.62 | −1.62 |
| 2.00 | −1.70 | −1.70 |
| 2.10 | −1.62 | −1.65 |
| 2.20 | −1.25 | −1.34 |
| 2.30 | −1.08 | −1.20 |
| 2.40 | −1.09 | −1.07 |
| 2.50 | −0.54 | 0.25 |
| 2.60 | 0.26 | 2.28 |
| 2.70 | −0.03 | 1.53 |
| 2.80 | −0.85 | 0.20 |
| 2.90 | −1.42 | −0.36 |
| 3.00 | −1.53 | −0.53 |
| 3.10 | −1.05 | −0.44 |
| 3.20 | −0.38 | −0.19 |
| 3.30 | 0.94 | 0.39 |
| 3.40 | 2.24 | 0.84 |
| 3.50 | 2.72 | 0.74 |
| 3.60 | 3.20 | 0.57 |
| 3.70 | 2.72 | 0.18 |
| 3.80 | 0.79 | −0.53 |
| 3.90 | −0.57 | −0.79 |
| 4.00 | −0.53 | −0.33 |
| 4.10 | 0.12 | 0.34 |
| 4.20 | 0.80 | 0.71 |
| 4.30 | 1.43 | 0.79 |
| 4.40 | 1.78 | 0.79 |
| 4.50 | 1.47 | 0.67 |
| 4.60 | 0.58 | 0.33 |
| 4.70 | −0.37 | −0.13 |
| 4.80 | −1.18 | −0.49 |
| 4.90 | −1.75 | −0.60 |
| 5.00 | −1.94 | −0.48 |
| 5.10 | −1.82 | −0.33 |
| 5.20 | −1.60 | −0.32 |
| 5.30 | −1.17 | −0.26 |
| 5.40 | −0.42 | 0.11 |
| 5.50 | 0.18 | 0.48 |
| 5.60 | 0.07 | 0.36 |
| 5.70 | −0.67 | −0.19 |
| 5.80 | −1.44 | −0.75 |
| 5.90 | −1.61 | −0.92 |
| 6.00 | −1.13 | −0.70 |
| 6.10 | −0.60 | −0.49 |
| 6.20 | −0.22 | −0.48 |
| 6.30 | 0.41 | −0.37 |
| 6.40 | 1.48 | 0.09 |
| 6.50 | 2.48 | 0.71 |
| 6.60 | 2.30 | 0.95 |
| 6.70 | 1.14 | 0.77 |
| 6.80 | 0.56 | 0.72 |
| 6.90 | 0.95 | 0.92 |
| 7.00 | 1.34 | 1.04 |
| 7.10 | 0.80 | 0.67 |
| 7.20 | −0.16 | 0.02 |
| 7.30 | −0.43 | −0.39 |
| 7.40 | −0.07 | −0.51 |
| 7.50 | 0.29 | −0.53 |
| 7.60 | 0.42 | −0.44 |
| 7.70 | 0.04 | −0.40 |
| 7.80 | −0.77 | −0.50 |
| 7.90 | −1.56 | −0.65 |
| 8.00 | −2.07 | −0.71 |

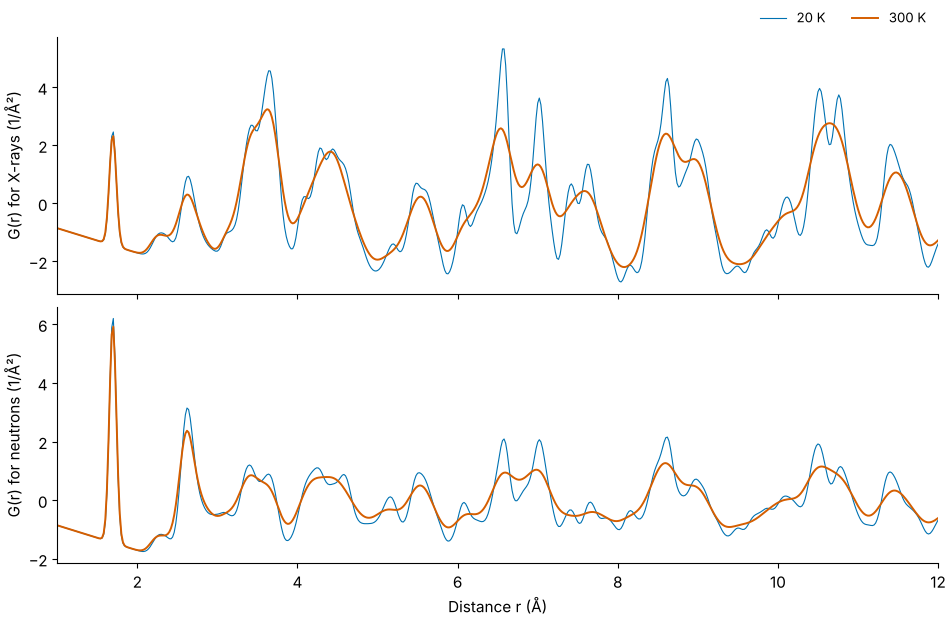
The reduced pair distribution function of ordering F3-27 at 20 and 300 K, weighted for X-rays and for neutrons. The peaks' widths come from harmonic vibration alone, with no instrument's blur.

#### Kinetic energies and isotopes

An atom's kinetic energy K is half of its share of every mode's energy, and its mean force constant is its mass times its mean square angular frequency. K exceeds the classical 3kT/2 by an amount that, when hot, goes as the force constant over the mass, so among one element's sites the stiffest draws the heavy isotopes most. Modes too soft to count elsewhere are given their classical energy here. For a nominal isotope one unit heavier than the element's mean mass m, whether or not it has one, ln β = (K/kT − 3/2)/(m + 1), to first order in the mass. For the first site below at 300 K that is (54.249/25.852 − 1.5)/(16.00 + 1) = 35.21×10⁻³. Between two phases at equilibrium the difference of their 1000 ln β is the vibrational part of the fractionation, per thousand. In the heaviest elements the nucleus's size matters more.

| Element | Atoms | Nearest neighbour (Å) | K at 20 K (meV) | K at 300 K | K at 600 K | Force constant (N/m) | 1000 ln β at 300 K | At 600 K |
| --- | --- | --- | --- | --- | --- | --- | --- | --- |
| O | 1 | 1.691 | 39.242 | 54.249 | 86.205 | 230 | 35.21 | 9.84 |
| O | 1 | 1.698 | 40.023 | 54.359 | 86.219 | 229 | 35.45 | 9.86 |
| O | 1 | 1.704 | 37.968 | 53.311 | 85.631 | 214 | 33.07 | 9.19 |
| O | 1 | 1.689 | 39.957 | 54.717 | 86.486 | 237 | 36.27 | 10.16 |
| O | 1 | 1.689 | 36.831 | 53.357 | 85.745 | 218 | 33.17 | 9.32 |
| O | 1 | 1.689 | 36.290 | 53.172 | 85.649 | 215 | 32.75 | 9.21 |
| O | 1 | 1.704 | 39.623 | 54.201 | 86.110 | 226 | 35.10 | 9.73 |
| O | 1 | 1.718 | 37.812 | 53.131 | 85.503 | 210 | 32.66 | 9.04 |
| O | 1 | 1.692 | 40.120 | 54.610 | 86.398 | 235 | 36.03 | 10.06 |
| O | 1 | 1.715 | 40.600 | 54.382 | 86.169 | 227 | 35.51 | 9.80 |
| O | 1 | 1.690 | 39.678 | 54.683 | 86.468 | 237 | 36.19 | 10.14 |
| O | 1 | 1.686 | 40.214 | 54.690 | 86.450 | 236 | 36.21 | 10.12 |
| O | 1 | 1.693 | 39.333 | 54.161 | 86.134 | 227 | 35.00 | 9.76 |
| O | 1 | 1.704 | 38.425 | 53.662 | 85.826 | 219 | 33.87 | 9.41 |
| O | 1 | 1.687 | 37.789 | 54.016 | 86.141 | 229 | 34.67 | 9.77 |
| O | 1 | 1.701 | 40.217 | 54.481 | 86.286 | 231 | 35.73 | 9.93 |
| O | 1 | 1.679 | 39.605 | 54.657 | 86.486 | 238 | 36.13 | 10.16 |
| O | 1 | 1.689 | 36.588 | 53.239 | 85.680 | 216 | 32.91 | 9.24 |
| O | 1 | 1.696 | 40.822 | 55.477 | 86.903 | 248 | 38.00 | 10.63 |
| O | 1 | 1.696 | 40.517 | 55.068 | 86.651 | 241 | 37.07 | 10.35 |
| O | 1 | 1.716 | 40.594 | 54.414 | 86.188 | 228 | 35.58 | 9.82 |
| O | 1 | 1.700 | 38.332 | 53.686 | 85.841 | 219 | 33.92 | 9.43 |
| O | 1 | 1.692 | 37.983 | 53.842 | 86.001 | 224 | 34.28 | 9.61 |
| O | 1 | 1.692 | 40.681 | 55.076 | 86.664 | 242 | 37.09 | 10.36 |
| O | 1 | 1.692 | 39.489 | 54.294 | 86.220 | 230 | 35.31 | 9.86 |
| O | 1 | 1.692 | 39.598 | 54.368 | 86.261 | 231 | 35.47 | 9.90 |
| O | 1 | 1.709 | 39.429 | 53.935 | 85.951 | 222 | 34.49 | 9.55 |
| O | 1 | 1.695 | 39.603 | 54.327 | 86.230 | 230 | 35.38 | 9.87 |
| O | 1 | 1.691 | 36.513 | 53.228 | 85.671 | 216 | 32.88 | 9.23 |
| O | 1 | 1.692 | 36.480 | 53.253 | 85.680 | 216 | 32.94 | 9.24 |
| O | 1 | 1.712 | 39.110 | 53.841 | 85.907 | 221 | 34.28 | 9.50 |
| O | 1 | 1.701 | 39.288 | 54.094 | 86.073 | 225 | 34.85 | 9.69 |
| O | 1 | 1.690 | 39.795 | 54.553 | 86.378 | 234 | 35.90 | 10.04 |
| O | 1 | 1.662 | 38.772 | 54.852 | 86.728 | 246 | 36.58 | 10.44 |
| O | 1 | 1.697 | 36.557 | 52.955 | 85.476 | 210 | 32.26 | 9.01 |
| O | 1 | 1.689 | 40.155 | 54.755 | 86.499 | 237 | 36.36 | 10.17 |
| Se | 1 | 1.689 | 24.948 | 47.301 | 82.312 | 623 | 4.12 | 1.15 |
| Se | 1 | 1.686 | 24.745 | 46.879 | 82.044 | 586 | 3.92 | 1.09 |
| Se | 1 | 1.687 | 24.723 | 47.065 | 82.170 | 603 | 4.01 | 1.12 |
| Se | 1 | 1.689 | 24.367 | 46.949 | 82.097 | 593 | 3.95 | 1.10 |
| Se | 1 | 1.679 | 24.752 | 47.242 | 82.282 | 619 | 4.09 | 1.14 |
| Se | 1 | 1.689 | 24.892 | 47.239 | 82.272 | 617 | 4.09 | 1.14 |
| Se | 1 | 1.692 | 24.526 | 46.817 | 82.010 | 581 | 3.89 | 1.08 |
| Se | 1 | 1.691 | 24.893 | 47.304 | 82.314 | 623 | 4.12 | 1.15 |
| Se | 1 | 1.689 | 24.982 | 47.374 | 82.359 | 629 | 4.16 | 1.16 |
| Se | 1 | 1.692 | 24.780 | 47.164 | 82.226 | 611 | 4.06 | 1.13 |
| Se | 1 | 1.697 | 24.282 | 46.817 | 82.009 | 581 | 3.89 | 1.08 |
| Se | 1 | 1.662 | 24.729 | 47.123 | 82.217 | 610 | 4.04 | 1.13 |
| Sr | 1 | 2.556 | 11.958 | 40.197 | 78.275 | 100 | 0.62 | 0.16 |
| Sr | 1 | 2.496 | 11.154 | 40.002 | 78.175 | 86 | 0.53 | 0.14 |
| Sr | 1 | 2.554 | 12.166 | 40.217 | 78.285 | 102 | 0.63 | 0.16 |
| Sr | 1 | 2.524 | 11.665 | 40.126 | 78.238 | 95 | 0.59 | 0.15 |
| Cd | 1 | 2.234 | 11.431 | 40.216 | 78.289 | 131 | 0.49 | 0.12 |
| Cd | 1 | 2.306 | 10.270 | 39.880 | 78.115 | 100 | 0.38 | 0.10 |
| Cd | 1 | 2.173 | 11.047 | 40.225 | 78.295 | 133 | 0.49 | 0.13 |
| Cd | 1 | 2.224 | 10.808 | 40.165 | 78.263 | 127 | 0.47 | 0.12 |
| Eu | 1 | 2.598 | 8.612 | 39.542 | 77.942 | 93 | 0.19 | 0.05 |
| Eu | 1 | 2.585 | 8.501 | 39.517 | 77.930 | 90 | 0.19 | 0.05 |
| Eu | 1 | 2.598 | 8.523 | 39.512 | 77.927 | 90 | 0.19 | 0.05 |
| Eu | 1 | 2.603 | 8.541 | 39.515 | 77.928 | 90 | 0.19 | 0.05 |

### Ordering F3-1

The phonons are the learned potential's, from a supercell of 480 atoms and a mesh of 10×10×4 wave vectors. Distances are those of its static structure, with no thermal expansion.

#### Near contacts

Each row is a set of contacts that symmetry makes equal, in the first shell of its two elements. Two elements are listed if their shortest distance is within 1.25 times the larger of their nearest-neighbour distances. A shell ends at the widest gap in their distances that begins within 1.35 times the shortest. σ² is in Å². The last column is the share of the two atoms' separate motion at 300 K that their moving together removes.

| Pair | Length (Å) | In the primitive cell | σ² at 20 K | σ² at 100 K | σ² at 200 K | σ² at 300 K | σ² at 450 K | σ² at 600 K | Correlation |
| --- | --- | --- | --- | --- | --- | --- | --- | --- | --- |
| Se–O | 1.664 | 1 | 0.0015 | 0.0015 | 0.0016 | 0.0016 | 0.0018 | 0.0021 | 91% |
| Se–O | 1.678 | 1 | 0.0016 | 0.0016 | 0.0016 | 0.0017 | 0.0019 | 0.0022 | 91% |
| Se–O | 1.686 | 1 | 0.0016 | 0.0016 | 0.0017 | 0.0017 | 0.0020 | 0.0023 | 90% |
| Se–O | 1.687 | 1 | 0.0016 | 0.0016 | 0.0016 | 0.0017 | 0.0020 | 0.0023 | 92% |
| Se–O | 1.688 | 1 | 0.0016 | 0.0016 | 0.0016 | 0.0017 | 0.0019 | 0.0023 | 90% |
| Se–O | 1.688 | 1 | 0.0016 | 0.0016 | 0.0016 | 0.0017 | 0.0020 | 0.0023 | 91% |
| Se–O | 1.689 | 1 | 0.0016 | 0.0016 | 0.0016 | 0.0017 | 0.0020 | 0.0023 | 89% |
| Se–O | 1.689 | 1 | 0.0016 | 0.0016 | 0.0016 | 0.0017 | 0.0020 | 0.0023 | 89% |
| Se–O | 1.690 | 1 | 0.0016 | 0.0016 | 0.0016 | 0.0017 | 0.0020 | 0.0023 | 92% |
| Se–O | 1.690 | 1 | 0.0016 | 0.0016 | 0.0017 | 0.0018 | 0.0021 | 0.0024 | 91% |
| Se–O | 1.690 | 1 | 0.0016 | 0.0016 | 0.0017 | 0.0017 | 0.0020 | 0.0023 | 88% |
| Se–O | 1.690 | 1 | 0.0016 | 0.0016 | 0.0017 | 0.0017 | 0.0020 | 0.0023 | 92% |
| Se–O | 1.691 | 1 | 0.0016 | 0.0016 | 0.0017 | 0.0017 | 0.0020 | 0.0023 | 90% |
| Se–O | 1.691 | 1 | 0.0016 | 0.0016 | 0.0017 | 0.0018 | 0.0020 | 0.0023 | 92% |
| Se–O | 1.691 | 1 | 0.0016 | 0.0016 | 0.0016 | 0.0017 | 0.0020 | 0.0023 | 91% |
| Se–O | 1.692 | 1 | 0.0016 | 0.0016 | 0.0017 | 0.0018 | 0.0020 | 0.0023 | 91% |
| Se–O | 1.692 | 1 | 0.0016 | 0.0016 | 0.0017 | 0.0018 | 0.0020 | 0.0023 | 88% |
| Se–O | 1.693 | 1 | 0.0016 | 0.0016 | 0.0017 | 0.0017 | 0.0020 | 0.0023 | 90% |
| Se–O | 1.693 | 1 | 0.0016 | 0.0017 | 0.0017 | 0.0018 | 0.0021 | 0.0024 | 89% |
| Se–O | 1.693 | 1 | 0.0016 | 0.0016 | 0.0017 | 0.0017 | 0.0020 | 0.0023 | 92% |
| Se–O | 1.695 | 1 | 0.0016 | 0.0016 | 0.0017 | 0.0018 | 0.0020 | 0.0023 | 91% |
| Se–O | 1.696 | 1 | 0.0016 | 0.0017 | 0.0017 | 0.0018 | 0.0021 | 0.0024 | 91% |
| Se–O | 1.697 | 1 | 0.0016 | 0.0016 | 0.0017 | 0.0018 | 0.0020 | 0.0023 | 90% |
| Se–O | 1.697 | 1 | 0.0016 | 0.0017 | 0.0017 | 0.0018 | 0.0020 | 0.0024 | 90% |
| Se–O | 1.698 | 1 | 0.0017 | 0.0017 | 0.0017 | 0.0018 | 0.0021 | 0.0024 | 90% |
| Se–O | 1.700 | 1 | 0.0017 | 0.0017 | 0.0018 | 0.0019 | 0.0022 | 0.0025 | 91% |
| Se–O | 1.701 | 1 | 0.0017 | 0.0017 | 0.0017 | 0.0018 | 0.0021 | 0.0025 | 89% |
| Se–O | 1.702 | 1 | 0.0017 | 0.0017 | 0.0017 | 0.0018 | 0.0021 | 0.0024 | 89% |
| Se–O | 1.702 | 1 | 0.0017 | 0.0017 | 0.0017 | 0.0018 | 0.0021 | 0.0025 | 90% |
| Se–O | 1.703 | 1 | 0.0017 | 0.0017 | 0.0017 | 0.0018 | 0.0021 | 0.0025 | 90% |
| Se–O | 1.705 | 1 | 0.0017 | 0.0017 | 0.0018 | 0.0019 | 0.0022 | 0.0026 | 91% |
| Se–O | 1.710 | 1 | 0.0017 | 0.0017 | 0.0018 | 0.0019 | 0.0022 | 0.0026 | 90% |
| Se–O | 1.711 | 1 | 0.0017 | 0.0017 | 0.0018 | 0.0019 | 0.0022 | 0.0026 | 91% |
| Se–O | 1.715 | 1 | 0.0017 | 0.0018 | 0.0018 | 0.0019 | 0.0022 | 0.0026 | 89% |
| Se–O | 1.717 | 1 | 0.0017 | 0.0018 | 0.0018 | 0.0019 | 0.0022 | 0.0026 | 90% |
| Se–O | 1.718 | 1 | 0.0018 | 0.0018 | 0.0018 | 0.0020 | 0.0023 | 0.0028 | 90% |
| Sr–O | 2.527 | 1 | 0.0041 | 0.0047 | 0.0064 | 0.0086 | 0.0122 | 0.0159 | 55% |
| Sr–O | 2.556 | 1 | 0.0044 | 0.0050 | 0.0069 | 0.0093 | 0.0132 | 0.0172 | 57% |
| Sr–O | 2.584 | 1 | 0.0046 | 0.0054 | 0.0078 | 0.0106 | 0.0152 | 0.0199 | 51% |
| Sr–O | 2.585 | 1 | 0.0049 | 0.0056 | 0.0080 | 0.0108 | 0.0155 | 0.0202 | 51% |
| Sr–O | 2.593 | 1 | 0.0046 | 0.0055 | 0.0080 | 0.0110 | 0.0158 | 0.0206 | 50% |
| Sr–O | 2.593 | 1 | 0.0047 | 0.0056 | 0.0081 | 0.0110 | 0.0158 | 0.0206 | 52% |
| Sr–O | 2.596 | 1 | 0.0045 | 0.0054 | 0.0077 | 0.0106 | 0.0151 | 0.0197 | 48% |
| Sr–O | 2.601 | 1 | 0.0051 | 0.0059 | 0.0085 | 0.0116 | 0.0167 | 0.0219 | 55% |
| Sr–O | 2.603 | 1 | 0.0048 | 0.0055 | 0.0079 | 0.0107 | 0.0153 | 0.0200 | 53% |
| Sr–O | 2.618 | 1 | 0.0049 | 0.0060 | 0.0088 | 0.0121 | 0.0175 | 0.0229 | 46% |
| Sr–O | 2.620 | 1 | 0.0051 | 0.0059 | 0.0084 | 0.0116 | 0.0166 | 0.0217 | 49% |
| Sr–O | 2.621 | 1 | 0.0050 | 0.0063 | 0.0094 | 0.0130 | 0.0188 | 0.0246 | 45% |
| Sr–O | 2.631 | 1 | 0.0049 | 0.0058 | 0.0083 | 0.0114 | 0.0163 | 0.0214 | 50% |
| Sr–O | 2.635 | 1 | 0.0050 | 0.0060 | 0.0087 | 0.0119 | 0.0171 | 0.0225 | 45% |
| Sr–O | 2.650 | 1 | 0.0053 | 0.0065 | 0.0098 | 0.0137 | 0.0197 | 0.0259 | 42% |
| Sr–O | 2.652 | 1 | 0.0051 | 0.0061 | 0.0089 | 0.0122 | 0.0176 | 0.0230 | 48% |
| Sr–O | 2.657 | 1 | 0.0052 | 0.0063 | 0.0093 | 0.0128 | 0.0184 | 0.0241 | 42% |
| Sr–O | 2.658 | 1 | 0.0058 | 0.0074 | 0.0113 | 0.0158 | 0.0229 | 0.0301 | 42% |
| Sr–O | 2.667 | 1 | 0.0056 | 0.0078 | 0.0124 | 0.0176 | 0.0256 | 0.0338 | 37% |
| Sr–O | 2.667 | 1 | 0.0054 | 0.0067 | 0.0100 | 0.0139 | 0.0201 | 0.0264 | 42% |
| Sr–O | 2.692 | 1 | 0.0057 | 0.0072 | 0.0111 | 0.0156 | 0.0226 | 0.0298 | 36% |
| Sr–O | 2.694 | 1 | 0.0062 | 0.0080 | 0.0125 | 0.0176 | 0.0255 | 0.0337 | 33% |
| Sr–O | 2.716 | 1 | 0.0063 | 0.0082 | 0.0128 | 0.0180 | 0.0262 | 0.0345 | 36% |
| Sr–O | 2.716 | 1 | 0.0060 | 0.0080 | 0.0128 | 0.0180 | 0.0263 | 0.0347 | 29% |
| Sr–O | 2.745 | 1 | 0.0055 | 0.0073 | 0.0113 | 0.0159 | 0.0231 | 0.0304 | 33% |
| Sr–O | 2.755 | 1 | 0.0065 | 0.0086 | 0.0136 | 0.0193 | 0.0282 | 0.0372 | 26% |
| Sr–O | 2.763 | 1 | 0.0072 | 0.0104 | 0.0172 | 0.0246 | 0.0362 | 0.0478 | 28% |
| Sr–O | 2.773 | 1 | 0.0065 | 0.0092 | 0.0149 | 0.0213 | 0.0312 | 0.0412 | 22% |
| Sr–O | 2.806 | 1 | 0.0068 | 0.0093 | 0.0149 | 0.0212 | 0.0311 | 0.0410 | 24% |
| Sr–O | 2.862 | 1 | 0.0087 | 0.0146 | 0.0254 | 0.0370 | 0.0547 | 0.0725 | 6% |
| Sr–O | 2.883 | 1 | 0.0076 | 0.0113 | 0.0191 | 0.0274 | 0.0404 | 0.0534 | 8% |
| Sr–O | 2.884 | 1 | 0.0078 | 0.0120 | 0.0204 | 0.0294 | 0.0433 | 0.0574 | 8% |
| Sr–O | 2.947 | 1 | 0.0106 | 0.0211 | 0.0384 | 0.0564 | 0.0838 | 0.1114 | −12% |
| Sr–O | 3.088 | 1 | 0.0098 | 0.0179 | 0.0320 | 0.0468 | 0.0694 | 0.0921 | −15% |
| Sr–O | 3.120 | 1 | 0.0107 | 0.0210 | 0.0382 | 0.0562 | 0.0834 | 0.1109 | −20% |
| Sr–O | 3.143 | 1 | 0.0110 | 0.0217 | 0.0396 | 0.0582 | 0.0865 | 0.1150 | −21% |
| Cd–O | 2.174 | 1 | 0.0030 | 0.0031 | 0.0038 | 0.0048 | 0.0065 | 0.0083 | 79% |
| Cd–O | 2.223 | 1 | 0.0033 | 0.0036 | 0.0045 | 0.0057 | 0.0079 | 0.0101 | 70% |
| Cd–O | 2.226 | 1 | 0.0035 | 0.0038 | 0.0049 | 0.0064 | 0.0088 | 0.0114 | 77% |
| Cd–O | 2.234 | 1 | 0.0034 | 0.0037 | 0.0047 | 0.0061 | 0.0084 | 0.0108 | 71% |
| Cd–O | 2.246 | 1 | 0.0030 | 0.0034 | 0.0045 | 0.0058 | 0.0080 | 0.0104 | 70% |
| Cd–O | 2.273 | 1 | 0.0034 | 0.0043 | 0.0064 | 0.0087 | 0.0124 | 0.0162 | 74% |
| Cd–O | 2.278 | 1 | 0.0038 | 0.0044 | 0.0060 | 0.0079 | 0.0112 | 0.0146 | 68% |
| Cd–O | 2.288 | 1 | 0.0041 | 0.0047 | 0.0064 | 0.0085 | 0.0120 | 0.0157 | 67% |
| Cd–O | 2.290 | 1 | 0.0038 | 0.0043 | 0.0058 | 0.0078 | 0.0109 | 0.0142 | 72% |
| Cd–O | 2.306 | 1 | 0.0040 | 0.0047 | 0.0067 | 0.0090 | 0.0128 | 0.0167 | 64% |
| Cd–O | 2.318 | 1 | 0.0040 | 0.0047 | 0.0067 | 0.0091 | 0.0129 | 0.0168 | 66% |
| Cd–O | 2.365 | 1 | 0.0047 | 0.0058 | 0.0084 | 0.0116 | 0.0166 | 0.0218 | 54% |
| Cd–O | 2.367 | 1 | 0.0040 | 0.0049 | 0.0072 | 0.0098 | 0.0140 | 0.0184 | 49% |
| Cd–O | 2.368 | 1 | 0.0051 | 0.0064 | 0.0095 | 0.0133 | 0.0191 | 0.0251 | 53% |
| Cd–O | 2.369 | 1 | 0.0040 | 0.0051 | 0.0076 | 0.0104 | 0.0149 | 0.0195 | 48% |
| Cd–O | 2.383 | 1 | 0.0046 | 0.0058 | 0.0087 | 0.0120 | 0.0173 | 0.0227 | 49% |
| Cd–O | 2.385 | 1 | 0.0051 | 0.0064 | 0.0096 | 0.0133 | 0.0192 | 0.0253 | 51% |
| Cd–O | 2.392 | 1 | 0.0052 | 0.0069 | 0.0105 | 0.0147 | 0.0214 | 0.0281 | 50% |
| Cd–O | 2.393 | 1 | 0.0047 | 0.0061 | 0.0093 | 0.0129 | 0.0186 | 0.0245 | 42% |
| Cd–O | 2.396 | 1 | 0.0046 | 0.0059 | 0.0089 | 0.0124 | 0.0178 | 0.0234 | 46% |
| Cd–O | 2.470 | 1 | 0.0061 | 0.0089 | 0.0144 | 0.0205 | 0.0300 | 0.0396 | 33% |
| Cd–O | 2.511 | 1 | 0.0072 | 0.0113 | 0.0192 | 0.0276 | 0.0407 | 0.0539 | 22% |
| Cd–O | 2.546 | 1 | 0.0071 | 0.0109 | 0.0183 | 0.0264 | 0.0388 | 0.0514 | 16% |
| Cd–O | 2.566 | 1 | 0.0073 | 0.0123 | 0.0213 | 0.0308 | 0.0454 | 0.0602 | 8% |
| Cd–O | 2.741 | 1 | 0.0105 | 0.0240 | 0.0445 | 0.0656 | 0.0976 | 0.1298 | −33% |
| Eu–O | 2.497 | 1 | 0.0035 | 0.0043 | 0.0064 | 0.0087 | 0.0124 | 0.0162 | 61% |
| Eu–O | 2.559 | 1 | 0.0037 | 0.0045 | 0.0064 | 0.0087 | 0.0123 | 0.0161 | 54% |
| Eu–O | 2.585 | 1 | 0.0044 | 0.0053 | 0.0077 | 0.0106 | 0.0152 | 0.0199 | 53% |
| Eu–O | 2.588 | 1 | 0.0044 | 0.0054 | 0.0079 | 0.0109 | 0.0156 | 0.0205 | 50% |
| Eu–O | 2.593 | 1 | 0.0044 | 0.0055 | 0.0082 | 0.0114 | 0.0164 | 0.0215 | 52% |
| Eu–O | 2.597 | 1 | 0.0045 | 0.0057 | 0.0086 | 0.0119 | 0.0171 | 0.0225 | 52% |
| Eu–O | 2.602 | 1 | 0.0045 | 0.0056 | 0.0084 | 0.0116 | 0.0167 | 0.0219 | 49% |
| Eu–O | 2.610 | 1 | 0.0047 | 0.0057 | 0.0085 | 0.0117 | 0.0169 | 0.0222 | 50% |
| Eu–O | 2.625 | 1 | 0.0045 | 0.0057 | 0.0086 | 0.0119 | 0.0171 | 0.0225 | 46% |
| Eu–O | 2.626 | 1 | 0.0045 | 0.0053 | 0.0076 | 0.0103 | 0.0148 | 0.0194 | 51% |
| Eu–O | 2.631 | 1 | 0.0045 | 0.0057 | 0.0087 | 0.0120 | 0.0174 | 0.0228 | 46% |
| Eu–O | 2.643 | 1 | 0.0052 | 0.0065 | 0.0099 | 0.0138 | 0.0199 | 0.0262 | 48% |
| Eu–O | 2.644 | 1 | 0.0045 | 0.0058 | 0.0089 | 0.0124 | 0.0179 | 0.0235 | 41% |
| Eu–O | 2.652 | 1 | 0.0054 | 0.0070 | 0.0109 | 0.0153 | 0.0222 | 0.0293 | 44% |
| Eu–O | 2.653 | 1 | 0.0048 | 0.0060 | 0.0089 | 0.0124 | 0.0179 | 0.0235 | 52% |
| Eu–O | 2.673 | 1 | 0.0055 | 0.0074 | 0.0116 | 0.0163 | 0.0237 | 0.0313 | 41% |
| Eu–O | 2.675 | 1 | 0.0052 | 0.0068 | 0.0105 | 0.0147 | 0.0214 | 0.0281 | 43% |
| Eu–O | 2.675 | 1 | 0.0052 | 0.0070 | 0.0110 | 0.0155 | 0.0225 | 0.0296 | 39% |
| Eu–O | 2.677 | 1 | 0.0050 | 0.0062 | 0.0094 | 0.0130 | 0.0188 | 0.0248 | 41% |
| Eu–O | 2.678 | 1 | 0.0050 | 0.0063 | 0.0095 | 0.0132 | 0.0190 | 0.0250 | 46% |
| Eu–O | 2.681 | 1 | 0.0056 | 0.0072 | 0.0112 | 0.0158 | 0.0229 | 0.0302 | 40% |
| Eu–O | 2.693 | 1 | 0.0053 | 0.0072 | 0.0113 | 0.0158 | 0.0230 | 0.0304 | 35% |
| Eu–O | 2.702 | 1 | 0.0053 | 0.0068 | 0.0105 | 0.0147 | 0.0213 | 0.0280 | 39% |
| Eu–O | 2.703 | 1 | 0.0057 | 0.0074 | 0.0115 | 0.0162 | 0.0236 | 0.0311 | 45% |
| Eu–O | 2.707 | 1 | 0.0052 | 0.0067 | 0.0103 | 0.0144 | 0.0208 | 0.0274 | 41% |
| Eu–O | 2.708 | 1 | 0.0045 | 0.0063 | 0.0099 | 0.0140 | 0.0203 | 0.0267 | 37% |
| Eu–O | 2.744 | 1 | 0.0064 | 0.0091 | 0.0149 | 0.0213 | 0.0312 | 0.0412 | 26% |
| Eu–O | 2.749 | 1 | 0.0064 | 0.0093 | 0.0154 | 0.0220 | 0.0322 | 0.0426 | 25% |
| Eu–O | 2.775 | 1 | 0.0073 | 0.0115 | 0.0196 | 0.0283 | 0.0416 | 0.0552 | 20% |
| Eu–O | 2.870 | 1 | 0.0087 | 0.0158 | 0.0281 | 0.0411 | 0.0609 | 0.0808 | 0% |
| Eu–O | 2.953 | 1 | 0.0091 | 0.0176 | 0.0317 | 0.0464 | 0.0689 | 0.0915 | −9% |
| Eu–O | 2.979 | 1 | 0.0113 | 0.0260 | 0.0484 | 0.0716 | 0.1066 | 0.1418 | −15% |
| Eu–O | 2.997 | 1 | 0.0108 | 0.0236 | 0.0438 | 0.0646 | 0.0961 | 0.1278 | −19% |
| Eu–O | 3.006 | 1 | 0.0079 | 0.0138 | 0.0243 | 0.0353 | 0.0523 | 0.0693 | −4% |
| Eu–O | 3.025 | 1 | 0.0089 | 0.0167 | 0.0300 | 0.0439 | 0.0651 | 0.0864 | −13% |
| Eu–O | 3.120 | 1 | 0.0124 | 0.0295 | 0.0555 | 0.0822 | 0.1225 | 0.1630 | −26% |

Where a shell is narrow, a measurement sees its thermal σ² and the static variance of its lengths added together. By kind, and split at any gap of over 0.2 Å, these are:

| Pair | Contacts in the primitive cell | Mean length (Å) | Static variance (Å²) | Thermal σ² at 20 K (Å²) | At 300 K | Range of lengths (Å) | Range of σ² at 300 K |
| --- | --- | --- | --- | --- | --- | --- | --- |
| Se–O | 36 | 1.695 | 0.0001 | 0.0016 | 0.0018 | 1.664 to 1.718 | 0.0016 to 0.0020 |
| Sr–O | 36 | 2.719 | 0.0239 | 0.0062 | 0.0201 | 2.527 to 3.143 | 0.0086 to 0.0582 |
| Cd–O | 25 | 2.364 | 0.0156 | 0.0048 | 0.0144 | 2.174 to 2.741 | 0.0048 to 0.0656 |
| Eu–O | 36 | 2.719 | 0.0219 | 0.0059 | 0.0220 | 2.497 to 3.120 | 0.0087 to 0.0822 |

#### Pair distribution

Every pair within 13.5 Å adds a Gaussian of variance σ² at its distance. With ρᵢⱼ(r) the pairs of two elements per Å and per atom, each counted from both of its atoms, ρ the atoms per Å³ and w an element's weight, G(r) = Σ wᵢ·wⱼ·ρᵢⱼ(r)/(⟨w⟩²·r) − 4πr·ρ. Here ρ = 1/14.717. For X-rays w is taken as the atomic number, and for neutrons it is the natural element's scattering length in pymatgen's table. At 300 K, in 1/Å²:

| r (Å) | X-rays | neutrons |
| --- | --- | --- |
| 1.20 | −1.02 | −1.02 |
| 1.30 | −1.11 | −1.11 |
| 1.40 | −1.20 | −1.20 |
| 1.50 | −1.28 | −1.28 |
| 1.60 | −1.01 | −0.66 |
| 1.70 | 2.32 | 5.92 |
| 1.80 | −1.33 | −1.14 |
| 1.90 | −1.62 | −1.62 |
| 2.00 | −1.70 | −1.70 |
| 2.10 | −1.62 | −1.65 |
| 2.20 | −1.24 | −1.34 |
| 2.30 | −1.08 | −1.20 |
| 2.40 | −1.08 | −1.08 |
| 2.50 | −0.52 | 0.25 |
| 2.60 | 0.26 | 2.28 |
| 2.70 | −0.04 | 1.52 |
| 2.80 | −0.86 | 0.19 |
| 2.90 | −1.43 | −0.36 |
| 3.00 | −1.52 | −0.52 |
| 3.10 | −1.03 | −0.43 |
| 3.20 | −0.32 | −0.18 |
| 3.30 | 1.00 | 0.40 |
| 3.40 | 2.14 | 0.83 |
| 3.50 | 2.58 | 0.74 |
| 3.60 | 3.10 | 0.58 |
| 3.70 | 2.64 | 0.18 |
| 3.80 | 0.82 | −0.53 |
| 3.90 | −0.44 | −0.79 |
| 4.00 | −0.33 | −0.33 |
| 4.10 | 0.30 | 0.33 |
| 4.20 | 0.85 | 0.71 |
| 4.30 | 1.37 | 0.79 |
| 4.40 | 1.77 | 0.78 |
| 4.50 | 1.57 | 0.67 |
| 4.60 | 0.70 | 0.34 |
| 4.70 | −0.30 | −0.12 |
| 4.80 | −1.14 | −0.48 |
| 4.90 | −1.71 | −0.60 |
| 5.00 | −1.88 | −0.47 |
| 5.10 | −1.77 | −0.33 |
| 5.20 | −1.58 | −0.33 |
| 5.30 | −1.19 | −0.26 |
| 5.40 | −0.49 | 0.10 |
| 5.50 | 0.08 | 0.47 |
| 5.60 | 0.01 | 0.36 |
| 5.70 | −0.68 | −0.19 |
| 5.80 | −1.40 | −0.73 |
| 5.90 | −1.57 | −0.91 |
| 6.00 | −1.12 | −0.70 |
| 6.10 | −0.62 | −0.49 |
| 6.20 | −0.27 | −0.48 |
| 6.30 | 0.33 | −0.38 |
| 6.40 | 1.43 | 0.09 |
| 6.50 | 2.55 | 0.70 |
| 6.60 | 2.46 | 0.94 |
| 6.70 | 1.30 | 0.78 |
| 6.80 | 0.67 | 0.72 |
| 6.90 | 1.02 | 0.92 |
| 7.00 | 1.38 | 1.03 |
| 7.10 | 0.77 | 0.66 |
| 7.20 | −0.25 | 0.01 |
| 7.30 | −0.52 | −0.39 |
| 7.40 | −0.15 | −0.51 |
| 7.50 | 0.21 | −0.52 |
| 7.60 | 0.34 | −0.44 |
| 7.70 | 0.01 | −0.41 |
| 7.80 | −0.71 | −0.51 |
| 7.90 | −1.47 | −0.65 |
| 8.00 | −1.99 | −0.70 |

#### Kinetic energies and isotopes

An atom's kinetic energy K is half of its share of every mode's energy, and its mean force constant is its mass times its mean square angular frequency. K exceeds the classical 3kT/2 by an amount that, when hot, goes as the force constant over the mass, so among one element's sites the stiffest draws the heavy isotopes most. Modes too soft to count elsewhere are given their classical energy here. For a nominal isotope one unit heavier than the element's mean mass m, whether or not it has one, ln β = (K/kT − 3/2)/(m + 1), to first order in the mass. For the first site below at 300 K that is (54.281/25.852 − 1.5)/(16.00 + 1) = 35.28×10⁻³. Between two phases at equilibrium the difference of their 1000 ln β is the vibrational part of the fractionation, per thousand. In the heaviest elements the nucleus's size matters more.

| Element | Atoms | Nearest neighbour (Å) | K at 20 K (meV) | K at 300 K | K at 600 K | Force constant (N/m) | 1000 ln β at 300 K | At 600 K |
| --- | --- | --- | --- | --- | --- | --- | --- | --- |
| O | 1 | 1.690 | 39.255 | 54.281 | 86.228 | 230 | 35.28 | 9.87 |
| O | 1 | 1.697 | 40.107 | 54.460 | 86.286 | 231 | 35.68 | 9.93 |
| O | 1 | 1.702 | 38.097 | 53.432 | 85.707 | 216 | 33.35 | 9.27 |
| O | 1 | 1.688 | 40.117 | 54.837 | 86.560 | 239 | 36.54 | 10.24 |
| O | 1 | 1.689 | 36.957 | 53.448 | 85.800 | 219 | 33.38 | 9.38 |
| O | 1 | 1.689 | 36.447 | 53.238 | 85.686 | 216 | 32.90 | 9.25 |
| O | 1 | 1.705 | 39.628 | 54.202 | 86.110 | 226 | 35.10 | 9.73 |
| O | 1 | 1.718 | 37.818 | 53.138 | 85.508 | 210 | 32.68 | 9.05 |
| O | 1 | 1.691 | 40.125 | 54.647 | 86.424 | 235 | 36.11 | 10.09 |
| O | 1 | 1.715 | 40.572 | 54.358 | 86.154 | 227 | 35.45 | 9.78 |
| O | 1 | 1.690 | 39.707 | 54.705 | 86.483 | 237 | 36.24 | 10.16 |
| O | 1 | 1.686 | 40.218 | 54.692 | 86.450 | 236 | 36.21 | 10.12 |
| O | 1 | 1.693 | 39.471 | 54.274 | 86.204 | 229 | 35.26 | 9.84 |
| O | 1 | 1.703 | 38.518 | 53.742 | 85.876 | 220 | 34.05 | 9.47 |
| O | 1 | 1.687 | 37.853 | 54.058 | 86.166 | 229 | 34.77 | 9.80 |
| O | 1 | 1.701 | 40.280 | 54.540 | 86.325 | 232 | 35.87 | 9.98 |
| O | 1 | 1.678 | 39.764 | 54.769 | 86.555 | 240 | 36.39 | 10.24 |
| O | 1 | 1.688 | 36.781 | 53.367 | 85.758 | 218 | 33.20 | 9.33 |
| O | 1 | 1.696 | 40.831 | 55.468 | 86.895 | 248 | 37.98 | 10.63 |
| O | 1 | 1.697 | 40.413 | 54.981 | 86.596 | 240 | 36.87 | 10.29 |
| O | 1 | 1.717 | 40.465 | 54.317 | 86.128 | 226 | 35.36 | 9.75 |
| O | 1 | 1.700 | 38.324 | 53.672 | 85.832 | 219 | 33.89 | 9.42 |
| O | 1 | 1.693 | 37.843 | 53.744 | 85.941 | 223 | 34.06 | 9.54 |
| O | 1 | 1.691 | 40.690 | 55.085 | 86.670 | 242 | 37.11 | 10.37 |
| O | 1 | 1.692 | 39.497 | 54.277 | 86.207 | 229 | 35.27 | 9.84 |
| O | 1 | 1.693 | 39.689 | 54.381 | 86.264 | 231 | 35.51 | 9.91 |
| O | 1 | 1.710 | 39.335 | 53.834 | 85.884 | 220 | 34.26 | 9.48 |
| O | 1 | 1.695 | 39.560 | 54.289 | 86.206 | 229 | 35.30 | 9.84 |
| O | 1 | 1.690 | 36.480 | 53.238 | 85.680 | 216 | 32.90 | 9.24 |
| O | 1 | 1.692 | 36.371 | 53.167 | 85.627 | 214 | 32.74 | 9.18 |
| O | 1 | 1.711 | 39.052 | 53.814 | 85.892 | 220 | 34.21 | 9.48 |
| O | 1 | 1.702 | 39.252 | 54.058 | 86.048 | 225 | 34.77 | 9.66 |
| O | 1 | 1.690 | 39.683 | 54.470 | 86.328 | 233 | 35.71 | 9.98 |
| O | 1 | 1.664 | 38.684 | 54.725 | 86.642 | 243 | 36.29 | 10.34 |
| O | 1 | 1.698 | 36.447 | 52.862 | 85.417 | 208 | 32.05 | 8.94 |
| O | 1 | 1.691 | 40.041 | 54.637 | 86.421 | 235 | 36.09 | 10.09 |
| Se | 1 | 1.689 | 24.962 | 47.320 | 82.324 | 624 | 4.13 | 1.15 |
| Se | 1 | 1.686 | 24.741 | 46.876 | 82.042 | 585 | 3.92 | 1.09 |
| Se | 1 | 1.687 | 24.771 | 47.089 | 82.184 | 605 | 4.02 | 1.12 |
| Se | 1 | 1.688 | 24.419 | 46.988 | 82.121 | 597 | 3.97 | 1.10 |
| Se | 1 | 1.678 | 24.847 | 47.328 | 82.335 | 626 | 4.14 | 1.16 |
| Se | 1 | 1.689 | 24.978 | 47.314 | 82.319 | 623 | 4.13 | 1.15 |
| Se | 1 | 1.691 | 24.504 | 46.799 | 81.999 | 580 | 3.88 | 1.07 |
| Se | 1 | 1.690 | 24.895 | 47.297 | 82.309 | 622 | 4.12 | 1.15 |
| Se | 1 | 1.690 | 24.917 | 47.319 | 82.326 | 625 | 4.13 | 1.15 |
| Se | 1 | 1.692 | 24.729 | 47.119 | 82.197 | 607 | 4.03 | 1.12 |
| Se | 1 | 1.698 | 24.218 | 46.762 | 81.975 | 576 | 3.86 | 1.07 |
| Se | 1 | 1.664 | 24.722 | 47.066 | 82.179 | 605 | 4.01 | 1.12 |
| Sr | 1 | 2.556 | 11.977 | 40.206 | 78.279 | 101 | 0.62 | 0.16 |
| Sr | 1 | 2.584 | 11.346 | 40.056 | 78.203 | 90 | 0.56 | 0.14 |
| Sr | 1 | 2.527 | 11.641 | 40.121 | 78.236 | 95 | 0.59 | 0.15 |
| Sr | 1 | 2.596 | 11.358 | 40.047 | 78.198 | 90 | 0.55 | 0.14 |
| Cd | 1 | 2.234 | 11.434 | 40.215 | 78.288 | 131 | 0.49 | 0.12 |
| Cd | 1 | 2.306 | 10.258 | 39.880 | 78.115 | 100 | 0.38 | 0.10 |
| Cd | 1 | 2.174 | 11.095 | 40.229 | 78.296 | 133 | 0.49 | 0.13 |
| Cd | 1 | 2.223 | 10.799 | 40.167 | 78.265 | 127 | 0.47 | 0.12 |
| Eu | 1 | 2.593 | 8.586 | 39.537 | 77.939 | 93 | 0.19 | 0.05 |
| Eu | 1 | 2.497 | 8.378 | 39.487 | 77.914 | 87 | 0.18 | 0.05 |
| Eu | 1 | 2.559 | 9.184 | 39.624 | 77.983 | 103 | 0.21 | 0.05 |
| Eu | 1 | 2.597 | 8.555 | 39.519 | 77.930 | 90 | 0.19 | 0.05 |

### Limits

As a test, six supercells were drawn from the harmonic phonons' own distribution of displacements, with zero-point motion. This is the rms force that the harmonic constants miss in them, as a share of the whole, at the first of 100, 300 and 600 K where it passes 40%. A large share need not shift an element's mean frequency much.

| T (K) | All atoms of ordering F3-27 | O | Se | Sr | Cd | Eu |
| --- | --- | --- | --- | --- | --- | --- |
| 600 | 43% | 45% | 33% | 46% | 63% | 54% |

| T (K) | All atoms of ordering F3-1 | O | Se | Sr | Cd | Eu |
| --- | --- | --- | --- | --- | --- | --- |
| 600 | 42% | 44% | 33% | 49% | 52% | 65% |

The motion is harmonic, so the peaks are symmetric. These values have no error bar of their own. The potential has no spins, so magnetic order, its heat capacity and its coupling to the lattice are left out. In ordering F3-27 43% of the rms force at 600 K isn't harmonic, so its values at that temperature and above are rough. In ordering F3-1 42% of the rms force at 600 K isn't harmonic, so its values at that temperature and above are rough. No separate long-range electric term is added to the phonons, so the splitting of longitudinal from transverse optical modes is missing at Γ and rough near it. Neutrons are strongly absorbed by natural Cd and Eu, and that absorption is left out.

## Optical properties of SrEuCdSe3O9 in polymorph F3

Values are weighted means over 2 orderings of this polymorph, ordering F3-27 (P1) (59%) and ordering F3-1 (P1) (40%), which together stand for 99% of its weight at 300 K. Each one's share includes the orderings that it stands for, which have no DFT of their own.

### Ordering F3-27 (P1)

#### Set-up

The cell has 60 atoms, and these vectors in Å, which fix the axes x, y and z and all fractional coordinates: a₁ = (6.5676, 0.0122, -0.0026); a₂ = (-1.3673, 6.8760, -0.0127); a₃ = (-0.7009, -0.7822, 19.4835). The ground state is that of r²SCAN+rVV10 in VASP, at 600 eV on a 3×3×1 mesh, with 444 valence electrons. A Hubbard U − J of 5.8 eV on the f shell of Eu is added, as calculated in VASP for this composition, chosen within the range tried to match HSE06's gap, and the structure is kept as it was relaxed, without a U and with the relaxation's own spins. The spins are in the lowest collinear order that was found for a cell of 60 atoms, with all parallel.

```
       N       E                     dE             d eps       ncg     rms          rms(c)
DAV:   1     0.666475454664E+04    0.66648E+04   -0.21415E+05  6300   0.181E+03
DAV:   2     0.438272196504E+03   -0.62265E+04   -0.56050E+04  8640   0.788E+02
DAV:   3    -0.836102105467E+03   -0.12744E+04   -0.12094E+04  9780   0.320E+02
DAV:   4    -0.955264407345E+03   -0.11916E+03   -0.11594E+03 10395   0.106E+02
DAV:   5    -0.962421642989E+03   -0.71572E+01   -0.70413E+01 10560   0.268E+01
DAV:   6    -0.962984418780E+03   -0.56278E+00   -0.55887E+00 10980   0.686E+00    0.825E+01
DAV:   7    -0.802534199960E+03    0.16045E+03   -0.47009E+01  9345   0.272E+01    0.537E+01
DAV:   8    -0.790957201550E+03    0.11577E+02   -0.10464E+02  9870   0.314E+01    0.444E+01
DAV:   9    -0.792938970839E+03   -0.19818E+01   -0.13447E+01 10275   0.102E+01    0.416E+01
DAV:  10    -0.792705629772E+03    0.23334E+00   -0.16771E+00 10380   0.576E+00    0.365E+01
DAV:  11    -0.793159499367E+03   -0.45387E+00   -0.54911E+00  9735   0.125E+01    0.310E+01
DAV:  12    -0.792824182202E+03    0.33532E+00   -0.17058E+00  9360   0.556E+00    0.102E+01
DAV:  13    -0.792820669819E+03    0.35124E-02   -0.36940E-01 11490   0.182E+00    0.592E+00
DAV:  14    -0.792795978148E+03    0.24692E-01   -0.21358E-01 11265   0.149E+00    0.298E+00
DAV:  15    -0.792797255280E+03   -0.12771E-02   -0.11638E-01 10845   0.116E+00    0.133E+00
DAV:  16    -0.792800618929E+03   -0.33636E-02   -0.43807E-02 12300   0.652E-01    0.118E+00
DAV:  17    -0.792800820646E+03   -0.20172E-03   -0.24396E-02 11940   0.565E-01    0.677E-01
DAV:  18    -0.792800951836E+03   -0.13119E-03   -0.15497E-02 11970   0.350E-01    0.382E-01
DAV:  19    -0.792800361032E+03    0.59080E-03   -0.76154E-03 11745   0.314E-01    0.169E-01
DAV:  20    -0.792800009715E+03    0.35132E-03   -0.55268E-03 11580   0.271E-01    0.145E-01
DAV:  21    -0.792799968167E+03    0.41548E-04   -0.38471E-03 11715   0.213E-01    0.105E-01
DAV:  22    -0.792799931659E+03    0.36508E-04   -0.22658E-03 11775   0.170E-01    0.635E-02
DAV:  23    -0.792800015023E+03   -0.83364E-04   -0.16956E-03 11250   0.122E-01    0.382E-02
DAV:  24    -0.792800084361E+03   -0.69338E-04   -0.90390E-04 10455   0.697E-02    0.405E-02
DAV:  25    -0.792800127129E+03   -0.42767E-04   -0.50658E-04  6900   0.426E-02    0.311E-02
DAV:  26    -0.792800153881E+03   -0.26752E-04   -0.31580E-04  6105   0.380E-02    0.176E-02
DAV:  27    -0.792800173066E+03   -0.19186E-04   -0.19556E-04  5445   0.284E-02    0.119E-02
DAV:  28    -0.792800183796E+03   -0.10729E-04   -0.11130E-04  4665   0.280E-02
   1 F= -.79280018E+03 E0= -.79280018E+03  d E =-.100485E-19  mag=    28.0000
```

Its density was then held while many empty bands were found on other meshes. ε₂ is the sum of the squared dipoles of all the vertical transitions at each energy, broadened by Gaussians of 0.1 eV, since tetrahedra need too much memory in so large a cell. This treats electrons and holes as independent, so it has no excitons, no local fields and no transitions that need a phonon. These are the optical run's main settings.

```
ENCUT = 600
NBANDS = 485
ISMEAR = 0
SIGMA = 0.1
ISPIN = 2
LDAU = True
LDAUL = -1 -1 -1 -1 3
LDAUU = 0.0 0.0 0.0 0.0 5.8
METAGGA = R2SCAN
LUSE_VDW = True
BPARAM = 11.95
CPARAM = 0.0093
ICHARG = 11
LOPTICS = True
OMEGAMAX = 120
NEDOS = 12001
CSHIFT = 1e-06
```

#### Convergence

On the 3×2×1 mesh VASP's real part begins with the static tensor:

```
  frequency dependent      REAL DIELECTRIC FUNCTION (independent particle, no local field effects) density-density
     E(ev)        X           Y           Z
    0.000000    3.653570    3.948177    3.980417
```

On the 4×3×1 mesh VASP's real part begins with the static tensor:

```
  frequency dependent      REAL DIELECTRIC FUNCTION (independent particle, no local field effects) density-density
     E(ev)        X           Y           Z
    0.000000    3.669663    3.966709    3.994723
```

| Mesh | Distinct points | Bands | Complete to (eV) | Least direct gap (eV) | ε₁(0) along x | Along y | Along z | Mean |
| --- | --- | --- | --- | --- | --- | --- | --- | --- |
| 3×2×1 | 4 | 510 | 22.52 | 1.610 | 3.653 | 3.948 | 3.980 | 3.860 |
| 4×3×1 | 7 | 540 | 24.19 | 1.636 | 3.669 | 3.966 | 3.994 | 3.877 |

A run is complete up to its top band's lowest level, measured from the valence top. VASP rounds the number of bands up to suit its processors, so two meshes can have unlike numbers. The finer mesh is the one used from here on. As a check, the static limit was also summed directly from the dipoles at the mesh's points, as ε = 1 + (8π e²/V) Σ w r²/ΔE, where r² is the squared dipole as a mean over x, y and z, with e² = 14.400 eV Å, V = 880.10 Å³ and w each point's weight with its spins. That gives 3.877, against 3.877 from VASP. Up to 20 eV, where both runs are complete, this sum is 3.600 on the coarser mesh and 3.601 on the finer. The table shows how this sum and the oscillator strengths build up with the transitions' energy.

| Up to (eV) | ε₁(0) so far | Electrons' worth of strength |
| --- | --- | --- |
| 2 | 1.031 | 0.07 |
| 3 | 1.063 | 0.19 |
| 4 | 1.084 | 0.35 |
| 5 | 1.230 | 2.40 |
| 6 | 1.592 | 9.41 |
| 7 | 1.919 | 18.21 |
| 8 | 2.194 | 28.07 |
| 9 | 2.435 | 39.23 |
| 10 | 2.694 | 54.15 |
| 12 | 3.064 | 82.38 |
| 14 | 3.271 | 104.28 |
| 16 | 3.415 | 125.02 |
| 18 | 3.522 | 144.58 |
| 20 | 3.601 | 162.61 |
| 22 | 3.664 | 180.46 |
| 24 | 3.742 | 206.73 |
| 26 | 3.816 | 236.42 |
| 28 | 3.846 | 249.92 |
| 30 | 3.859 | 256.89 |
| all | 3.877 | 269.95 |

A complete set of bands would give about the cell's 444 electrons, so 174 are missing, all in transitions above 24.19 eV. One electron's strength at the energy ΔE adds (4π e² ħ²/mV)/ΔE² = 1.57 eV²/ΔE² to the static permittivity. So the permittivity here is too low, by at most 174 × 1.57/24.19² = 0.47, and by less as far as those transitions lie higher.

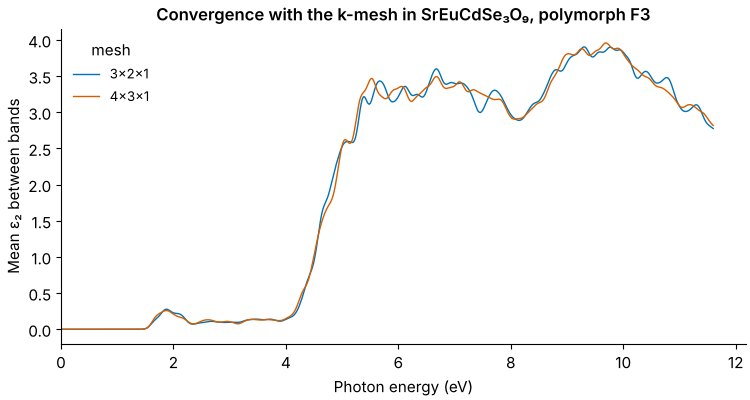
Ordering F3-27 (P1). The mean ε₂ of transitions between bands on each k-mesh, as calculated, with no shift and no further smoothing.

#### The gap

The band edges were sought on the finer mesh and in a further run at the held density, at Γ and at the points where the band edges lay without a U. These are VASP's levels in eV round the gap, where the edges and the least direct gap lie.

```
 spin component 1
 k-point     2 :       0.0000    0.5000    0.5000
  band No.  band energies     occupation
    235       5.2926      1.00000
    236       5.3197      1.00000
    237       6.9347      0.00000
    238       7.1111      0.00000
 spin component 1
 k-point     3 :       0.0000    0.5000    0.0000
  band No.  band energies     occupation
    235       5.2926      1.00000
    236       5.3196      1.00000
    237       6.9300      0.00000
    238       7.1317      0.00000
```

So r²SCAN+rVV10+U has the valence top at (0, 0.5, 0.5), spin 1 and the conduction bottom at (0, 0.5, 0), spin 1, and its gap is 6.9300 − 5.3197 = 1.610 eV. The least direct gap is 1.610 eV, at (0, 0.5, 0), spin 1.

A semilocal functional tends to make gaps too narrow, so the levels were calculated again in the hybrid HSE06, with no U. A gap needs fewer k-points than a spectrum does. It was run at 500 eV on a 2×2×1 mesh, with the points where the band edges lay without a U added at no weight where the mesh lacks them. r²SCAN+U was run first with the same settings and no rVV10, to give the starting orbitals and a gap to compare with.

```
 spin component 1
 k-point     1 :       0.0000    0.0000    0.0000
  band No.  band energies     occupation
    235       5.3097      1.00000
    236       5.3283      1.00000
    237       7.0777      0.00000
    238       7.1535      0.00000
 k-point     2 :       0.5000    0.0000    0.0000
  band No.  band energies     occupation
    235       5.3019      1.00000
    236       5.3317      1.00000
    237       7.0887      0.00000
    238       7.1553      0.00000
 k-point     3 :       0.0000    0.5000    0.0000
  band No.  band energies     occupation
    235       5.3139      1.00000
    236       5.3409      1.00000
    237       6.9677      0.00000
    238       7.1704      0.00000
 k-point     4 :       0.5000    0.5000    0.0000
  band No.  band energies     occupation
    235       5.2994      1.00000
    236       5.3417      1.00000
    237       7.0454      0.00000
    238       7.1558      0.00000
 k-point     5 :       0.0000    0.5000    0.5000
  band No.  band energies     occupation
    235       5.3139      1.00000
    236       5.3409      1.00000
    237       6.9723      0.00000
    238       7.1505      0.00000
 spin component 2
 k-point     1 :       0.0000    0.0000    0.0000
  band No.  band energies     occupation
    207       2.7749      1.00000
    208       2.8855      1.00000
    209       7.0882      0.00000
    210       7.1767      0.00000
 k-point     2 :       0.5000    0.0000    0.0000
  band No.  band energies     occupation
    207       2.8250      1.00000
    208       2.9427      1.00000
    209       7.0940      0.00000
    210       7.2062      0.00000
 k-point     3 :       0.0000    0.5000    0.0000
  band No.  band energies     occupation
    207       2.8317      1.00000
    208       2.8921      1.00000
    209       6.9834      0.00000
    210       7.1901      0.00000
 k-point     4 :       0.5000    0.5000    0.0000
  band No.  band energies     occupation
    207       2.8147      1.00000
    208       3.0198      1.00000
    209       7.0594      0.00000
    210       7.1718      0.00000
 k-point     5 :       0.0000    0.5000    0.5000
  band No.  band energies     occupation
    207       2.8236      1.00000
    208       2.8919      1.00000
    209       6.9885      0.00000
    210       7.1659      0.00000
```

Its gap is 6.9677 − 5.3417 = 1.626 eV, and its least direct gap among these few points 1.627 eV. The hybrid then took these settings and cycles.

```
ENCUT = 500
NBANDS = 272
ISPIN = 2
GGA = PE
LHFCALC = True
HFSCREEN = 0.20787
PRECFOCK = Fast
```

```
       N       E                     dE             d eps       ncg     rms          rms(c)
DAV:   1    -0.521339212888E+03   -0.52134E+03   -0.92589E+00  5936   0.111E+01    0.804E+00
DAV:   2    -0.521499808117E+03   -0.16060E+00   -0.10954E+00  8768   0.388E+00    0.969E+00
DAV:   3    -0.521500867528E+03   -0.10594E-02   -0.93688E-02  9424   0.922E-01    0.823E+00
DAV:   4    -0.521495441153E+03    0.54264E-02   -0.14433E-02  7424   0.350E-01    0.657E+00
DAV:   5    -0.521491997332E+03    0.34438E-02   -0.48043E-03  5168   0.231E-01    0.502E+00
DAV:   6    -0.521490096646E+03    0.19007E-02   -0.23170E-03  4224   0.186E-01    0.381E+00
DAV:   7    -0.521489130222E+03    0.96642E-03   -0.19143E-03  4304   0.204E-01    0.289E+00
DAV:   8    -0.521488664023E+03    0.46620E-03   -0.14741E-03  3744   0.185E-01
   1 F= -.52148866E+03 E0= -.52148866E+03  d E =-.123129E-33  mag=    28.0000
```

These are its levels at every point that was run.

```
 spin component 1
 k-point     1 :       0.0000    0.0000    0.0000
  band No.  band energies     occupation
    235       5.7251      1.00000
    236       5.7464      1.00000
    237       7.4334      0.00000
    238       7.5197      0.00000
 k-point     2 :       0.5000    0.0000    0.0000
  band No.  band energies     occupation
    235       5.7219      1.00000
    236       5.7537      1.00000
    237       7.4388      0.00000
    238       7.5118      0.00000
 k-point     3 :       0.0000    0.5000    0.0000
  band No.  band energies     occupation
    235       5.7335      1.00000
    236       5.7594      1.00000
    237       7.3154      0.00000
    238       7.5274      0.00000
 k-point     4 :       0.5000    0.5000    0.0000
  band No.  band energies     occupation
    235       5.7282      1.00000
    236       5.7630      1.00000
    237       7.3873      0.00000
    238       7.5094      0.00000
 k-point     5 :       0.0000    0.5000    0.5000
  band No.  band energies     occupation
    235       5.7335      1.00000
    236       5.7594      1.00000
    237       7.3207      0.00000
    238       7.5046      0.00000
 spin component 2
 k-point     1 :       0.0000    0.0000    0.0000
  band No.  band energies     occupation
    207       2.1876      1.00000
    208       2.2810      1.00000
    209       7.4430      0.00000
    210       7.5444      0.00000
 k-point     2 :       0.5000    0.0000    0.0000
  band No.  band energies     occupation
    207       2.2233      1.00000
    208       2.3598      1.00000
    209       7.4449      0.00000
    210       7.5690      0.00000
 k-point     3 :       0.0000    0.5000    0.0000
  band No.  band energies     occupation
    207       2.2307      1.00000
    208       2.2808      1.00000
    209       7.3319      0.00000
    210       7.5490      0.00000
 k-point     4 :       0.5000    0.5000    0.0000
  band No.  band energies     occupation
    207       2.2143      1.00000
    208       2.4308      1.00000
    209       7.4040      0.00000
    210       7.5271      0.00000
 k-point     5 :       0.0000    0.5000    0.5000
  band No.  band energies     occupation
    207       2.2187      1.00000
    208       2.2784      1.00000
    209       7.3378      0.00000
    210       7.5206      0.00000
```

The valence top lies at (0.5, 0.5, 0) in spin 1 and the conduction bottom at (0, 0.5, 0) in spin 1, so the gap is 7.3154 − 5.7630 = 1.552 eV. Among these points the least direct gap is 1.556 eV, at (0, 0.5, 0). At the same settings the hybrid thus changes the gap by -0.074 eV. Those settings, with no rVV10, a lower cutoff and fewer points, take the gap from r²SCAN+rVV10+U's 1.610 to 1.626 eV, which no error bar here covers. Against the gap of the spectrum's own bands, HSE06's lies 1.6103 − 1.5524 = 0.0579 eV lower. Moving all their empty levels down by that puts their least direct gap at 1.610 − 0.058 = 1.55 eV.

U was chosen so that r²SCAN+U gives HSE06's gap in this composition, so the two gaps agree largely by construction.

These are the gaps within each spin, from the levels of those two runs.

| Spin | r²SCAN+U (eV) | HSE06 (eV) | Change |
| --- | --- | --- | --- |
| 1 | 1.626 | 1.552 | -0.074 |
| 2 | 3.964 | 4.901 | +0.937 |

So one shift doesn't suit every transition. The table of error bars also has the values with all of them moved by 0.937 eV, which shows what that could do to the permittivity and index, and doesn't apply to the edge.

For an error bar both were run again on a 1×1×1 mesh. First r²SCAN+U, then HSE06:

```
 spin component 1
 k-point     2 :       0.0000    0.5000    0.5000
  band No.  band energies     occupation
    235       5.2943      1.00000
    236       5.3209      1.00000
    237       6.9607      0.00000
    238       7.1478      0.00000
 spin component 1
 k-point     3 :       0.0000    0.5000    0.0000
  band No.  band energies     occupation
    235       5.2942      1.00000
    236       5.3209      1.00000
    237       6.9567      0.00000
    238       7.1647      0.00000
```

```
 spin component 1
 k-point     2 :       0.0000    0.5000    0.5000
  band No.  band energies     occupation
    235       5.6838      1.00000
    236       5.7067      1.00000
    237       7.3043      0.00000
    238       7.4921      0.00000
 spin component 1
 k-point     3 :       0.0000    0.5000    0.0000
  band No.  band energies     occupation
    235       5.6837      1.00000
    236       5.7067      1.00000
    237       7.2995      0.00000
    238       7.5112      0.00000
```

Here the gaps are 6.9567 − 5.3209 = 1.636 eV and 7.2995 − 5.7067 = 1.593 eV, so the hybrid's change is -0.043 eV. HSE06's gaps on the two meshes differ by |1.5524 − 1.5928| = 0.0404 eV.

Heavy atoms' orbitals make up part of the band edges, so r²SCAN+U was also run with spinors and spin–orbit coupling, self-consistently on a 2×2×1 mesh with the points where the band edges lay without a U added, and with the spins along z. Without the coupling it gave edges that are already printed above. These are the edges with it, where each level holds one electron.

```
 k-point     3 :       0.0000    0.5000    0.0000
  band No.  band energies     occupation
    441       5.5039      1.00000
    442       5.5182      1.00000
    443       5.5271      1.00000
    444       5.5513      1.00000
    445       6.9651      0.00000
    446       6.9807      0.00000
    447       7.1681      0.00000
    448       7.1874      0.00000
```

The gap goes from 6.9677 − 5.3417 = 1.626 eV to 6.9651 − 5.5513 = 1.414 eV, a change of -0.212 eV. Added to HSE06's gap, that gives 1.34 eV. The spectrum below leaves the coupling out.

#### Which transitions are allowed

A transition's oscillator strength along an axis is f = ΔE |r|² / (ħ²/2m), with r the dipole between its two states, read from VASP's file WAVEDER. It is added up over degenerate levels, for one spin. ħ²/2m is 3.810 eV Å². Here and below, physical constants are CODATA's. V1 is the highest filled band and C1 the lowest empty one. Here a transition counts as allowed if f reaches 0.05 along some axis, as forbidden if it stays under 0.001, and as weak in between. These are the lowest at the points of the further run, among those from at most the 11 highest filled bands to at most the 7 lowest empty ones, with r²SCAN+rVV10+U's own energies.

At (-0.25, 0.333, 0):

| ΔE (eV) | Spin | From | To | r² along x, y, z (Å²) | f along x | f along y | f along z | Kind |
| --- | --- | --- | --- | --- | --- | --- | --- | --- |
| 1.636 | 1 | V1 (Eu f 97%) | C1 (O p 45%, Se p 27% and Se d 15%) | 0.0270, 0.0037, 0.0233 | 0.0116 | 0.0016 | 0.0100 | weak |
| 1.668 | 1 | V2 (Eu f 98%) | C1 (O p 45%, Se p 27% and Se d 15%) | 0.0320, 0.0112, 0.0012 | 0.0140 | 0.0049 | 0.0005 | weak |
| 1.675 | 1 | V3 (Eu f 98%) | C1 (O p 45%, Se p 27% and Se d 15%) | 0.0101, 0.0043, 0.0017 | 0.0044 | 0.0019 | 0.0007 | weak |
| 1.699 | 1 | V4 (Eu f 98%) | C1 (O p 45%, Se p 27% and Se d 15%) | 0.0109, 0.0046, 0.0002 | 0.0048 | 0.0021 | 0.0001 | weak |
| 1.709 | 1 | V5 (Eu f 99%) | C1 (O p 45%, Se p 27% and Se d 15%) | 0.0142, 0.0007, 0.0008 | 0.0064 | 0.0003 | 0.0004 | weak |
| 1.715 | 1 | V6 (Eu f 99%) | C1 (O p 45%, Se p 27% and Se d 15%) | 0.0042, 0.0004, 0.0006 | 0.0019 | 0.0002 | 0.0003 | weak |
| 1.725 | 1 | V7 (Eu f 99%) | C1 (O p 45%, Se p 27% and Se d 15%) | 0.0162, 0.0009, 0.0013 | 0.0073 | 0.0004 | 0.0006 | weak |
| 1.730 | 1 | V8 (Eu f 99%) | C1 (O p 45%, Se p 27% and Se d 15%) | 0.0227, 0.0033, 0.0023 | 0.0103 | 0.0015 | 0.0010 | weak |
| 1.734 | 1 | V9 (Eu f 99%) | C1 (O p 45%, Se p 27% and Se d 15%) | 0.0008, 0.0037, 0.0005 | 0.0004 | 0.0017 | 0.0002 | weak |
| 1.739 | 1 | V10 (Eu f 99%) | C1 (O p 45%, Se p 27% and Se d 15%) | 0.0023, 0.0008, 0.0006 | 0.0010 | 0.0003 | 0.0003 | weak |
| 1.745 | 1 | V11 (Eu f 99%) | C1 (O p 45%, Se p 27% and Se d 15%) | 0.0016, 0.0001, 0.0009 | 0.0008 | 0.0001 | 0.0004 | forbidden |
| 1.771 | 1 | V1 (Eu f 97%) | C2 (O p 40%, Se p 25% and Cd s 11%) | 0.0020, 0.0052, 0.0001 | 0.0009 | 0.0024 | 0.0001 | weak |

At (0, 0.5, 0.5):

| ΔE (eV) | Spin | From | To | r² along x, y, z (Å²) | f along x | f along y | f along z | Kind |
| --- | --- | --- | --- | --- | --- | --- | --- | --- |
| 1.615 | 1 | V1 (Eu f 97%) | C1 (O p 44%, Se p 27% and Se d 15%) | 0.0302, 0.0028, 0.0001 | 0.0128 | 0.0012 | 0.0001 | weak |
| 1.642 | 1 | V2 (Eu f 98%) | C1 (O p 44%, Se p 27% and Se d 15%) | 0.0935, 0.0023, 0.0003 | 0.0403 | 0.0010 | 0.0001 | weak |
| 1.657 | 1 | V3 (Eu f 98%) | C1 (O p 44%, Se p 27% and Se d 15%) | 0.0028, 0.0053, 0.0012 | 0.0012 | 0.0023 | 0.0005 | weak |
| 1.673 | 1 | V4 (Eu f 98%) | C1 (O p 44%, Se p 27% and Se d 15%) | 0.0062, 0.0000, 0.0002 | 0.0027 | 0.0000 | 0.0001 | weak |
| 1.688 | 1 | V5 (Eu f 98%) | C1 (O p 44%, Se p 27% and Se d 15%) | 0.0339, 0.0001, 0.0027 | 0.0150 | 0.0000 | 0.0012 | weak |
| 1.700 | 1 | V6 (Eu f 99%) | C1 (O p 44%, Se p 27% and Se d 15%) | 0.0007, 0.0001, 0.0002 | 0.0003 | 0.0001 | 0.0001 | forbidden |
| 1.707 | 1 | V7 (Eu f 99%) | C1 (O p 44%, Se p 27% and Se d 15%) | 0.0009, 0.0001, 0.0040 | 0.0004 | 0.0000 | 0.0018 | weak |
| 1.717 | 1 | V8+9 (Eu f 99%) | C1 (O p 44%, Se p 27% and Se d 15%) | 0.0054, 0.0018, 0.0003 | 0.0024 | 0.0008 | 0.0001 | weak |
| 1.720 | 1 | V10 (Eu f 99%) | C1 (O p 44%, Se p 27% and Se d 15%) | 0.0111, 0.0000, 0.0012 | 0.0050 | 0.0000 | 0.0006 | weak |
| 1.727 | 1 | V11 (Eu f 99%) | C1 (O p 44%, Se p 27% and Se d 15%) | 0.0070, 0.0023, 0.0008 | 0.0032 | 0.0010 | 0.0004 | weak |
| 1.791 | 1 | V1 (Eu f 97%) | C2 (O p 42%, Se p 28% and Se d 14%) | 0.0192, 0.0192, 0.0006 | 0.0090 | 0.0090 | 0.0003 | weak |
| 1.819 | 1 | V2 (Eu f 98%) | C2 (O p 42%, Se p 28% and Se d 14%) | 0.0005, 0.0016, 0.0015 | 0.0002 | 0.0008 | 0.0007 | forbidden |

At (0, 0.5, 0):

| ΔE (eV) | Spin | From | To | r² along x, y, z (Å²) | f along x | f along y | f along z | Kind |
| --- | --- | --- | --- | --- | --- | --- | --- | --- |
| 1.610 | 1 | V1 (Eu f 97%) | C1 (O p 44%, Se p 27% and Se d 15%) | 0.0319, 0.0022, 0.0001 | 0.0135 | 0.0009 | 0.0000 | weak |
| 1.637 | 1 | V2 (Eu f 98%) | C1 (O p 44%, Se p 27% and Se d 15%) | 0.0921, 0.0021, 0.0004 | 0.0396 | 0.0009 | 0.0002 | weak |
| 1.652 | 1 | V3 (Eu f 98%) | C1 (O p 44%, Se p 27% and Se d 15%) | 0.0041, 0.0057, 0.0023 | 0.0018 | 0.0025 | 0.0010 | weak |
| 1.668 | 1 | V4 (Eu f 98%) | C1 (O p 44%, Se p 27% and Se d 15%) | 0.0067, 0.0001, 0.0001 | 0.0029 | 0.0000 | 0.0000 | weak |
| 1.683 | 1 | V5 (Eu f 98%) | C1 (O p 44%, Se p 27% and Se d 15%) | 0.0312, 0.0001, 0.0022 | 0.0138 | 0.0000 | 0.0010 | weak |
| 1.695 | 1 | V6 (Eu f 99%) | C1 (O p 44%, Se p 27% and Se d 15%) | 0.0008, 0.0001, 0.0002 | 0.0004 | 0.0001 | 0.0001 | forbidden |
| 1.702 | 1 | V7 (Eu f 99%) | C1 (O p 44%, Se p 27% and Se d 15%) | 0.0009, 0.0001, 0.0036 | 0.0004 | 0.0000 | 0.0016 | weak |
| 1.712 | 1 | V8+9 (Eu f 99%) | C1 (O p 44%, Se p 27% and Se d 15%) | 0.0052, 0.0019, 0.0004 | 0.0024 | 0.0008 | 0.0002 | weak |
| 1.716 | 1 | V10 (Eu f 99%) | C1 (O p 44%, Se p 27% and Se d 15%) | 0.0105, 0.0000, 0.0014 | 0.0047 | 0.0000 | 0.0006 | weak |
| 1.722 | 1 | V11 (Eu f 99%) | C1 (O p 44%, Se p 27% and Se d 15%) | 0.0068, 0.0023, 0.0006 | 0.0031 | 0.0010 | 0.0003 | weak |
| 1.812 | 1 | V1 (Eu f 97%) | C2 (O p 44%, Se p 28% and Se d 15%) | 0.0182, 0.0272, 0.0001 | 0.0086 | 0.0129 | 0.0000 | weak |
| 1.839 | 1 | V2 (Eu f 98%) | C2 (O p 44%, Se p 28% and Se d 15%) | 0.0001, 0.0043, 0.0000 | 0.0001 | 0.0021 | 0.0000 | weak |

At Γ:

| ΔE (eV) | Spin | From | To | r² along x, y, z (Å²) | f along x | f along y | f along z | Kind |
| --- | --- | --- | --- | --- | --- | --- | --- | --- |
| 1.728 | 1 | V1 (Eu f 97%) | C1 (O p 37%, Se p 25%, Cd s 14% and Se d 10%) | 0.0011, 0.0000, 0.0041 | 0.0005 | 0.0000 | 0.0018 | weak |
| 1.747 | 1 | V2 (Eu f 97%) | C1 (O p 37%, Se p 25%, Cd s 14% and Se d 10%) | 0.0000, 0.0016, 0.0016 | 0.0000 | 0.0007 | 0.0007 | forbidden |
| 1.759 | 1 | V3 (Eu f 98%) | C1 (O p 37%, Se p 25%, Cd s 14% and Se d 10%) | 0.0002, 0.0001, 0.0016 | 0.0001 | 0.0000 | 0.0007 | forbidden |
| 1.775 | 1 | V4 (Eu f 98%) | C1 (O p 37%, Se p 25%, Cd s 14% and Se d 10%) | 0.0033, 0.0027, 0.0008 | 0.0015 | 0.0013 | 0.0004 | weak |
| 1.792 | 1 | V5 (Eu f 99%) | C1 (O p 37%, Se p 25%, Cd s 14% and Se d 10%) | 0.0001, 0.0000, 0.0005 | 0.0000 | 0.0000 | 0.0002 | forbidden |
| 1.801 | 1 | V6 (Eu f 99%) | C1 (O p 37%, Se p 25%, Cd s 14% and Se d 10%) | 0.0047, 0.0002, 0.0000 | 0.0022 | 0.0001 | 0.0000 | weak |
| 1.805 | 1 | V1 (Eu f 97%) | C2 (O p 40%, Se p 30% and Se d 13%) | 0.0033, 0.0001, 0.0041 | 0.0016 | 0.0001 | 0.0019 | weak |
| 1.805 | 1 | V7 (Eu f 99%) | C1 (O p 37%, Se p 25%, Cd s 14% and Se d 10%) | 0.0015, 0.0000, 0.0000 | 0.0007 | 0.0000 | 0.0000 | forbidden |
| 1.814 | 1 | V8 (Eu f 99%) | C1 (O p 37%, Se p 25%, Cd s 14% and Se d 10%) | 0.0091, 0.0015, 0.0007 | 0.0043 | 0.0007 | 0.0003 | weak |
| 1.818 | 1 | V9+10 (Eu f 99%) | C1 (O p 37%, Se p 25%, Cd s 14% and Se d 10%) | 0.0060, 0.0085, 0.0019 | 0.0029 | 0.0040 | 0.0009 | weak |
| 1.824 | 1 | V2 (Eu f 97%) | C2 (O p 40%, Se p 30% and Se d 13%) | 0.0147, 0.0014, 0.0008 | 0.0070 | 0.0007 | 0.0004 | weak |
| 1.825 | 1 | V11 (Eu f 99%) | C1 (O p 37%, Se p 25%, Cd s 14% and Se d 10%) | 0.0006, 0.0004, 0.0001 | 0.0003 | 0.0002 | 0.0000 | forbidden |

The lowest transition, at (0, 0.5, 0), goes from Eu f 97% to O p 44%, Se p 27% and Se d 15%. It is weak, with f = 0.013 along x. None of the transitions listed is allowed.

#### The spectrum

These are rows of VASP's imaginary part, every 0.1 eV and then every 0.5, on the 4×3×1 mesh, from just under the gap, before any shift.

```
  frequency dependent IMAGINARY DIELECTRIC FUNCTION (independent particle, no local field effects) density-density
     E(ev)      X         Y         Z
    1.400000    0.000207    0.000037    0.000075
    1.500000    0.013314    0.003023    0.003861
    1.600000    0.145714    0.042738    0.034076
    1.700000    0.353788    0.129102    0.086821
    1.800000    0.404960    0.172775    0.147346
    1.900000    0.412614    0.179717    0.176818
    2.000000    0.340170    0.143582    0.146798
    2.100000    0.258658    0.132754    0.123764
    2.200000    0.202720    0.106004    0.109157
    2.300000    0.124707    0.063152    0.069644
    2.400000    0.116083    0.058810    0.064699
    2.500000    0.139666    0.096380    0.103382
    2.600000    0.142977    0.130348    0.119829
    2.700000    0.122474    0.125064    0.112669
    2.800000    0.091792    0.106399    0.100314
    2.900000    0.089970    0.116593    0.108780
    3.000000    0.093933    0.111634    0.113456
    3.100000    0.077224    0.073894    0.091929
    3.200000    0.090785    0.072754    0.094329
    3.300000    0.123546    0.121594    0.125646
    3.400000    0.133661    0.143172    0.131989
    3.500000    0.125362    0.135167    0.129820
    3.600000    0.121328    0.133020    0.137755
    3.700000    0.124785    0.136525    0.139876
    3.800000    0.124425    0.125253    0.124044
    3.900000    0.124122    0.116225    0.122637
    4.000000    0.133194    0.134417    0.174580
    4.100000    0.166255    0.202121    0.212513
    4.200000    0.239018    0.410126    0.338949
    4.300000    0.309980    0.733512    0.536154
    4.400000    0.379219    0.848730    0.801084
    4.500000    0.572834    1.145914    1.327137
    4.600000    0.969007    1.423488    1.750388
    4.700000    1.259000    1.675594    1.917239
    4.800000    1.312041    1.983438    1.977934
    4.900000    1.511985    2.604037    2.142787
    5.000000    1.857357    3.147137    2.601259
    5.100000    1.974143    2.970866    2.801593
    5.200000    2.114659    3.074121    2.805942
    5.300000    2.322920    3.413945    3.626570
    5.400000    2.479678    3.346142    4.090123
    5.500000    2.670708    3.455328    4.230547
    5.600000    2.809263    3.450175    3.835895
    5.700000    2.720733    3.314778    3.624150
    5.800000    2.536824    3.321557    3.728313
    5.900000    2.545740    3.547058    3.828081
    6.000000    2.722779    3.552417    3.722368
    6.100000    2.778730    3.510040    3.719726
    6.200000    2.819965    3.255986    3.390122
    6.300000    3.046769    3.292098    3.231320
    6.400000    3.112090    3.413373    3.313166
    6.500000    3.185864    3.381959    3.461380
    6.600000    3.220581    3.406530    3.688174
    6.700000    3.127255    3.485315    3.830082
    6.800000    2.853864    3.495943    3.684484
    6.900000    2.769666    3.575029    3.669541
    7.000000    2.734153    3.695796    3.684929
    7.100000    2.662856    3.767945    3.840773
    7.200000    2.628460    3.479391    3.784804
    7.300000    2.657958    3.475303    3.761547
    7.400000    2.503619    3.686019    3.673382
    7.500000    2.433190    3.666396    3.665626
    7.600000    2.439629    3.561484    3.639353
    7.700000    2.322586    3.614009    3.601765
    7.800000    2.242056    3.648687    3.662606
    7.900000    2.204699    3.549665    3.447669
    8.000000    2.171069    3.338279    3.281883
    8.100000    2.217397    3.279652    3.241899
    8.200000    2.255095    3.283379    3.241288
    8.300000    2.260322    3.365228    3.335387
    8.400000    2.345966    3.471425    3.368442
    8.500000    2.479755    3.562067    3.357179
    8.600000    2.661083    3.584313    3.360741
    8.700000    3.117331    3.594889    3.470434
    8.800000    3.571134    3.581261    3.425705
    8.900000    4.022036    3.669378    3.383299
    9.000000    4.158084    3.703445    3.541209
    9.100000    4.100138    3.707490    3.575981
    9.200000    4.145963    3.789650    3.605153
    9.300000    4.109857    3.841649    3.608593
    9.400000    3.920907    3.826471    3.605253
    9.500000    3.867641    3.917062    3.777972
    9.600000    3.860325    3.943631    3.862516
    9.700000    3.989382    3.937170    3.939714
    9.800000    3.953749    3.894369    3.815139
    9.900000    3.889628    3.964031    3.811117
   10.000000    3.783938    3.869482    3.766662
   10.100000    3.682527    3.723593    3.693743
   10.200000    3.524736    3.583648    3.731386
   10.300000    3.292450    3.667235    3.687924
   10.400000    3.087865    3.715422    3.673482
   10.500000    3.016499    3.641753    3.651655
   10.600000    2.977636    3.479666    3.612448
   10.700000    2.973445    3.475184    3.551544
   10.800000    3.018011    3.398868    3.410756
   10.900000    3.052673    3.240065    3.302287
   11.000000    2.989527    3.116026    3.159848
   11.100000    2.969299    3.084620    3.175998
   11.200000    3.061282    3.007707    3.237173
   11.300000    3.142715    2.917766    3.123440
   11.400000    3.100584    2.853994    3.044472
   11.500000    2.987908    2.777822    2.982491
   11.600000    2.931720    2.637914    2.872436
   12.000000    3.040939    2.548538    2.609646
   12.500000    2.673799    2.319571    2.257847
   13.000000    2.035198    1.911541    1.863946
   13.500000    1.791175    1.732979    1.792768
   14.000000    1.695521    1.650344    1.736644
   14.500000    1.650550    1.834397    1.712852
   15.000000    1.664400    1.853720    1.740481
   15.500000    1.637056    1.699428    1.688283
   16.000000    1.587655    1.640162    1.679924
   16.500000    1.528297    1.471232    1.546602
   17.000000    1.406932    1.396941    1.420216
   17.500000    1.394941    1.310184    1.317308
   18.000000    1.221533    1.244849    1.279140
   18.500000    1.173833    1.219719    1.238539
   19.000000    1.213385    1.221514    1.167503
   19.500000    1.108105    1.094281    1.077185
   20.000000    1.103785    1.129705    1.072646
   20.500000    1.128280    1.065666    1.056889
   21.000000    1.069036    0.974181    1.019383
   21.500000    1.063596    0.955766    0.943681
   22.000000    1.164793    1.039147    1.014546
   22.500000    1.281748    1.107980    1.085040
   23.000000    1.500792    1.529840    1.457635
   23.500000    1.565708    1.661141    1.574624
   24.000000    1.611944    1.532338    1.539539
```

Every transition under 30 eV was moved down by the 0.058 eV that brings the gap to HSE06's, with its dipole kept, and ε₁ was found again. That takes the mean static permittivity from 3.88 to 3.90, with principal values from 3.58 to 4.11.

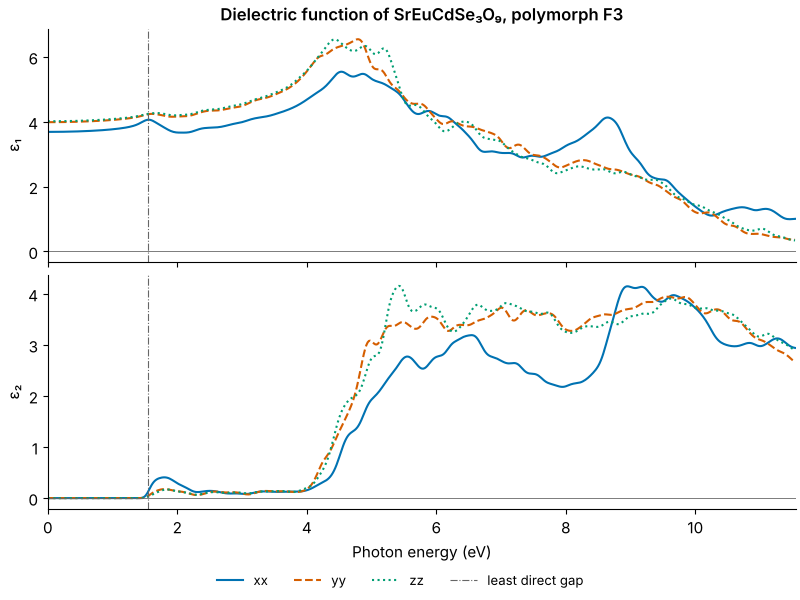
Ordering F3-27 (P1). The real (top) and imaginary (bottom) diagonal parts of the dielectric tensor from independent transitions in r²SCAN+rVV10+U, moved down by 0.06 eV to HSE06's gap, smoothed by 0.05 eV.

The table gives the tensor that results, in the axes above, each value as a mean over 0.02 eV. The complex index is n + ik = √ε, the absorption coefficient is α = 4πk/λ, and the reflectance face on is |(√ε − 1)/(√ε + 1)|². In the table n, k and α are those of the mean of the tensor's diagonal, and R is the mean over its three principal polarisations.

| Energy (eV) | ε₁ xx | ε₁ yy | ε₁ zz | ε₁ xy | ε₁ xz | ε₁ yz | ε₂ xx | ε₂ yy | ε₂ zz | ε₂ xy | ε₂ xz | ε₂ yz | n | k | α (1/µm) | R (%) |
| --- | --- | --- | --- | --- | --- | --- | --- | --- | --- | --- | --- | --- | --- | --- | --- | --- |
| 0.0 | 3.69 | 3.99 | 4.02 | 0.14 | -0.16 | 0.01 | 0.00 | 0.00 | 0.00 | 0.00 | 0.00 | 0.00 | 1.974 | 0.000 | 0.00 | 10.7 |
| 0.5 | 3.71 | 4.00 | 4.03 | 0.14 | -0.17 | 0.01 | 0.00 | 0.00 | 0.00 | 0.00 | 0.00 | 0.00 | 1.978 | 0.000 | 0.00 | 10.8 |
| 0.6 | 3.71 | 4.01 | 4.04 | 0.14 | -0.17 | 0.01 | 0.00 | 0.00 | 0.00 | 0.00 | 0.00 | 0.00 | 1.980 | 0.000 | 0.00 | 10.8 |
| 0.7 | 3.72 | 4.02 | 4.05 | 0.14 | -0.17 | 0.01 | 0.00 | 0.00 | 0.00 | 0.00 | 0.00 | 0.00 | 1.983 | 0.000 | 0.00 | 10.8 |
| 0.8 | 3.74 | 4.03 | 4.06 | 0.14 | -0.17 | 0.01 | 0.00 | 0.00 | 0.00 | 0.00 | 0.00 | 0.00 | 1.985 | 0.000 | 0.00 | 10.9 |
| 0.9 | 3.75 | 4.04 | 4.07 | 0.14 | -0.17 | 0.01 | 0.00 | 0.00 | 0.00 | 0.00 | 0.00 | 0.00 | 1.989 | 0.000 | 0.00 | 10.9 |
| 1.0 | 3.77 | 4.06 | 4.08 | 0.15 | -0.17 | 0.01 | 0.00 | 0.00 | 0.00 | 0.00 | 0.00 | 0.00 | 1.993 | 0.000 | 0.00 | 11.0 |
| 1.1 | 3.79 | 4.07 | 4.10 | 0.15 | -0.18 | 0.01 | 0.00 | 0.00 | 0.00 | 0.00 | 0.00 | 0.00 | 1.997 | 0.000 | 0.00 | 11.1 |
| 1.2 | 3.82 | 4.09 | 4.12 | 0.15 | -0.18 | 0.01 | 0.00 | 0.00 | 0.00 | 0.00 | 0.00 | 0.00 | 2.003 | 0.000 | 0.00 | 11.1 |
| 1.3 | 3.86 | 4.12 | 4.15 | 0.15 | -0.19 | 0.01 | 0.00 | 0.00 | 0.00 | 0.00 | 0.00 | 0.00 | 2.010 | 0.000 | 0.00 | 11.3 |
| 1.4 | 3.93 | 4.16 | 4.18 | 0.16 | -0.20 | 0.01 | 0.00 | 0.00 | 0.00 | 0.00 | 0.00 | 0.00 | 2.022 | 0.000 | 0.00 | 11.4 |
| 1.5 | 4.05 | 4.21 | 4.23 | 0.18 | -0.22 | 0.01 | 0.00 | 0.00 | 0.00 | 0.00 | 0.00 | 0.00 | 2.041 | 0.000 | 0.00 | 11.7 |
| 1.6 | 4.07 | 4.25 | 4.26 | 0.17 | -0.21 | 0.02 | 0.28 | 0.10 | 0.06 | 0.05 | -0.05 | -0.01 | 2.049 | 0.036 | 0.59 | 11.8 |
| 1.7 | 3.94 | 4.23 | 4.28 | 0.13 | -0.19 | 0.03 | 0.39 | 0.16 | 0.12 | 0.05 | -0.06 | 0.01 | 2.037 | 0.054 | 0.93 | 11.7 |
| 1.8 | 3.82 | 4.19 | 4.25 | 0.14 | -0.17 | 0.02 | 0.42 | 0.19 | 0.17 | 0.03 | -0.08 | 0.02 | 2.022 | 0.064 | 1.16 | 11.5 |
| 1.9 | 3.71 | 4.15 | 4.20 | 0.13 | -0.13 | 0.01 | 0.38 | 0.16 | 0.16 | 0.04 | -0.07 | 0.02 | 2.005 | 0.058 | 1.12 | 11.2 |
| 2.0 | 3.66 | 4.16 | 4.20 | 0.11 | -0.13 | 0.01 | 0.29 | 0.14 | 0.13 | 0.02 | -0.04 | 0.02 | 2.003 | 0.046 | 0.93 | 11.2 |
| 2.1 | 3.67 | 4.17 | 4.22 | 0.12 | -0.13 | 0.01 | 0.23 | 0.12 | 0.12 | 0.01 | -0.04 | 0.02 | 2.004 | 0.039 | 0.83 | 11.2 |
| 2.2 | 3.67 | 4.19 | 4.23 | 0.13 | -0.13 | 0.00 | 0.16 | 0.08 | 0.09 | 0.00 | -0.01 | 0.01 | 2.008 | 0.027 | 0.60 | 11.2 |
| 2.3 | 3.75 | 4.25 | 4.29 | 0.13 | -0.15 | 0.01 | 0.11 | 0.05 | 0.06 | 0.00 | 0.00 | 0.01 | 2.025 | 0.018 | 0.43 | 11.5 |
| 2.4 | 3.81 | 4.32 | 4.35 | 0.13 | -0.15 | 0.01 | 0.13 | 0.08 | 0.09 | 0.00 | 0.00 | 0.02 | 2.040 | 0.024 | 0.59 | 11.7 |
| 2.5 | 3.82 | 4.35 | 4.37 | 0.13 | -0.16 | 0.01 | 0.15 | 0.12 | 0.12 | -0.01 | 0.00 | 0.03 | 2.044 | 0.031 | 0.79 | 11.8 |
| 2.6 | 3.83 | 4.35 | 4.39 | 0.14 | -0.16 | 0.00 | 0.13 | 0.13 | 0.12 | -0.01 | -0.01 | 0.04 | 2.046 | 0.031 | 0.83 | 11.8 |
| 2.7 | 3.85 | 4.37 | 4.42 | 0.15 | -0.16 | -0.01 | 0.10 | 0.11 | 0.10 | -0.01 | 0.00 | 0.03 | 2.052 | 0.026 | 0.71 | 11.9 |
| 2.8 | 3.91 | 4.42 | 4.47 | 0.16 | -0.16 | -0.01 | 0.09 | 0.11 | 0.10 | -0.01 | 0.01 | 0.03 | 2.065 | 0.024 | 0.69 | 12.1 |
| 2.9 | 3.95 | 4.45 | 4.51 | 0.16 | -0.17 | -0.02 | 0.10 | 0.12 | 0.11 | -0.01 | 0.01 | 0.03 | 2.074 | 0.026 | 0.77 | 12.2 |
| 3.0 | 3.99 | 4.48 | 4.54 | 0.17 | -0.17 | -0.02 | 0.08 | 0.09 | 0.10 | -0.01 | 0.01 | 0.02 | 2.082 | 0.022 | 0.67 | 12.3 |
| 3.1 | 4.05 | 4.57 | 4.62 | 0.17 | -0.18 | -0.02 | 0.08 | 0.06 | 0.09 | 0.00 | 0.01 | 0.01 | 2.101 | 0.018 | 0.57 | 12.6 |
| 3.2 | 4.11 | 4.67 | 4.70 | 0.17 | -0.19 | -0.01 | 0.11 | 0.10 | 0.11 | 0.00 | 0.01 | 0.02 | 2.119 | 0.026 | 0.83 | 12.9 |
| 3.3 | 4.14 | 4.71 | 4.74 | 0.17 | -0.19 | -0.02 | 0.13 | 0.14 | 0.13 | -0.01 | 0.01 | 0.02 | 2.129 | 0.032 | 1.06 | 13.0 |
| 3.4 | 4.17 | 4.75 | 4.81 | 0.18 | -0.20 | -0.03 | 0.13 | 0.14 | 0.13 | -0.01 | 0.01 | 0.01 | 2.140 | 0.031 | 1.08 | 13.2 |
| 3.5 | 4.23 | 4.83 | 4.89 | 0.18 | -0.21 | -0.03 | 0.12 | 0.13 | 0.13 | -0.01 | 0.01 | 0.00 | 2.156 | 0.030 | 1.06 | 13.4 |
| 3.6 | 4.29 | 4.92 | 4.97 | 0.19 | -0.21 | -0.02 | 0.12 | 0.14 | 0.14 | -0.01 | 0.01 | 0.00 | 2.174 | 0.031 | 1.13 | 13.7 |
| 3.7 | 4.36 | 5.01 | 5.06 | 0.19 | -0.22 | -0.02 | 0.12 | 0.13 | 0.13 | -0.01 | 0.01 | 0.00 | 2.194 | 0.029 | 1.09 | 14.0 |
| 3.8 | 4.45 | 5.14 | 5.21 | 0.20 | -0.23 | -0.02 | 0.12 | 0.12 | 0.12 | -0.01 | 0.01 | 0.00 | 2.221 | 0.027 | 1.04 | 14.3 |
| 3.9 | 4.55 | 5.32 | 5.39 | 0.20 | -0.24 | -0.02 | 0.13 | 0.12 | 0.15 | -0.01 | 0.00 | -0.02 | 2.256 | 0.029 | 1.16 | 14.8 |
| 4.0 | 4.68 | 5.55 | 5.56 | 0.21 | -0.23 | 0.01 | 0.15 | 0.17 | 0.20 | -0.03 | 0.00 | -0.04 | 2.295 | 0.037 | 1.52 | 15.4 |
| 4.1 | 4.82 | 5.83 | 5.81 | 0.25 | -0.24 | 0.07 | 0.20 | 0.29 | 0.27 | -0.03 | 0.01 | -0.03 | 2.343 | 0.054 | 2.26 | 16.1 |
| 4.2 | 4.95 | 6.04 | 6.06 | 0.28 | -0.26 | 0.13 | 0.28 | 0.61 | 0.45 | 0.01 | 0.02 | 0.05 | 2.386 | 0.094 | 4.00 | 16.8 |
| 4.3 | 5.11 | 6.06 | 6.32 | 0.26 | -0.29 | 0.11 | 0.34 | 0.81 | 0.66 | 0.05 | 0.01 | 0.15 | 2.417 | 0.125 | 5.44 | 17.2 |
| 4.4 | 5.34 | 6.25 | 6.57 | 0.19 | -0.27 | 0.04 | 0.47 | 1.01 | 1.10 | 0.03 | -0.03 | 0.26 | 2.467 | 0.174 | 7.76 | 18.1 |
| 4.5 | 5.57 | 6.32 | 6.49 | 0.21 | -0.22 | -0.08 | 0.79 | 1.31 | 1.61 | -0.11 | 0.05 | 0.28 | 2.488 | 0.248 | 11.32 | 18.6 |
| 4.6 | 5.51 | 6.37 | 6.30 | 0.39 | -0.36 | -0.16 | 1.18 | 1.56 | 1.85 | -0.10 | 0.18 | 0.31 | 2.481 | 0.309 | 14.40 | 18.7 |
| 4.7 | 5.37 | 6.46 | 6.16 | 0.44 | -0.56 | -0.31 | 1.30 | 1.84 | 1.98 | 0.02 | 0.08 | 0.32 | 2.473 | 0.345 | 16.44 | 18.8 |
| 4.8 | 5.45 | 6.60 | 6.23 | 0.45 | -0.62 | -0.48 | 1.39 | 2.30 | 2.03 | 0.05 | -0.15 | 0.25 | 2.498 | 0.381 | 18.55 | 19.2 |
| 4.9 | 5.50 | 6.32 | 6.39 | 0.52 | -0.45 | -0.64 | 1.72 | 2.99 | 2.38 | 0.18 | -0.29 | 0.12 | 2.509 | 0.471 | 23.40 | 19.9 |
| 5.0 | 5.31 | 5.66 | 6.16 | 0.37 | -0.40 | -0.77 | 1.94 | 3.11 | 2.81 | 0.32 | -0.22 | -0.20 | 2.448 | 0.535 | 27.13 | 19.5 |
| 5.1 | 5.24 | 5.63 | 6.05 | 0.28 | -0.39 | -0.59 | 2.06 | 2.95 | 2.74 | 0.27 | -0.28 | -0.49 | 2.433 | 0.530 | 27.41 | 19.2 |
| 5.2 | 5.17 | 5.54 | 6.38 | 0.22 | -0.34 | -0.43 | 2.24 | 3.32 | 3.25 | 0.26 | -0.28 | -0.59 | 2.460 | 0.597 | 31.46 | 20.1 |
| 5.3 | 5.04 | 5.13 | 5.88 | 0.18 | -0.32 | -0.29 | 2.41 | 3.37 | 3.97 | 0.14 | -0.29 | -0.69 | 2.410 | 0.675 | 36.25 | 20.1 |
| 5.4 | 4.93 | 5.02 | 5.29 | 0.33 | -0.29 | -0.09 | 2.58 | 3.39 | 4.18 | 0.13 | -0.29 | -0.85 | 2.364 | 0.715 | 39.14 | 20.0 |
| 5.5 | 4.69 | 4.75 | 4.57 | 0.29 | -0.23 | 0.35 | 2.77 | 3.48 | 4.07 | 0.22 | -0.31 | -0.76 | 2.288 | 0.752 | 41.90 | 19.7 |
| 5.6 | 4.38 | 4.57 | 4.50 | 0.31 | -0.22 | 0.42 | 2.77 | 3.36 | 3.63 | 0.18 | -0.20 | -0.36 | 2.238 | 0.727 | 41.25 | 18.8 |
| 5.7 | 4.21 | 4.55 | 4.53 | 0.31 | -0.35 | 0.26 | 2.61 | 3.29 | 3.67 | 0.28 | -0.23 | -0.22 | 2.224 | 0.717 | 41.43 | 18.4 |
| 5.8 | 4.29 | 4.56 | 4.36 | 0.24 | -0.29 | 0.14 | 2.50 | 3.45 | 3.82 | 0.23 | -0.36 | -0.23 | 2.223 | 0.733 | 43.07 | 18.6 |
| 5.9 | 4.36 | 4.30 | 4.10 | 0.31 | -0.18 | 0.09 | 2.65 | 3.57 | 3.74 | 0.25 | -0.37 | -0.37 | 2.197 | 0.756 | 45.21 | 18.6 |
| 6.0 | 4.22 | 4.09 | 3.95 | 0.26 | -0.08 | 0.23 | 2.78 | 3.54 | 3.74 | 0.25 | -0.27 | -0.47 | 2.165 | 0.775 | 47.14 | 18.5 |
| 6.1 | 4.17 | 3.88 | 3.68 | 0.35 | -0.17 | 0.44 | 2.78 | 3.37 | 3.56 | 0.23 | -0.11 | -0.44 | 2.119 | 0.764 | 47.22 | 18.0 |
| 6.2 | 4.15 | 4.02 | 3.74 | 0.36 | -0.33 | 0.53 | 2.97 | 3.24 | 3.27 | 0.35 | -0.14 | -0.21 | 2.126 | 0.743 | 46.69 | 17.7 |
| 6.3 | 3.93 | 4.00 | 3.93 | 0.30 | -0.39 | 0.41 | 3.07 | 3.39 | 3.25 | 0.41 | -0.31 | -0.08 | 2.129 | 0.761 | 48.59 | 17.8 |
| 6.4 | 3.78 | 3.88 | 4.01 | 0.23 | -0.25 | 0.38 | 3.16 | 3.39 | 3.40 | 0.44 | -0.41 | -0.15 | 2.122 | 0.781 | 50.68 | 18.0 |
| 6.5 | 3.57 | 3.85 | 4.00 | 0.19 | -0.18 | 0.47 | 3.18 | 3.38 | 3.57 | 0.41 | -0.32 | -0.11 | 2.109 | 0.801 | 52.75 | 18.1 |
| 6.6 | 3.31 | 3.84 | 3.82 | 0.20 | -0.20 | 0.48 | 3.20 | 3.46 | 3.80 | 0.42 | -0.32 | -0.02 | 2.087 | 0.836 | 55.92 | 18.3 |
| 6.7 | 3.06 | 3.74 | 3.52 | 0.13 | -0.15 | 0.46 | 2.98 | 3.49 | 3.76 | 0.46 | -0.32 | 0.05 | 2.035 | 0.838 | 56.89 | 17.8 |
| 6.8 | 3.09 | 3.69 | 3.48 | 0.10 | -0.16 | 0.46 | 2.78 | 3.55 | 3.66 | 0.39 | -0.23 | 0.12 | 2.024 | 0.823 | 56.69 | 17.5 |
| 6.9 | 3.08 | 3.62 | 3.44 | 0.15 | -0.25 | 0.41 | 2.76 | 3.62 | 3.67 | 0.41 | -0.22 | 0.19 | 2.017 | 0.830 | 58.04 | 17.5 |
| 7.0 | 3.03 | 3.44 | 3.42 | 0.09 | -0.31 | 0.33 | 2.69 | 3.77 | 3.77 | 0.45 | -0.26 | 0.27 | 2.005 | 0.850 | 60.31 | 17.6 |
| 7.1 | 3.04 | 3.14 | 3.18 | 0.07 | -0.36 | 0.22 | 2.63 | 3.62 | 3.84 | 0.43 | -0.33 | 0.24 | 1.964 | 0.856 | 61.60 | 17.3 |
| 7.2 | 3.02 | 3.26 | 3.06 | 0.06 | -0.35 | 0.21 | 2.66 | 3.43 | 3.77 | 0.44 | -0.47 | 0.21 | 1.955 | 0.841 | 61.34 | 17.0 |
| 7.3 | 2.88 | 3.32 | 2.92 | 0.01 | -0.21 | 0.15 | 2.59 | 3.61 | 3.72 | 0.45 | -0.50 | 0.19 | 1.941 | 0.852 | 63.06 | 17.1 |
| 7.4 | 2.92 | 3.09 | 2.88 | -0.03 | -0.20 | 0.15 | 2.44 | 3.71 | 3.65 | 0.40 | -0.44 | 0.12 | 1.920 | 0.850 | 63.76 | 16.9 |
| 7.5 | 2.97 | 2.96 | 2.80 | 0.01 | -0.22 | 0.22 | 2.44 | 3.58 | 3.66 | 0.37 | -0.49 | 0.11 | 1.904 | 0.847 | 64.42 | 16.7 |
| 7.6 | 2.91 | 2.96 | 2.73 | 0.03 | -0.17 | 0.23 | 2.39 | 3.58 | 3.59 | 0.39 | -0.52 | 0.17 | 1.891 | 0.843 | 64.92 | 16.5 |
| 7.7 | 2.96 | 2.86 | 2.68 | 0.01 | -0.14 | 0.21 | 2.26 | 3.63 | 3.65 | 0.41 | -0.54 | 0.20 | 1.883 | 0.844 | 65.87 | 16.5 |
| 7.8 | 3.05 | 2.70 | 2.43 | 0.01 | -0.04 | 0.14 | 2.23 | 3.61 | 3.58 | 0.44 | -0.53 | 0.21 | 1.855 | 0.846 | 66.92 | 16.4 |
| 7.9 | 3.13 | 2.56 | 2.41 | -0.04 | -0.04 | 0.15 | 2.18 | 3.44 | 3.33 | 0.44 | -0.45 | 0.13 | 1.834 | 0.813 | 65.11 | 15.8 |
| 8.0 | 3.27 | 2.65 | 2.50 | -0.04 | -0.09 | 0.22 | 2.18 | 3.29 | 3.25 | 0.46 | -0.44 | 0.10 | 1.850 | 0.785 | 63.68 | 15.5 |
| 8.1 | 3.35 | 2.73 | 2.58 | -0.09 | -0.11 | 0.34 | 2.25 | 3.27 | 3.23 | 0.49 | -0.47 | 0.12 | 1.869 | 0.779 | 63.99 | 15.6 |
| 8.2 | 3.44 | 2.81 | 2.64 | -0.16 | -0.10 | 0.42 | 2.25 | 3.32 | 3.29 | 0.47 | -0.50 | 0.31 | 1.891 | 0.782 | 64.97 | 15.9 |
| 8.3 | 3.59 | 2.82 | 2.59 | -0.20 | -0.11 | 0.32 | 2.31 | 3.42 | 3.37 | 0.43 | -0.50 | 0.48 | 1.906 | 0.796 | 66.95 | 16.2 |
| 8.4 | 3.74 | 2.75 | 2.53 | -0.22 | -0.15 | 0.14 | 2.42 | 3.54 | 3.37 | 0.39 | -0.57 | 0.52 | 1.915 | 0.812 | 69.15 | 16.6 |
| 8.5 | 3.91 | 2.67 | 2.52 | -0.23 | -0.08 | 0.10 | 2.56 | 3.56 | 3.34 | 0.34 | -0.66 | 0.44 | 1.925 | 0.819 | 70.57 | 16.9 |
| 8.6 | 4.15 | 2.59 | 2.55 | -0.20 | -0.04 | 0.13 | 2.90 | 3.61 | 3.42 | 0.32 | -0.66 | 0.53 | 1.953 | 0.848 | 73.90 | 17.5 |
| 8.7 | 4.12 | 2.53 | 2.42 | -0.17 | -0.04 | -0.05 | 3.38 | 3.57 | 3.47 | 0.31 | -0.72 | 0.64 | 1.953 | 0.890 | 78.44 | 18.0 |
| 8.8 | 3.94 | 2.53 | 2.41 | -0.17 | 0.02 | -0.22 | 3.84 | 3.63 | 3.38 | 0.38 | -0.82 | 0.55 | 1.953 | 0.926 | 82.58 | 18.6 |
| 8.9 | 3.46 | 2.45 | 2.48 | -0.25 | 0.18 | -0.27 | 4.17 | 3.69 | 3.48 | 0.38 | -0.91 | 0.48 | 1.936 | 0.976 | 88.03 | 19.2 |
| 9.0 | 3.05 | 2.37 | 2.37 | -0.28 | 0.34 | -0.38 | 4.14 | 3.71 | 3.57 | 0.35 | -0.86 | 0.40 | 1.898 | 1.003 | 91.46 | 19.5 |
| 9.1 | 2.85 | 2.34 | 2.31 | -0.28 | 0.42 | -0.36 | 4.10 | 3.74 | 3.57 | 0.30 | -0.86 | 0.25 | 1.878 | 1.013 | 93.43 | 19.6 |
| 9.2 | 2.57 | 2.24 | 2.24 | -0.26 | 0.59 | -0.31 | 4.17 | 3.84 | 3.63 | 0.35 | -0.85 | 0.26 | 1.856 | 1.045 | 97.43 | 20.1 |
| 9.3 | 2.31 | 2.11 | 2.19 | -0.38 | 0.77 | -0.42 | 3.99 | 3.84 | 3.59 | 0.38 | -0.74 | 0.20 | 1.817 | 1.048 | 98.74 | 20.2 |
| 9.4 | 2.24 | 2.07 | 2.23 | -0.50 | 0.94 | -0.39 | 3.88 | 3.86 | 3.70 | 0.26 | -0.57 | 0.05 | 1.813 | 1.051 | 100.17 | 20.4 |
| 9.5 | 2.23 | 1.94 | 2.10 | -0.44 | 1.00 | -0.31 | 3.82 | 3.94 | 3.83 | 0.09 | -0.27 | -0.01 | 1.800 | 1.073 | 103.35 | 20.7 |
| 9.6 | 2.15 | 1.79 | 1.93 | -0.32 | 0.85 | -0.21 | 3.97 | 3.95 | 3.92 | 0.09 | 0.01 | -0.03 | 1.784 | 1.106 | 107.64 | 21.0 |
| 9.7 | 1.90 | 1.65 | 1.70 | -0.32 | 0.63 | -0.16 | 3.98 | 3.90 | 3.88 | 0.15 | 0.05 | 0.07 | 1.738 | 1.128 | 110.86 | 21.0 |
| 9.8 | 1.72 | 1.58 | 1.64 | -0.35 | 0.55 | -0.26 | 3.91 | 3.93 | 3.79 | 0.13 | 0.03 | 0.07 | 1.712 | 1.133 | 112.53 | 21.1 |
| 9.9 | 1.54 | 1.35 | 1.52 | -0.42 | 0.52 | -0.27 | 3.84 | 3.93 | 3.80 | 0.10 | 0.03 | -0.01 | 1.673 | 1.153 | 115.73 | 21.4 |
| 10.0 | 1.38 | 1.20 | 1.43 | -0.42 | 0.50 | -0.23 | 3.73 | 3.79 | 3.71 | -0.04 | 0.07 | -0.07 | 1.630 | 1.148 | 116.35 | 21.2 |
| 10.1 | 1.23 | 1.16 | 1.40 | -0.29 | 0.44 | -0.13 | 3.59 | 3.63 | 3.72 | -0.12 | 0.13 | -0.10 | 1.601 | 1.139 | 116.56 | 20.8 |
| 10.2 | 1.11 | 1.23 | 1.27 | -0.14 | 0.33 | -0.05 | 3.41 | 3.62 | 3.72 | -0.04 | 0.15 | -0.02 | 1.578 | 1.135 | 117.34 | 20.6 |
| 10.3 | 1.11 | 1.13 | 1.20 | -0.19 | 0.26 | -0.09 | 3.16 | 3.71 | 3.66 | 0.10 | 0.09 | 0.07 | 1.555 | 1.128 | 117.78 | 20.3 |
| 10.4 | 1.21 | 0.94 | 1.09 | -0.30 | 0.25 | -0.15 | 3.04 | 3.69 | 3.68 | 0.07 | 0.04 | 0.09 | 1.535 | 1.130 | 119.08 | 20.3 |
| 10.5 | 1.28 | 0.80 | 0.99 | -0.31 | 0.25 | -0.22 | 2.99 | 3.54 | 3.61 | 0.01 | 0.01 | 0.04 | 1.509 | 1.120 | 119.23 | 20.2 |
| 10.6 | 1.33 | 0.80 | 0.85 | -0.30 | 0.30 | -0.20 | 2.97 | 3.46 | 3.60 | -0.04 | 0.01 | -0.01 | 1.497 | 1.117 | 119.99 | 20.2 |
| 10.7 | 1.37 | 0.66 | 0.73 | -0.26 | 0.29 | -0.20 | 2.99 | 3.46 | 3.46 | -0.09 | 0.07 | -0.02 | 1.475 | 1.120 | 121.46 | 20.3 |
| 10.8 | 1.35 | 0.54 | 0.67 | -0.20 | 0.25 | -0.17 | 3.04 | 3.30 | 3.35 | -0.08 | 0.08 | -0.05 | 1.448 | 1.115 | 122.10 | 20.3 |
| 10.9 | 1.27 | 0.54 | 0.63 | -0.22 | 0.20 | -0.16 | 3.03 | 3.16 | 3.22 | -0.06 | 0.07 | -0.03 | 1.423 | 1.101 | 121.67 | 19.9 |
| 11.0 | 1.29 | 0.55 | 0.71 | -0.24 | 0.20 | -0.20 | 2.96 | 3.10 | 3.14 | -0.11 | 0.04 | -0.05 | 1.420 | 1.080 | 120.37 | 19.4 |
| 11.1 | 1.33 | 0.49 | 0.67 | -0.18 | 0.20 | -0.20 | 3.02 | 3.05 | 3.24 | -0.17 | 0.08 | -0.11 | 1.421 | 1.091 | 122.79 | 19.7 |
| 11.2 | 1.26 | 0.44 | 0.50 | -0.09 | 0.12 | -0.14 | 3.11 | 2.96 | 3.18 | -0.17 | 0.06 | -0.13 | 1.398 | 1.103 | 125.19 | 20.0 |
| 11.3 | 1.11 | 0.45 | 0.47 | -0.02 | 0.15 | -0.13 | 3.14 | 2.87 | 3.06 | -0.12 | -0.03 | -0.12 | 1.373 | 1.101 | 126.04 | 20.0 |
| 11.4 | 0.99 | 0.40 | 0.41 | -0.04 | 0.22 | -0.11 | 3.03 | 2.83 | 3.02 | -0.05 | 0.00 | -0.14 | 1.345 | 1.100 | 127.13 | 20.1 |
| 11.5 | 1.00 | 0.36 | 0.34 | -0.06 | 0.21 | -0.06 | 2.95 | 2.70 | 2.91 | -0.07 | 0.05 | -0.14 | 1.318 | 1.082 | 126.11 | 19.7 |
| 12.0 | 0.67 | 0.42 | 0.23 | -0.03 | 0.09 | -0.07 | 3.00 | 2.55 | 2.54 | 0.15 | -0.02 | -0.10 | 1.260 | 1.071 | 130.22 | 19.5 |
| 12.5 | 0.21 | 0.27 | 0.27 | -0.22 | 0.21 | -0.02 | 2.60 | 2.29 | 2.25 | -0.02 | -0.01 | -0.12 | 1.149 | 1.035 | 131.14 | 19.4 |
| 13.0 | 0.21 | 0.36 | 0.38 | -0.13 | 0.20 | -0.01 | 1.97 | 1.91 | 1.84 | -0.09 | 0.04 | -0.05 | 1.061 | 0.899 | 118.51 | 16.3 |
| 13.5 | 0.48 | 0.54 | 0.46 | -0.06 | 0.15 | 0.03 | 1.79 | 1.74 | 1.77 | -0.04 | 0.09 | -0.12 | 1.078 | 0.819 | 112.13 | 13.7 |
| 14.0 | 0.53 | 0.70 | 0.53 | -0.05 | 0.05 | 0.14 | 1.67 | 1.67 | 1.70 | -0.02 | 0.08 | -0.09 | 1.088 | 0.772 | 109.58 | 12.3 |
| 14.5 | 0.66 | 0.76 | 0.71 | 0.00 | 0.01 | 0.14 | 1.66 | 1.89 | 1.76 | 0.02 | 0.03 | 0.10 | 1.145 | 0.773 | 113.59 | 12.0 |
| 15.0 | 0.65 | 0.51 | 0.56 | -0.03 | 0.09 | -0.04 | 1.66 | 1.83 | 1.73 | -0.01 | 0.02 | 0.08 | 1.096 | 0.793 | 120.63 | 12.8 |
| 15.5 | 0.64 | 0.49 | 0.56 | 0.00 | 0.03 | -0.08 | 1.63 | 1.71 | 1.69 | 0.05 | 0.03 | 0.01 | 1.080 | 0.777 | 122.11 | 12.4 |
| 16.0 | 0.54 | 0.43 | 0.43 | -0.05 | 0.01 | -0.06 | 1.55 | 1.62 | 1.65 | 0.01 | 0.03 | -0.06 | 1.034 | 0.778 | 126.14 | 12.8 |
| 16.5 | 0.55 | 0.41 | 0.42 | -0.06 | 0.01 | 0.04 | 1.52 | 1.46 | 1.55 | 0.04 | 0.01 | -0.08 | 1.010 | 0.748 | 125.10 | 12.2 |
| 17.0 | 0.52 | 0.44 | 0.39 | -0.06 | 0.04 | 0.02 | 1.40 | 1.39 | 1.40 | 0.02 | -0.04 | 0.02 | 0.980 | 0.714 | 122.99 | 11.5 |
| 17.5 | 0.45 | 0.46 | 0.41 | -0.08 | 0.06 | -0.01 | 1.37 | 1.29 | 1.30 | 0.00 | 0.00 | -0.04 | 0.958 | 0.690 | 122.30 | 11.1 |
| 18.0 | 0.52 | 0.49 | 0.50 | -0.05 | 0.06 | 0.03 | 1.22 | 1.25 | 1.31 | -0.01 | -0.01 | -0.03 | 0.964 | 0.652 | 118.92 | 10.0 |
| 18.5 | 0.59 | 0.50 | 0.45 | -0.09 | 0.06 | 0.05 | 1.17 | 1.21 | 1.22 | -0.04 | 0.02 | -0.05 | 0.952 | 0.630 | 118.05 | 9.6 |
| 19.0 | 0.57 | 0.47 | 0.42 | -0.05 | 0.09 | 0.08 | 1.21 | 1.20 | 1.14 | -0.02 | 0.01 | -0.02 | 0.941 | 0.628 | 120.95 | 9.7 |
| 19.5 | 0.64 | 0.54 | 0.52 | -0.06 | 0.07 | 0.08 | 1.12 | 1.10 | 1.08 | -0.01 | 0.02 | 0.02 | 0.950 | 0.579 | 114.43 | 8.3 |
| 20.0 | 0.68 | 0.57 | 0.55 | -0.07 | 0.06 | 0.02 | 1.11 | 1.15 | 1.08 | -0.03 | 0.05 | 0.07 | 0.965 | 0.576 | 116.81 | 8.0 |
| 20.5 | 0.68 | 0.55 | 0.58 | -0.06 | 0.06 | -0.01 | 1.13 | 1.06 | 1.06 | -0.04 | 0.04 | 0.04 | 0.960 | 0.565 | 117.49 | 7.8 |
| 21.0 | 0.66 | 0.58 | 0.54 | -0.05 | 0.03 | -0.02 | 1.06 | 0.96 | 1.00 | -0.05 | 0.06 | 0.02 | 0.938 | 0.535 | 113.84 | 7.2 |
| 21.5 | 0.82 | 0.70 | 0.69 | -0.05 | 0.04 | 0.03 | 1.09 | 0.95 | 0.95 | -0.09 | 0.08 | -0.01 | 0.994 | 0.501 | 109.07 | 6.0 |
| 22.0 | 0.85 | 0.83 | 0.81 | -0.02 | 0.00 | 0.04 | 1.18 | 1.05 | 1.04 | -0.10 | 0.06 | -0.01 | 1.048 | 0.521 | 116.07 | 6.1 |
| 22.5 | 0.78 | 0.92 | 0.88 | 0.03 | -0.09 | 0.10 | 1.26 | 1.13 | 1.09 | -0.11 | 0.09 | 0.01 | 1.072 | 0.540 | 123.25 | 6.6 |
| 23.0 | 0.87 | 0.96 | 0.93 | 0.10 | -0.10 | 0.04 | 1.58 | 1.58 | 1.54 | -0.06 | -0.05 | 0.08 | 1.170 | 0.669 | 156.00 | 9.3 |
| 23.5 | 0.51 | 0.53 | 0.53 | 0.03 | 0.00 | 0.08 | 1.56 | 1.64 | 1.55 | 0.00 | -0.07 | 0.20 | 1.046 | 0.757 | 180.35 | 12.1 |
| 24.0 | 0.29 | 0.37 | 0.47 | 0.07 | 0.10 | -0.12 | 1.58 | 1.51 | 1.57 | -0.01 | -0.04 | 0.17 | 0.993 | 0.782 | 190.20 | 13.4 |

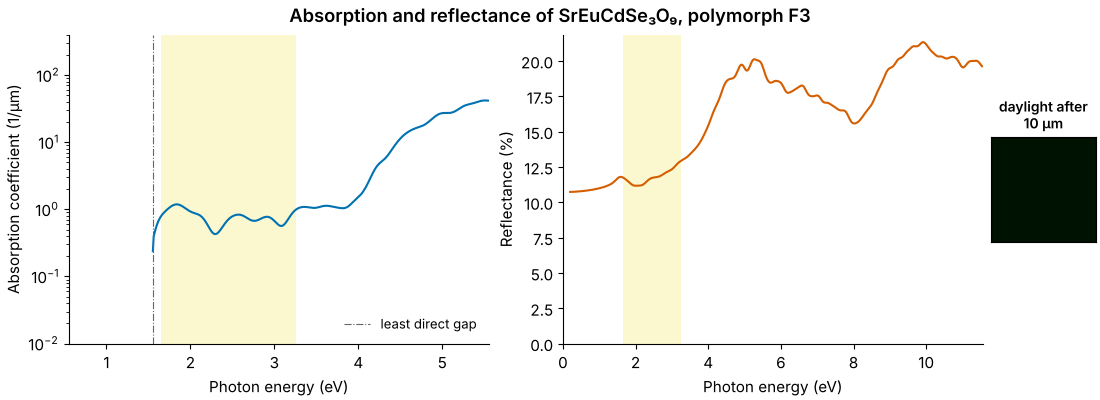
Ordering F3-27 (P1). The absorption coefficient of the mean permittivity (left), and the reflectance face on as a mean over polarisations, smoothed by 0.05 eV (middle), moved down by 0.06 eV to HSE06's gap. Yellow marks the visible range. The square is the colour of daylight after 10 µm of the crystal, with no loss to reflection.

Daylight that has passed 10 µm of the crystal has the CIELAB coordinates L* 4, a* -9, b* 5, which is black. With no shift it has L* 3, a* -9, b* 3, which is black. Daylight and the eye are the CIE's standards, D65 and the observer of 1931.

These are the most prominent peaks of the mean ε₂ between bands below 12 eV, after smoothing by 0.1 eV. The shares are those of the transitions within 0.25 eV of each, by the shells on which they start and end.

| Energy (eV) | ε₂ | Largest shares |
| --- | --- | --- |
| 1.82 | 0.23 | Eu f → O p 41%, Eu f → Se p 27% and Eu f → Se d 13% |
| 6.62 | 3.42 | O p → O p 27% and O p → Se p 23% |
| 9.66 | 3.91 | O p → O p 20%, O p → Se p 15% and O p → Sr d 13% |

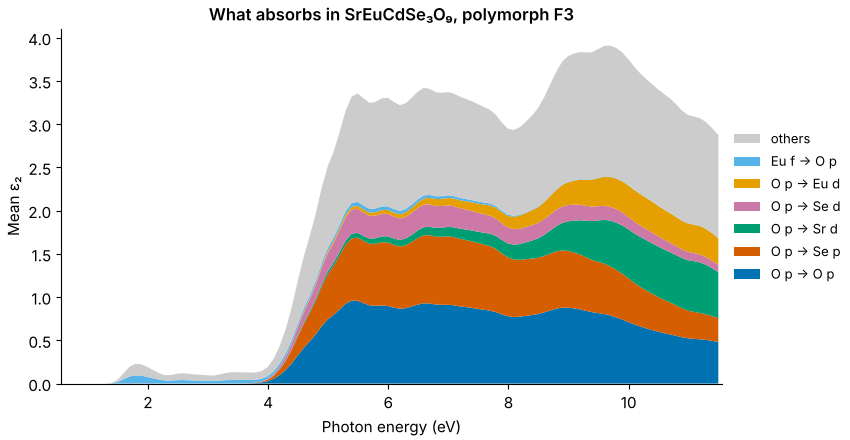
Ordering F3-27 (P1). The mean ε₂, moved down by 0.06 eV to HSE06's gap, smoothed by 0.1 eV and split by the shells on which its transitions start and end. The shares are those at the coarser mesh's points, by the states' weights in the atoms' spheres.

#### Energy loss and films

A fast electron loses energy in proportion to −Im(1/ε), which peaks at a plasmon, where ε₁ passes through zero. A peak at which ε₁ stays far from zero comes from transitions between bands, and the main plasmon can lie above the range shown. Local fields, which are left out, move such peaks, and transitions above 30 eV count here only by their static part.

A free-standing film of thickness d passes the share |(1 − r²) e^(iδ) / (1 − r² e^(2iδ))|² of the light, with r = (√ε − 1)/(√ε + 1) and δ = 2π √ε d/λ. The table gives it in %, for the mean permittivity.

| Wavelength (nm) | 50 nm | 200 nm | 1000 nm |
| --- | --- | --- | --- |
| 193 | 5.9 | 0.0 | 0.0 |
| 248 | 19.3 | 0.3 | 0.0 |
| 355 | 58.8 | 50.2 | 27.6 |
| 405 | 59.3 | 84.2 | 40.0 |
| 486 | 61.4 | 60.8 | 31.0 |
| 589 | 66.6 | 58.8 | 35.9 |
| 656 | 67.7 | 63.3 | 26.6 |
| 1064 | 85.1 | 78.3 | 79.2 |
| 1550 | 92.2 | 64.6 | 65.4 |
| 2500 | 96.8 | 72.4 | 66.4 |

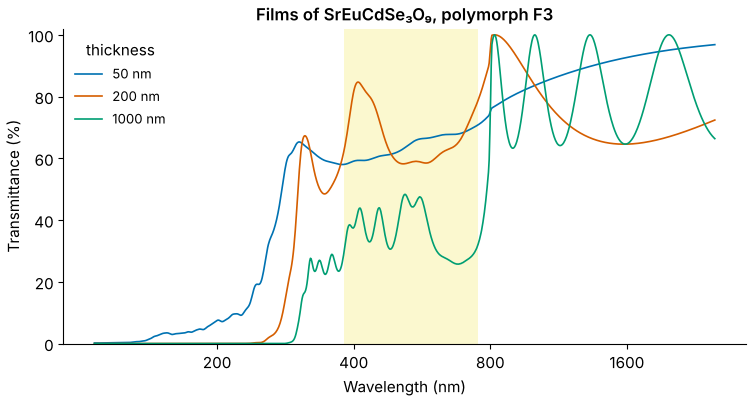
Ordering F3-27 (P1). The transmittance of free-standing films of fine grains, with their interference fringes, moved down by 0.06 eV to HSE06's gap. Yellow marks the visible range.

#### Refractive index

Under the gap the principal indices are the roots of the tensor's eigenvalues, and the birefringence is the greatest less the least. The lattice's part, which lowers the index in the infrared, is left out.

| Wavelength (nm) | Least | Middle | Greatest | Mean | Birefringence |
| --- | --- | --- | --- | --- | --- |
| 1064 | 1.918 | 2.026 | 2.056 | 2.000 | 0.138 |
| 1550 | 1.903 | 2.012 | 2.039 | 1.985 | 0.137 |
| 2500 | 1.896 | 2.005 | 2.032 | 1.978 | 0.136 |
| 5000 | 1.893 | 2.002 | 2.029 | 1.974 | 0.136 |

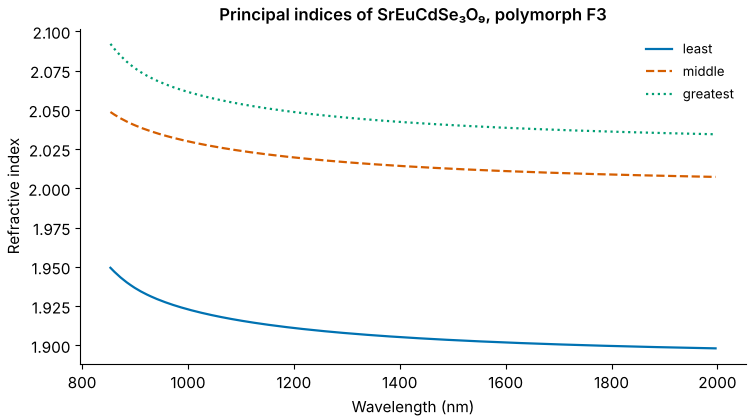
Ordering F3-27 (P1). The three principal refractive indices where the crystal doesn't absorb by direct transitions, moved down by 0.06 eV to HSE06's gap. The lattice's part is left out.

Up to 1.16 eV the mean permittivity fits Sellmeier's form n² = 3.4717 + 0.4265 λ²/(λ² − 0.22269), with λ in µm, and misses by 1.4e-04 as a root mean square. From it come the group index, n − λ dn/dλ, and the dispersion of the group velocity, λ³/(2πc²) d²n/dλ². The lattice's part, which turns the dispersion negative in the infrared, is left out.

| Wavelength (nm) | Index | Group index | Dispersion (fs²/mm) |
| --- | --- | --- | --- |
| 1550 | 1.985 | 2.010 | 225 |
| 2500 | 1.978 | 1.987 | 115 |

#### As a solar absorber

A film of thickness d with a mirror behind it absorbs the share 1 − exp(−2αd) of each energy in the standard spectrum AM1.5G (ASTM G173, 1000 W/m²), which gives its short-circuit current J. Its dark current is taken as the emission of a perfect absorber with its gap of 1.5524 eV, without spin–orbit coupling, at 300 K: J₀ = 2πq (kT)³ (x² + 2x + 2) exp(−x)/(h³c²) = 8.50e-21 mA/cm², with q the electron's charge and x the gap over kT. So a weak edge lowers the current, and isn't allowed to raise the open-circuit voltage, V = kT ln(J/J₀ + 1)/q. The efficiency is the greatest power on the diode's curve, J × V × the fill factor, over the sunlight's. All the sunlight above the gap would give 27.2 mA/cm² and 31.4%, which is Shockley and Queisser's limit. Defects, reflection and transport are left out.

| Thickness (nm) | J (mA/cm²) | Share of the light above the gap (%) | V (V) | Fill factor | Efficiency (%) |
| --- | --- | --- | --- | --- | --- |
| 50 | 2.13 | 8 | 1.214 | 0.899 | 2.3 |
| 100 | 4.08 | 15 | 1.231 | 0.900 | 4.5 |
| 200 | 7.50 | 28 | 1.247 | 0.901 | 8.4 |
| 500 | 14.87 | 55 | 1.265 | 0.902 | 16.9 |
| 1000 | 21.31 | 78 | 1.274 | 0.902 | 24.5 |
| 2000 | 25.64 | 94 | 1.279 | 0.903 | 29.6 |
| 5000 | 27.13 | 100 | 1.280 | 0.903 | 31.3 |

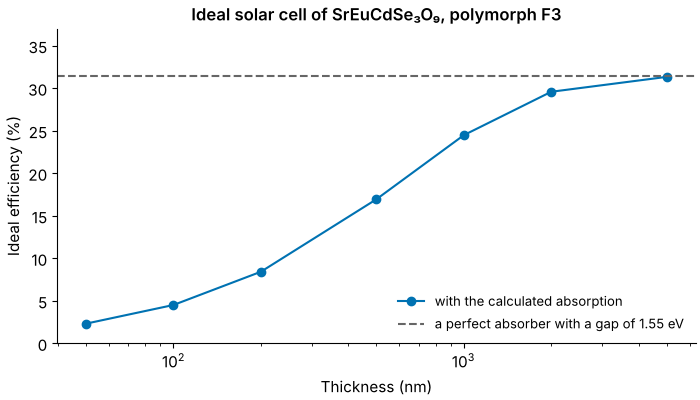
Ordering F3-27 (P1). An ideal solar cell's efficiency against the film's thickness, with two passes of the light and a perfect absorber's dark current.

#### Error bars

Each value was found again from the coarser mesh's spectrum, and with the gap raised by its own error bar. Its error bar is the root of the sum of the two changes' squares. That covers the sampling of the Brillouin zone alone, and not along a₃, where both meshes have the same count. The last column has each value with r²SCAN+rVV10+U's own gap. Neither covers excitons, local fields or the lattice's motion.

|  | Finer mesh | Coarser mesh | Gap raised by its error bar | ± | Shifted by 0.94 eV | With no shift |
| --- | --- | --- | --- | --- | --- | --- |
| Mean electronic permittivity after the shift | 3.898 | 3.897 | 3.883 | 0.015 | 3.585 | 3.877 |
| Least principal permittivity | 3.579 | 3.579 | 3.567 | 0.013 | 3.308 | 3.561 |
| Greatest principal permittivity | 4.111 | 4.110 | 4.095 | 0.016 | 3.769 | 4.087 |
| Mean index at 1064 nm | 1.9999 | 1.9994 | 1.9950 | 0.0049 | 1.9060 | 1.9929 |
| Birefringence at 1064 nm without local fields | 0.1381 | 0.1375 | 0.1375 | 0.0008 | 0.1246 | 0.1372 |
| Energy at which absorption first reaches 1 per µm (eV) | 1.725 | 1.738 | 1.756 | 0.034 | 2.599 | 1.770 |
| Absorption 0.5 eV above the least direct gap (1/µm) | 0.87 | 1.09 | 0.89 | 0.22 | 1.33 | 0.90 |
| Absorption 1 eV above the least direct gap (1/µm) | 0.83 | 0.67 | 0.84 | 0.16 | 1.18 | 0.85 |
| Ideal solar efficiency of a 500 nm film (%) | 16.95 | 16.68 | 16.83 | 0.29 | 8.24 | 16.77 |
| Ideal solar efficiency of a 2 µm film (%) | 29.58 | 29.22 | 29.02 | 0.66 | 11.46 | 28.76 |
| Solar limit of a perfect absorber with the same gap (%) | 31.39 | 31.39 | 30.66 | 0.73 | 11.67 | 30.36 |
| Reflectance at 589 nm (%) | 11.18 | 11.07 | 11.15 | 0.11 | 10.27 | 11.13 |

The error bar of HSE06's gaps is the 0.0404 eV between its two meshes, and covers the mesh alone.

### Ordering F3-1 (P1)

#### Set-up

The cell has 60 atoms, and these vectors in Å, which fix the axes x, y and z and all fractional coordinates: a₁ = (6.5530, 0.0159, 0.0093); a₂ = (-1.3400, 6.8657, -0.0062); a₃ = (-0.6857, -0.8084, 19.4549). The ground state is that of r²SCAN+rVV10 in VASP, at 600 eV on a 3×3×1 mesh, with 444 valence electrons. A Hubbard U − J of 5.8 eV on the f shell of Eu is added, as calculated in VASP for this composition, chosen within the range tried to match HSE06's gap, and the structure is kept as it was relaxed, without a U and with the relaxation's own spins. The spins are parallel, as in the relaxation, which need not be the lowest order.

```
       N       E                     dE             d eps       ncg     rms          rms(c)
DAV:   1     0.670264002704E+04    0.67026E+04   -0.21368E+05  6300   0.181E+03
DAV:   2     0.439156017141E+03   -0.62635E+04   -0.56341E+04  8610   0.791E+02
DAV:   3    -0.834600081399E+03   -0.12738E+04   -0.12081E+04  9750   0.322E+02
DAV:   4    -0.955543434219E+03   -0.12094E+03   -0.11767E+03 10395   0.107E+02
DAV:   5    -0.962769822696E+03   -0.72264E+01   -0.71053E+01 10560   0.271E+01
DAV:   6    -0.963354926652E+03   -0.58510E+00   -0.58078E+00 10905   0.699E+00    0.831E+01
DAV:   7    -0.802913374905E+03    0.16044E+03   -0.46894E+01  9285   0.271E+01    0.545E+01
DAV:   8    -0.790985823304E+03    0.11928E+02   -0.10344E+02  9960   0.322E+01    0.455E+01
DAV:   9    -0.793006404790E+03   -0.20206E+01   -0.14081E+01 10395   0.106E+01    0.412E+01
DAV:  10    -0.792735795060E+03    0.27061E+00   -0.16605E+00 10230   0.592E+00    0.371E+01
DAV:  11    -0.793127487370E+03   -0.39169E+00   -0.49693E+00  9615   0.119E+01    0.303E+01
DAV:  12    -0.792851855221E+03    0.27563E+00   -0.16743E+00  9420   0.513E+00    0.115E+01
DAV:  13    -0.792803808833E+03    0.48046E-01   -0.41057E-01 11655   0.194E+00    0.622E+00
DAV:  14    -0.792779765673E+03    0.24043E-01   -0.18307E-01 11100   0.140E+00    0.384E+00
DAV:  15    -0.792772626875E+03    0.71388E-02   -0.12688E-01 10155   0.128E+00    0.143E+00
DAV:  16    -0.792775335724E+03   -0.27088E-02   -0.53417E-02 12030   0.635E-01    0.112E+00
DAV:  17    -0.792775355208E+03   -0.19485E-04   -0.25556E-02 12030   0.541E-01    0.833E-01
DAV:  18    -0.792774692470E+03    0.66274E-03   -0.14704E-02 12120   0.385E-01    0.362E-01
DAV:  19    -0.792773504828E+03    0.11876E-02   -0.78765E-03 11835   0.371E-01    0.136E-01
DAV:  20    -0.792772824717E+03    0.68011E-03   -0.58601E-03 11655   0.332E-01    0.104E-01
DAV:  21    -0.792772722973E+03    0.10174E-03   -0.44822E-03 11550   0.250E-01    0.116E-01
DAV:  22    -0.792772848273E+03   -0.12530E-03   -0.28646E-03 10875   0.152E-01    0.135E-01
DAV:  23    -0.792772990932E+03   -0.14266E-03   -0.15620E-03 11115   0.821E-02    0.159E-01
DAV:  24    -0.792773074000E+03   -0.83068E-04   -0.98354E-04  8145   0.501E-02    0.155E-01
DAV:  25    -0.792773129475E+03   -0.55475E-04   -0.66709E-04  6270   0.373E-02    0.173E-01
DAV:  26    -0.792773165610E+03   -0.36136E-04   -0.34396E-04  5535   0.307E-02    0.164E-01
DAV:  27    -0.792773177314E+03   -0.11704E-04   -0.19360E-04  5010   0.221E-02    0.143E-01
DAV:  28    -0.792773119488E+03    0.57826E-04   -0.19274E-04  7860   0.531E-02    0.901E-02
DAV:  29    -0.792773064243E+03    0.55245E-04   -0.96231E-05  6795   0.752E-02    0.901E-02
DAV:  30    -0.792773059767E+03    0.44759E-05   -0.15228E-04  8190   0.491E-02
   1 F= -.79277306E+03 E0= -.79277306E+03  d E =-.410156E-13  mag=    28.0000
```

Its density was then held while many empty bands were found on other meshes. ε₂ is the sum of the squared dipoles of all the vertical transitions at each energy, broadened by Gaussians of 0.1 eV, since tetrahedra need too much memory in so large a cell. This treats electrons and holes as independent, so it has no excitons, no local fields and no transitions that need a phonon. These are the optical run's main settings.

```
ENCUT = 600
NBANDS = 484
ISMEAR = 0
SIGMA = 0.1
ISPIN = 2
LDAU = True
LDAUL = -1 -1 -1 -1 3
LDAUU = 0.0 0.0 0.0 0.0 5.8
METAGGA = R2SCAN
LUSE_VDW = True
BPARAM = 11.95
CPARAM = 0.0093
ICHARG = 11
LOPTICS = True
OMEGAMAX = 120
NEDOS = 12001
CSHIFT = 1e-06
```

#### Convergence

On the 3×2×1 mesh VASP's real part begins with the static tensor:

```
  frequency dependent      REAL DIELECTRIC FUNCTION (independent particle, no local field effects) density-density
     E(ev)        X           Y           Z
    0.000000    3.681163    3.968958    4.005006
```

On the 4×3×1 mesh VASP's real part begins with the static tensor:

```
  frequency dependent      REAL DIELECTRIC FUNCTION (independent particle, no local field effects) density-density
     E(ev)        X           Y           Z
    0.000000    3.697194    3.986933    4.019574
```

| Mesh | Distinct points | Bands | Complete to (eV) | Least direct gap (eV) | ε₁(0) along x | Along y | Along z | Mean |
| --- | --- | --- | --- | --- | --- | --- | --- | --- |
| 3×2×1 | 4 | 510 | 22.49 | 1.518 | 3.681 | 3.969 | 4.005 | 3.885 |
| 4×3×1 | 7 | 540 | 24.08 | 1.506 | 3.697 | 3.987 | 4.019 | 3.901 |

A run is complete up to its top band's lowest level, measured from the valence top. VASP rounds the number of bands up to suit its processors, so two meshes can have unlike numbers. The finer mesh is the one used from here on. As a check, the static limit was also summed directly from the dipoles at the mesh's points, as ε = 1 + (8π e²/V) Σ w r²/ΔE, where r² is the squared dipole as a mean over x, y and z, with e² = 14.400 eV Å, V = 875.73 Å³ and w each point's weight with its spins. That gives 3.901, against 3.901 from VASP. Up to 20 eV, where both runs are complete, this sum is 3.623 on the coarser mesh and 3.623 on the finer. The table shows how this sum and the oscillator strengths build up with the transitions' energy.

| Up to (eV) | ε₁(0) so far | Electrons' worth of strength |
| --- | --- | --- |
| 2 | 1.035 | 0.07 |
| 3 | 1.070 | 0.20 |
| 4 | 1.095 | 0.40 |
| 5 | 1.246 | 2.50 |
| 6 | 1.605 | 9.45 |
| 7 | 1.930 | 18.16 |
| 8 | 2.210 | 28.11 |
| 9 | 2.452 | 39.26 |
| 10 | 2.711 | 54.08 |
| 12 | 3.084 | 82.37 |
| 14 | 3.291 | 104.31 |
| 16 | 3.437 | 125.05 |
| 18 | 3.544 | 144.68 |
| 20 | 3.623 | 162.77 |
| 22 | 3.687 | 180.58 |
| 24 | 3.764 | 206.45 |
| 26 | 3.839 | 236.21 |
| 28 | 3.869 | 249.98 |
| 30 | 3.883 | 257.13 |
| all | 3.901 | 270.28 |

A complete set of bands would give about the cell's 444 electrons, so 174 are missing, all in transitions above 24.08 eV. One electron's strength at the energy ΔE adds (4π e² ħ²/mV)/ΔE² = 1.57 eV²/ΔE² to the static permittivity. So the permittivity here is too low, by at most 174 × 1.57/24.08² = 0.47, and by less as far as those transitions lie higher.

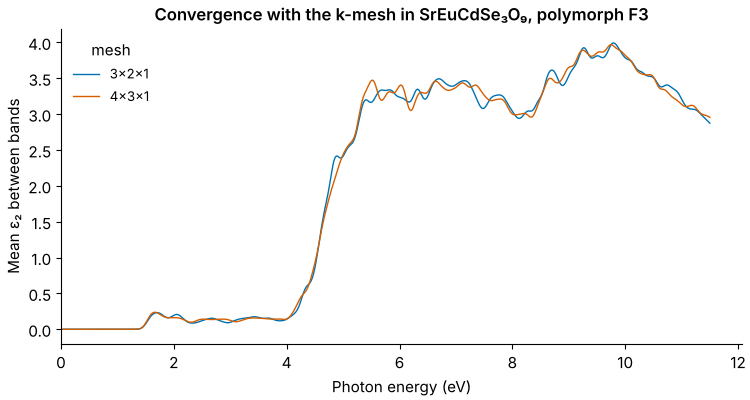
Ordering F3-1 (P1). The mean ε₂ of transitions between bands on each k-mesh, as calculated, with no shift and no further smoothing.

#### The gap

The band edges were sought on the finer mesh and in a further run at the held density, at Γ and at the points where the band edges lay without a U. These are VASP's levels in eV round the gap, where the edges and the least direct gap lie.

```
 spin component 1
 k-point     2 :       0.0000    0.5000    0.0000
  band No.  band energies     occupation
    235       5.3750      1.00000
    236       5.4066      1.00000
    237       6.9251      0.00000
    238       7.1666      0.00000
 spin component 1
 k-point     1 :      -0.2500    0.3333    0.0000
  band No.  band energies     occupation
    235       5.3758      1.00000
    236       5.4016      1.00000
    237       6.9079      0.00000
    238       7.1465      0.00000
```

So r²SCAN+rVV10+U has the valence top at (0, 0.5, 0), spin 1 and the conduction bottom at (-0.25, 0.333, 0), spin 1, and its gap is 6.9079 − 5.4066 = 1.501 eV. The least direct gap is 1.506 eV, at (-0.25, 0.333, 0), spin 1.

A semilocal functional tends to make gaps too narrow, so the levels were calculated again in the hybrid HSE06, with no U. A gap needs fewer k-points than a spectrum does. It was run at 500 eV on a 2×2×1 mesh, with the points where the band edges lay without a U added at no weight where the mesh lacks them. r²SCAN+U was run first with the same settings and no rVV10, to give the starting orbitals and a gap to compare with.

```
 spin component 1
 k-point     1 :       0.0000    0.0000    0.0000
  band No.  band energies     occupation
    235       5.4000      1.00000
    236       5.4240      1.00000
    237       7.0935      0.00000
    238       7.1719      0.00000
 k-point     2 :       0.5000    0.0000    0.0000
  band No.  band energies     occupation
    235       5.3969      1.00000
    236       5.4221      1.00000
    237       7.0498      0.00000
    238       7.1715      0.00000
 k-point     3 :       0.0000    0.5000    0.0000
  band No.  band energies     occupation
    235       5.3993      1.00000
    236       5.4309      1.00000
    237       6.9615      0.00000
    238       7.2063      0.00000
 k-point     4 :       0.5000    0.5000    0.0000
  band No.  band energies     occupation
    235       5.3973      1.00000
    236       5.4248      1.00000
    237       6.9569      0.00000
    238       7.2521      0.00000
 spin component 2
 k-point     1 :       0.0000    0.0000    0.0000
  band No.  band energies     occupation
    207       2.8274      1.00000
    208       2.9372      1.00000
    209       7.1098      0.00000
    210       7.1766      0.00000
 k-point     2 :       0.5000    0.0000    0.0000
  band No.  band energies     occupation
    207       2.8849      1.00000
    208       2.9988      1.00000
    209       7.0914      0.00000
    210       7.1939      0.00000
 k-point     3 :       0.0000    0.5000    0.0000
  band No.  band energies     occupation
    207       2.8881      1.00000
    208       2.9552      1.00000
    209       6.9775      0.00000
    210       7.2171      0.00000
 k-point     4 :       0.5000    0.5000    0.0000
  band No.  band energies     occupation
    207       2.8560      1.00000
    208       3.0892      1.00000
    209       6.9798      0.00000
    210       7.2625      0.00000
```

Its gap is 6.9569 − 5.4309 = 1.526 eV, and its least direct gap among these few points 1.531 eV. The hybrid then took these settings and cycles.

```
ENCUT = 500
NBANDS = 264
ISPIN = 2
GGA = PE
LHFCALC = True
HFSCREEN = 0.20787
PRECFOCK = Fast
```

```
       N       E                     dE             d eps       ncg     rms          rms(c)
DAV:   1    -0.521242317076E+03   -0.52124E+03   -0.93243E+00  4592   0.114E+01    0.804E+00
DAV:   2    -0.521409216461E+03   -0.16690E+00   -0.11568E+00  6832   0.417E+00    0.964E+00
DAV:   3    -0.521413027824E+03   -0.38114E-02   -0.11149E-01  7176   0.100E+00    0.830E+00
DAV:   4    -0.521408161488E+03    0.48663E-02   -0.17491E-02  5680   0.390E-01    0.666E+00
DAV:   5    -0.521404744151E+03    0.34173E-02   -0.56801E-03  3864   0.249E-01    0.509E+00
DAV:   6    -0.521402856006E+03    0.18881E-02   -0.30112E-03  3240   0.213E-01    0.387E+00
DAV:   7    -0.521401896176E+03    0.95983E-03   -0.22266E-03  2992   0.226E-01    0.293E+00
DAV:   8    -0.521401429606E+03    0.46657E-03   -0.17100E-03  2776   0.201E-01
   1 F= -.52140143E+03 E0= -.52140143E+03  d E =-.850910E-34  mag=    28.0000
```

These are its levels at every point that was run.

```
 spin component 1
 k-point     1 :       0.0000    0.0000    0.0000
  band No.  band energies     occupation
    235       5.7900      1.00000
    236       5.8078      1.00000
    237       7.4658      0.00000
    238       7.5262      0.00000
 k-point     2 :       0.5000    0.0000    0.0000
  band No.  band energies     occupation
    235       5.7854      1.00000
    236       5.8076      1.00000
    237       7.3999      0.00000
    238       7.5287      0.00000
 k-point     3 :       0.0000    0.5000    0.0000
  band No.  band energies     occupation
    235       5.7864      1.00000
    236       5.8130      1.00000
    237       7.3120      0.00000
    238       7.5598      0.00000
 k-point     4 :       0.5000    0.5000    0.0000
  band No.  band energies     occupation
    235       5.7974      1.00000
    236       5.8045      1.00000
    237       7.2985      0.00000
    238       7.6007      0.00000
 spin component 2
 k-point     1 :       0.0000    0.0000    0.0000
  band No.  band energies     occupation
    207       2.2384      1.00000
    208       2.3318      1.00000
    209       7.4828      0.00000
    210       7.5300      0.00000
 k-point     2 :       0.5000    0.0000    0.0000
  band No.  band energies     occupation
    207       2.2830      1.00000
    208       2.4167      1.00000
    209       7.4489      0.00000
    210       7.5506      0.00000
 k-point     3 :       0.0000    0.5000    0.0000
  band No.  band energies     occupation
    207       2.2872      1.00000
    208       2.3453      1.00000
    209       7.3305      0.00000
    210       7.5709      0.00000
 k-point     4 :       0.5000    0.5000    0.0000
  band No.  band energies     occupation
    207       2.2402      1.00000
    208       2.4998      1.00000
    209       7.3287      0.00000
    210       7.6125      0.00000
```

The valence top lies at (0, 0.5, 0) in spin 1 and the conduction bottom at (0.5, 0.5, 0) in spin 1, so the gap is 7.2985 − 5.8130 = 1.486 eV. Among these points the least direct gap is 1.494 eV, at (0.5, 0.5, 0). At the same settings the hybrid thus changes the gap by -0.040 eV. Those settings, with no rVV10, a lower cutoff and fewer points, take the gap from r²SCAN+rVV10+U's 1.501 to 1.526 eV, which no error bar here covers. Against the gap of the spectrum's own bands, HSE06's lies 1.5013 − 1.4855 = 0.0158 eV lower. Moving all their empty levels down by that puts their least direct gap at 1.506 − 0.016 = 1.49 eV.

U was chosen so that r²SCAN+U gives HSE06's gap in this composition, so the two gaps agree largely by construction.

These are the gaps within each spin, from the levels of those two runs.

| Spin | r²SCAN+U (eV) | HSE06 (eV) | Change |
| --- | --- | --- | --- |
| 1 | 1.526 | 1.486 | -0.040 |
| 2 | 3.889 | 4.829 | +0.940 |

So one shift doesn't suit every transition. The table of error bars also has the values with all of them moved by 0.940 eV, which shows what that could do to the permittivity and index, and doesn't apply to the edge.

For an error bar both were run again on a 1×1×1 mesh. First r²SCAN+U, then HSE06:

```
 spin component 1
 k-point     3 :       0.5000    0.5000    0.0000
  band No.  band energies     occupation
    235       5.3954      1.00000
    236       5.4192      1.00000
    237       6.9529      0.00000
    238       7.2466      0.00000
```

```
 spin component 1
 k-point     3 :       0.5000    0.5000    0.0000
  band No.  band energies     occupation
    235       5.8506      1.00000
    236       5.8710      1.00000
    237       7.2682      0.00000
    238       7.5768      0.00000
```

Here the gaps are 6.9529 − 5.4192 = 1.534 eV and 7.2682 − 5.8710 = 1.397 eV, so the hybrid's change is -0.137 eV. HSE06's gaps on the two meshes differ by |1.4855 − 1.3972| = 0.0883 eV.

Heavy atoms' orbitals make up part of the band edges, so r²SCAN+U was also run with spinors and spin–orbit coupling, self-consistently on a 2×2×1 mesh with the points where the band edges lay without a U added, and with the spins along z. Without the coupling it gave edges that are already printed above. These are the edges with it, where each level holds one electron.

```
 k-point     1 :       0.0000    0.0000    0.0000
  band No.  band energies     occupation
    441       5.5450      1.00000
    442       5.5736      1.00000
    443       5.5908      1.00000
    444       5.6605      1.00000
    445       7.0913      0.00000
    446       7.1072      0.00000
    447       7.1643      0.00000
    448       7.1689      0.00000
 k-point     4 :       0.5000    0.5000    0.0000
  band No.  band energies     occupation
    441       5.5592      1.00000
    442       5.5728      1.00000
    443       5.5904      1.00000
    444       5.6570      1.00000
    445       6.9541      0.00000
    446       6.9767      0.00000
    447       7.2478      0.00000
    448       7.2577      0.00000
```

The gap goes from 6.9569 − 5.4309 = 1.526 eV to 6.9541 − 5.6605 = 1.294 eV, a change of -0.232 eV. Added to HSE06's gap, that gives 1.25 eV. The spectrum below leaves the coupling out.

#### Which transitions are allowed

A transition's oscillator strength along an axis is f = ΔE |r|² / (ħ²/2m), with r the dipole between its two states, read from VASP's file WAVEDER. It is added up over degenerate levels, for one spin. ħ²/2m is 3.810 eV Å². Here and below, physical constants are CODATA's. V1 is the highest filled band and C1 the lowest empty one. Here a transition counts as allowed if f reaches 0.05 along some axis, as forbidden if it stays under 0.001, and as weak in between. These are the lowest at the points of the further run, among those from at most the 11 highest filled bands to at most the 7 lowest empty ones, with r²SCAN+rVV10+U's own energies.

At (-0.25, 0.333, 0):

| ΔE (eV) | Spin | From | To | r² along x, y, z (Å²) | f along x | f along y | f along z | Kind |
| --- | --- | --- | --- | --- | --- | --- | --- | --- |
| 1.506 | 1 | V1 (Eu f 98%) | C1 (O p 46%, Se p 28% and Se d 15%) | 0.0056, 0.0094, 0.0001 | 0.0022 | 0.0037 | 0.0000 | weak |
| 1.532 | 1 | V2 (Eu f 98%) | C1 (O p 46%, Se p 28% and Se d 15%) | 0.0014, 0.0115, 0.0005 | 0.0006 | 0.0046 | 0.0002 | weak |
| 1.545 | 1 | V3 (Eu f 99%) | C1 (O p 46%, Se p 28% and Se d 15%) | 0.0010, 0.0003, 0.0023 | 0.0004 | 0.0001 | 0.0009 | forbidden |
| 1.549 | 1 | V4 (Eu f 99%) | C1 (O p 46%, Se p 28% and Se d 15%) | 0.0125, 0.0006, 0.0016 | 0.0051 | 0.0002 | 0.0006 | weak |
| 1.567 | 1 | V5 (Eu f 98%) | C1 (O p 46%, Se p 28% and Se d 15%) | 0.0120, 0.0071, 0.0040 | 0.0050 | 0.0029 | 0.0016 | weak |
| 1.579 | 1 | V6 (Eu f 99%) | C1 (O p 46%, Se p 28% and Se d 15%) | 0.0021, 0.0009, 0.0020 | 0.0009 | 0.0004 | 0.0008 | forbidden |
| 1.586 | 1 | V7 (Eu f 98%) | C1 (O p 46%, Se p 28% and Se d 15%) | 0.0736, 0.0020, 0.0068 | 0.0306 | 0.0008 | 0.0028 | weak |
| 1.593 | 1 | V8 (Eu f 99%) | C1 (O p 46%, Se p 28% and Se d 15%) | 0.0145, 0.0036, 0.0037 | 0.0061 | 0.0015 | 0.0016 | weak |
| 1.609 | 1 | V9 (Eu f 99%) | C1 (O p 46%, Se p 28% and Se d 15%) | 0.0012, 0.0001, 0.0001 | 0.0005 | 0.0001 | 0.0001 | forbidden |
| 1.616 | 1 | V10 (Eu f 99%) | C1 (O p 46%, Se p 28% and Se d 15%) | 0.0069, 0.0053, 0.0023 | 0.0029 | 0.0023 | 0.0010 | weak |
| 1.745 | 1 | V1 (Eu f 98%) | C2 (O p 39%, Se p 24% and Cd s 14%) | 0.0011, 0.0009, 0.0002 | 0.0005 | 0.0004 | 0.0001 | forbidden |
| 1.771 | 1 | V2 (Eu f 98%) | C2 (O p 39%, Se p 24% and Cd s 14%) | 0.0014, 0.0038, 0.0007 | 0.0007 | 0.0018 | 0.0003 | weak |

At (0, 0.5, 0):

| ΔE (eV) | Spin | From | To | r² along x, y, z (Å²) | f along x | f along y | f along z | Kind |
| --- | --- | --- | --- | --- | --- | --- | --- | --- |
| 1.518 | 1 | V1 (Eu f 98%) | C1 (O p 46%, Se p 26% and Se d 15%) | 0.0428, 0.0067, 0.0000 | 0.0171 | 0.0027 | 0.0000 | weak |
| 1.550 | 1 | V2 (Eu f 98%) | C1 (O p 46%, Se p 26% and Se d 15%) | 0.0511, 0.0012, 0.0000 | 0.0208 | 0.0005 | 0.0000 | weak |
| 1.559 | 1 | V3 (Eu f 98%) | C1 (O p 46%, Se p 26% and Se d 15%) | 0.0003, 0.0003, 0.0044 | 0.0001 | 0.0001 | 0.0018 | weak |
| 1.571 | 1 | V4 (Eu f 99%) | C1 (O p 46%, Se p 26% and Se d 15%) | 0.0015, 0.0020, 0.0001 | 0.0006 | 0.0008 | 0.0000 | forbidden |
| 1.589 | 1 | V5 (Eu f 98%) | C1 (O p 46%, Se p 26% and Se d 15%) | 0.0050, 0.0003, 0.0018 | 0.0021 | 0.0001 | 0.0008 | weak |
| 1.592 | 1 | V6 (Eu f 98%) | C1 (O p 46%, Se p 26% and Se d 15%) | 0.0667, 0.0006, 0.0000 | 0.0279 | 0.0002 | 0.0000 | weak |
| 1.594 | 1 | V7 (Eu f 99%) | C1 (O p 46%, Se p 26% and Se d 15%) | 0.0073, 0.0000, 0.0031 | 0.0030 | 0.0000 | 0.0013 | weak |
| 1.615 | 1 | V8 (Eu f 99%) | C1 (O p 46%, Se p 26% and Se d 15%) | 0.0115, 0.0002, 0.0013 | 0.0049 | 0.0001 | 0.0006 | weak |
| 1.624 | 1 | V9 (Eu f 99%) | C1 (O p 46%, Se p 26% and Se d 15%) | 0.0005, 0.0030, 0.0002 | 0.0002 | 0.0013 | 0.0001 | weak |
| 1.636 | 1 | V10 (Eu f 99%) | C1 (O p 46%, Se p 26% and Se d 15%) | 0.0011, 0.0000, 0.0000 | 0.0005 | 0.0000 | 0.0000 | forbidden |
| 1.645 | 1 | V11 (Eu f 99%) | C1 (O p 46%, Se p 26% and Se d 15%) | 0.0004, 0.0072, 0.0034 | 0.0002 | 0.0031 | 0.0015 | weak |
| 1.760 | 1 | V1 (Eu f 98%) | C2 (O p 42%, Se p 29% and Se d 14%) | 0.0011, 0.0000, 0.0000 | 0.0005 | 0.0000 | 0.0000 | forbidden |

At (0.5, 0.5, 0):

| ΔE (eV) | Spin | From | To | r² along x, y, z (Å²) | f along x | f along y | f along z | Kind |
| --- | --- | --- | --- | --- | --- | --- | --- | --- |
| 1.521 | 1 | V1 (Eu f 98%) | C1 (O p 48%, Se p 26% and Se d 14%) | 0.0059, 0.0033, 0.0006 | 0.0024 | 0.0013 | 0.0003 | weak |
| 1.549 | 1 | V2 (Eu f 98%) | C1 (O p 48%, Se p 26% and Se d 14%) | 0.0321, 0.0144, 0.0024 | 0.0131 | 0.0059 | 0.0010 | weak |
| 1.556 | 1 | V3 (Eu f 99%) | C1 (O p 48%, Se p 26% and Se d 14%) | 0.0115, 0.0001, 0.0028 | 0.0047 | 0.0000 | 0.0011 | weak |
| 1.564 | 1 | V4 (Eu f 99%) | C1 (O p 48%, Se p 26% and Se d 14%) | 0.0109, 0.0011, 0.0025 | 0.0045 | 0.0004 | 0.0010 | weak |
| 1.580 | 1 | V5 (Eu f 99%) | C1 (O p 48%, Se p 26% and Se d 14%) | 0.0395, 0.0043, 0.0061 | 0.0164 | 0.0018 | 0.0025 | weak |
| 1.593 | 1 | V6 (Eu f 99%) | C1 (O p 48%, Se p 26% and Se d 14%) | 0.0142, 0.0052, 0.0000 | 0.0059 | 0.0022 | 0.0000 | weak |
| 1.600 | 1 | V7 (Eu f 99%) | C1 (O p 48%, Se p 26% and Se d 14%) | 0.0180, 0.0001, 0.0018 | 0.0076 | 0.0000 | 0.0008 | weak |
| 1.603 | 1 | V8 (Eu f 99%) | C1 (O p 48%, Se p 26% and Se d 14%) | 0.0005, 0.0002, 0.0018 | 0.0002 | 0.0001 | 0.0008 | forbidden |
| 1.625 | 1 | V9 (Eu f 99%) | C1 (O p 48%, Se p 26% and Se d 14%) | 0.0064, 0.0010, 0.0016 | 0.0027 | 0.0004 | 0.0007 | weak |
| 1.631 | 1 | V10 (Eu f 99%) | C1 (O p 48%, Se p 26% and Se d 14%) | 0.0015, 0.0003, 0.0016 | 0.0006 | 0.0001 | 0.0007 | forbidden |
| 1.643 | 1 | V11 (Eu f 99%) | C1 (O p 48%, Se p 26% and Se d 14%) | 0.0023, 0.0032, 0.0000 | 0.0010 | 0.0014 | 0.0000 | weak |
| 1.813 | 1 | V1 (Eu f 98%) | C2 (O p 45%, Se p 25% and Se d 12%) | 0.0035, 0.0014, 0.0009 | 0.0017 | 0.0007 | 0.0004 | weak |

At Γ:

| ΔE (eV) | Spin | From | To | r² along x, y, z (Å²) | f along x | f along y | f along z | Kind |
| --- | --- | --- | --- | --- | --- | --- | --- | --- |
| 1.658 | 1 | V1 (Eu f 98%) | C1 (O p 43%, Se p 30% and Se d 15%) | 0.0000, 0.0030, 0.0002 | 0.0000 | 0.0013 | 0.0001 | weak |
| 1.682 | 1 | V2 (Eu f 98%) | C1 (O p 43%, Se p 30% and Se d 15%) | 0.0000, 0.0005, 0.0002 | 0.0000 | 0.0002 | 0.0001 | forbidden |
| 1.691 | 1 | V3 (Eu f 98%) | C1 (O p 43%, Se p 30% and Se d 15%) | 0.0005, 0.0002, 0.0005 | 0.0002 | 0.0001 | 0.0002 | forbidden |
| 1.702 | 1 | V4 (Eu f 99%) | C1 (O p 43%, Se p 30% and Se d 15%) | 0.0005, 0.0008, 0.0015 | 0.0002 | 0.0003 | 0.0007 | forbidden |
| 1.710 | 1 | V5 (Eu f 98%) | C1 (O p 43%, Se p 30% and Se d 15%) | 0.0012, 0.0004, 0.0000 | 0.0006 | 0.0002 | 0.0000 | forbidden |
| 1.724 | 1 | V6 (Eu f 99%) | C1 (O p 43%, Se p 30% and Se d 15%) | 0.0004, 0.0020, 0.0000 | 0.0002 | 0.0009 | 0.0000 | forbidden |
| 1.726 | 1 | V1 (Eu f 98%) | C2 (O p 35%, Se p 23% and Cd s 19%) | 0.0000, 0.0000, 0.0006 | 0.0000 | 0.0000 | 0.0003 | forbidden |
| 1.742 | 1 | V7 (Eu f 98%) | C1 (O p 43%, Se p 30% and Se d 15%) | 0.0015, 0.0037, 0.0019 | 0.0007 | 0.0017 | 0.0008 | weak |
| 1.746 | 1 | V8 (Eu f 99%) | C1 (O p 43%, Se p 30% and Se d 15%) | 0.0070, 0.0020, 0.0003 | 0.0032 | 0.0009 | 0.0001 | weak |
| 1.750 | 1 | V2 (Eu f 98%) | C2 (O p 35%, Se p 23% and Cd s 19%) | 0.0010, 0.0000, 0.0033 | 0.0005 | 0.0000 | 0.0015 | weak |
| 1.753 | 1 | V9 (Eu f 98%) | C1 (O p 43%, Se p 30% and Se d 15%) | 0.0061, 0.0017, 0.0113 | 0.0028 | 0.0008 | 0.0052 | weak |
| 1.759 | 1 | V3 (Eu f 98%) | C2 (O p 35%, Se p 23% and Cd s 19%) | 0.0003, 0.0005, 0.0043 | 0.0001 | 0.0002 | 0.0020 | weak |

The lowest transition, at (-0.25, 0.333, 0), goes from Eu f 98% to O p 46%, Se p 28% and Se d 15%. It is weak, with f = 0.004 along y. None of the transitions listed is allowed.

#### The spectrum

These are rows of VASP's imaginary part, every 0.1 eV and then every 0.5, on the 4×3×1 mesh, from just under the gap, before any shift.

```
  frequency dependent IMAGINARY DIELECTRIC FUNCTION (independent particle, no local field effects) density-density
     E(ev)      X         Y         Z
    1.300000    0.000293    0.000232    0.000030
    1.400000    0.016020    0.008382    0.001866
    1.500000    0.171501    0.060218    0.022051
    1.600000    0.440303    0.136219    0.064869
    1.700000    0.436587    0.160257    0.095705
    1.800000    0.297268    0.124549    0.133327
    1.900000    0.213951    0.103756    0.168178
    2.000000    0.223726    0.110432    0.149579
    2.100000    0.222325    0.105849    0.139244
    2.200000    0.168863    0.082510    0.121871
    2.300000    0.138715    0.065164    0.088844
    2.400000    0.153488    0.085165    0.116521
    2.500000    0.161889    0.112781    0.148414
    2.600000    0.144054    0.128888    0.140720
    2.700000    0.144816    0.133194    0.129899
    2.800000    0.142625    0.136722    0.141142
    2.900000    0.139601    0.138671    0.144651
    3.000000    0.116777    0.130540    0.125619
    3.100000    0.095761    0.105560    0.111626
    3.200000    0.121914    0.112308    0.137975
    3.300000    0.143454    0.135672    0.167253
    3.400000    0.149746    0.141718    0.181217
    3.500000    0.145692    0.135462    0.186804
    3.600000    0.144801    0.133812    0.169519
    3.700000    0.140575    0.132968    0.155529
    3.800000    0.139148    0.128534    0.156291
    3.900000    0.133128    0.118670    0.167811
    4.000000    0.132368    0.144658    0.155755
    4.100000    0.197341    0.252603    0.221707
    4.200000    0.246949    0.445962    0.421548
    4.300000    0.273022    0.644506    0.559939
    4.400000    0.350836    0.844106    0.718084
    4.500000    0.527168    1.106237    1.146403
    4.600000    0.980571    1.312935    1.631501
    4.700000    1.384034    1.545991    2.051996
    4.800000    1.466029    2.237300    2.196536
    4.900000    1.465869    2.931518    2.275782
    5.000000    1.741475    2.958318    2.617737
    5.100000    1.974063    2.904426    2.802208
    5.200000    2.104962    3.091297    2.836305
    5.300000    2.297518    3.415128    3.401321
    5.400000    2.634682    3.344329    4.003339
    5.500000    2.729297    3.436624    4.237504
    5.600000    2.694666    3.352958    3.970731
    5.700000    2.662437    3.170400    3.761070
    5.800000    2.638283    3.447838    3.844574
    5.900000    2.596320    3.675106    3.628984
    6.000000    2.696363    3.755886    3.722282
    6.100000    2.736955    3.478421    3.613937
    6.200000    2.698400    3.155390    3.311741
    6.300000    2.988061    3.268120    3.415868
    6.400000    3.072178    3.377400    3.439824
    6.500000    3.122019    3.360797    3.450333
    6.600000    3.198695    3.573465    3.529462
    6.700000    3.139739    3.577456    3.572945
    6.800000    2.968341    3.572233    3.521083
    6.900000    2.819209    3.607764    3.587185
    7.000000    2.728847    3.637542    3.724733
    7.100000    2.782020    3.675736    3.850532
    7.200000    2.740222    3.538811    3.895920
    7.300000    2.715277    3.577685    3.889380
    7.400000    2.595509    3.746684    3.795098
    7.500000    2.445671    3.656158    3.680142
    7.600000    2.437880    3.545521    3.616650
    7.700000    2.332972    3.618177    3.645602
    7.800000    2.204321    3.677589    3.726212
    7.900000    2.232510    3.621749    3.538207
    8.000000    2.244329    3.419268    3.369635
    8.100000    2.251779    3.392439    3.336701
    8.200000    2.285373    3.421365    3.312671
    8.300000    2.278470    3.317349    3.287632
    8.400000    2.413861    3.390798    3.261083
    8.500000    2.799212    3.542841    3.343132
    8.600000    3.193684    3.622630    3.471146
    8.700000    3.275934    3.646821    3.537806
    8.800000    3.398637    3.535226    3.365658
    8.900000    3.602695    3.617375    3.323427
    9.000000    3.706820    3.745644    3.514684
    9.100000    3.827130    3.738280    3.562912
    9.200000    4.246896    3.723543    3.625526
    9.300000    4.221560    3.754598    3.614511
    9.400000    3.916940    3.846891    3.673609
    9.500000    3.889865    3.913480    3.766771
    9.600000    3.867952    3.852670    3.883398
    9.700000    3.970940    3.941482    3.930079
    9.800000    3.927431    3.983412    3.924264
    9.900000    3.801222    3.967234    3.896312
   10.000000    3.834305    3.909857    3.708305
   10.100000    3.715181    3.829075    3.695565
   10.200000    3.425559    3.661601    3.746147
   10.300000    3.274767    3.642634    3.748701
   10.400000    3.208188    3.697502    3.742192
   10.500000    3.197058    3.638147    3.708993
   10.600000    3.097674    3.457189    3.572183
   10.700000    3.029814    3.446592    3.541290
   10.800000    3.063476    3.334736    3.382047
   10.900000    3.079525    3.215709    3.306742
   11.000000    2.966605    3.179459    3.266205
   11.100000    2.967014    3.121387    3.237970
   11.200000    3.071111    3.098008    3.183171
   11.300000    3.072010    3.009669    3.035948
   11.400000    3.060165    2.931241    2.979049
   11.500000    2.985887    2.906986    2.981628
   12.000000    3.164020    2.503289    2.613292
   12.500000    2.704051    2.249464    2.227820
   13.000000    2.070279    1.930318    1.875251
   13.500000    1.811944    1.766623    1.785489
   14.000000    1.680838    1.667862    1.729681
   14.500000    1.675909    1.830990    1.713860
   15.000000    1.655836    1.854088    1.716357
   15.500000    1.644850    1.692958    1.681889
   16.000000    1.619454    1.663213    1.714155
   16.500000    1.533844    1.487394    1.536112
   17.000000    1.430443    1.363914    1.404920
   17.500000    1.360435    1.306931    1.350562
   18.000000    1.241506    1.234392    1.271565
   18.500000    1.191768    1.183338    1.273750
   19.000000    1.184790    1.229912    1.182197
   19.500000    1.131407    1.122925    1.079905
   20.000000    1.122359    1.119330    1.085479
   20.500000    1.119097    1.072881    1.025781
   21.000000    1.085714    1.018459    0.992447
   21.500000    1.093299    1.001892    0.953880
   22.000000    1.122971    1.042293    1.009554
   22.500000    1.315674    1.157702    1.191989
   23.000000    1.493197    1.476671    1.445714
   23.500000    1.449826    1.534352    1.442447
   24.000000    1.525998    1.771627    1.620233
```

Every transition under 30 eV was moved down by the 0.016 eV that brings the gap to HSE06's, with its dipole kept, and ε₁ was found again. That takes the mean static permittivity from 3.90 to 3.91, with principal values from 3.59 to 4.12.

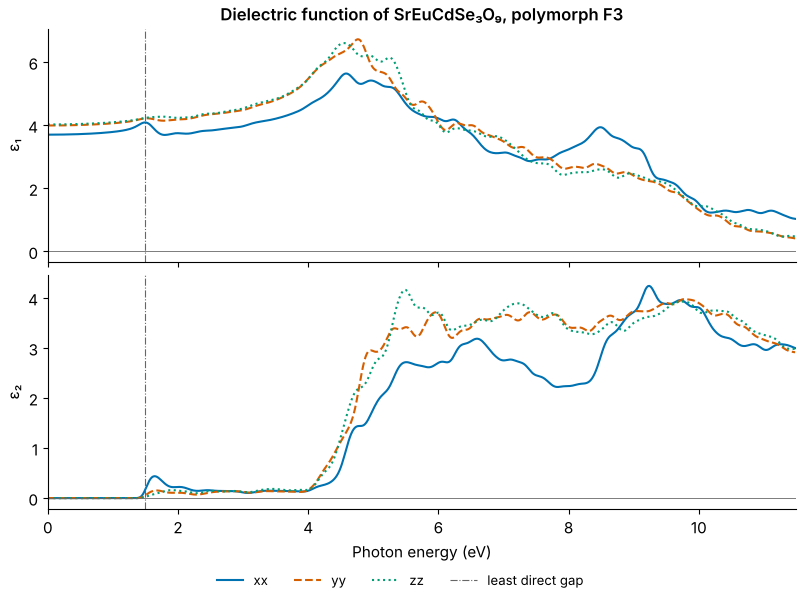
Ordering F3-1 (P1). The real (top) and imaginary (bottom) diagonal parts of the dielectric tensor from independent transitions in r²SCAN+rVV10+U, moved down by 0.02 eV to HSE06's gap, smoothed by 0.05 eV.

The table gives the tensor that results, in the axes above, each value as a mean over 0.02 eV. The complex index is n + ik = √ε, the absorption coefficient is α = 4πk/λ, and the reflectance face on is |(√ε − 1)/(√ε + 1)|². In the table n, k and α are those of the mean of the tensor's diagonal, and R is the mean over its three principal polarisations.

| Energy (eV) | ε₁ xx | ε₁ yy | ε₁ zz | ε₁ xy | ε₁ xz | ε₁ yz | ε₂ xx | ε₂ yy | ε₂ zz | ε₂ xy | ε₂ xz | ε₂ yz | n | k | α (1/µm) | R (%) |
| --- | --- | --- | --- | --- | --- | --- | --- | --- | --- | --- | --- | --- | --- | --- | --- | --- |
| 0.0 | 3.70 | 3.99 | 4.03 | 0.14 | -0.16 | 0.00 | 0.00 | 0.00 | 0.00 | 0.00 | 0.00 | 0.00 | 1.977 | 0.000 | 0.00 | 10.8 |
| 0.5 | 3.72 | 4.01 | 4.04 | 0.15 | -0.17 | 0.00 | 0.00 | 0.00 | 0.00 | 0.00 | 0.00 | 0.00 | 1.981 | 0.000 | 0.00 | 10.8 |
| 0.6 | 3.73 | 4.02 | 4.05 | 0.15 | -0.17 | 0.00 | 0.00 | 0.00 | 0.00 | 0.00 | 0.00 | 0.00 | 1.983 | 0.000 | 0.00 | 10.8 |
| 0.7 | 3.74 | 4.03 | 4.06 | 0.15 | -0.17 | 0.00 | 0.00 | 0.00 | 0.00 | 0.00 | 0.00 | 0.00 | 1.985 | 0.000 | 0.00 | 10.9 |
| 0.8 | 3.75 | 4.04 | 4.07 | 0.15 | -0.17 | 0.00 | 0.00 | 0.00 | 0.00 | 0.00 | 0.00 | 0.00 | 1.988 | 0.000 | 0.00 | 10.9 |
| 0.9 | 3.77 | 4.05 | 4.08 | 0.15 | -0.17 | 0.00 | 0.00 | 0.00 | 0.00 | 0.00 | 0.00 | 0.00 | 1.991 | 0.000 | 0.00 | 11.0 |
| 1.0 | 3.79 | 4.06 | 4.09 | 0.15 | -0.17 | 0.00 | 0.00 | 0.00 | 0.00 | 0.00 | 0.00 | 0.00 | 1.996 | 0.000 | 0.00 | 11.0 |
| 1.1 | 3.81 | 4.08 | 4.11 | 0.15 | -0.18 | 0.00 | 0.00 | 0.00 | 0.00 | 0.00 | 0.00 | 0.00 | 2.001 | 0.000 | 0.00 | 11.1 |
| 1.2 | 3.85 | 4.10 | 4.13 | 0.16 | -0.18 | 0.00 | 0.00 | 0.00 | 0.00 | 0.00 | 0.00 | 0.00 | 2.007 | 0.000 | 0.00 | 11.2 |
| 1.3 | 3.90 | 4.13 | 4.16 | 0.16 | -0.19 | 0.00 | 0.00 | 0.00 | 0.00 | 0.00 | 0.00 | 0.00 | 2.016 | 0.000 | 0.00 | 11.3 |
| 1.4 | 4.01 | 4.18 | 4.19 | 0.18 | -0.21 | 0.00 | 0.00 | 0.00 | 0.00 | 0.00 | 0.00 | 0.00 | 2.032 | 0.000 | 0.00 | 11.6 |
| 1.5 | 4.13 | 4.23 | 4.24 | 0.19 | -0.23 | 0.00 | 0.22 | 0.07 | 0.03 | 0.03 | -0.04 | 0.00 | 2.049 | 0.026 | 0.39 | 11.8 |
| 1.6 | 3.97 | 4.21 | 4.26 | 0.17 | -0.20 | 0.01 | 0.46 | 0.14 | 0.07 | 0.07 | -0.10 | -0.01 | 2.037 | 0.055 | 0.89 | 11.7 |
| 1.7 | 3.74 | 4.16 | 4.27 | 0.13 | -0.14 | 0.02 | 0.42 | 0.16 | 0.10 | 0.06 | -0.08 | 0.00 | 2.014 | 0.056 | 0.96 | 11.4 |
| 1.8 | 3.68 | 4.14 | 4.28 | 0.12 | -0.14 | 0.01 | 0.28 | 0.12 | 0.14 | 0.03 | -0.05 | 0.01 | 2.008 | 0.045 | 0.81 | 11.2 |
| 1.9 | 3.73 | 4.17 | 4.25 | 0.13 | -0.13 | 0.01 | 0.21 | 0.10 | 0.17 | 0.02 | -0.05 | 0.01 | 2.013 | 0.040 | 0.77 | 11.3 |
| 2.0 | 3.76 | 4.19 | 4.23 | 0.13 | -0.13 | 0.01 | 0.23 | 0.11 | 0.15 | 0.02 | -0.02 | 0.01 | 2.015 | 0.040 | 0.81 | 11.3 |
| 2.1 | 3.73 | 4.19 | 4.25 | 0.12 | -0.14 | 0.00 | 0.21 | 0.10 | 0.14 | 0.01 | -0.01 | 0.01 | 2.014 | 0.038 | 0.80 | 11.3 |
| 2.2 | 3.74 | 4.22 | 4.25 | 0.13 | -0.15 | 0.00 | 0.16 | 0.08 | 0.12 | 0.01 | -0.01 | 0.01 | 2.018 | 0.029 | 0.66 | 11.4 |
| 2.3 | 3.79 | 4.27 | 4.31 | 0.13 | -0.16 | 0.01 | 0.14 | 0.07 | 0.09 | 0.00 | -0.02 | 0.01 | 2.031 | 0.024 | 0.56 | 11.6 |
| 2.4 | 3.83 | 4.32 | 4.36 | 0.14 | -0.15 | 0.01 | 0.16 | 0.09 | 0.12 | 0.00 | -0.03 | 0.01 | 2.043 | 0.030 | 0.74 | 11.7 |
| 2.5 | 3.83 | 4.35 | 4.37 | 0.14 | -0.14 | 0.02 | 0.16 | 0.12 | 0.15 | -0.01 | -0.01 | 0.02 | 2.046 | 0.034 | 0.87 | 11.8 |
| 2.6 | 3.86 | 4.37 | 4.38 | 0.15 | -0.15 | 0.01 | 0.14 | 0.13 | 0.14 | -0.01 | -0.01 | 0.03 | 2.050 | 0.033 | 0.88 | 11.8 |
| 2.7 | 3.89 | 4.39 | 4.42 | 0.17 | -0.15 | -0.01 | 0.15 | 0.13 | 0.13 | 0.00 | -0.01 | 0.03 | 2.058 | 0.033 | 0.91 | 12.0 |
| 2.8 | 3.91 | 4.42 | 4.46 | 0.16 | -0.15 | -0.02 | 0.14 | 0.14 | 0.14 | 0.00 | 0.01 | 0.02 | 2.066 | 0.034 | 0.96 | 12.1 |
| 2.9 | 3.94 | 4.45 | 4.49 | 0.16 | -0.16 | -0.02 | 0.14 | 0.14 | 0.14 | 0.00 | 0.01 | 0.01 | 2.072 | 0.034 | 0.99 | 12.2 |
| 3.0 | 3.96 | 4.48 | 4.53 | 0.17 | -0.17 | -0.01 | 0.11 | 0.13 | 0.12 | 0.00 | 0.01 | 0.00 | 2.080 | 0.029 | 0.88 | 12.3 |
| 3.1 | 4.04 | 4.54 | 4.61 | 0.17 | -0.17 | 0.00 | 0.10 | 0.10 | 0.11 | 0.00 | 0.01 | 0.01 | 2.097 | 0.025 | 0.79 | 12.5 |
| 3.2 | 4.09 | 4.62 | 4.68 | 0.18 | -0.18 | 0.00 | 0.13 | 0.12 | 0.14 | 0.00 | 0.02 | 0.02 | 2.113 | 0.030 | 0.99 | 12.8 |
| 3.3 | 4.13 | 4.67 | 4.73 | 0.19 | -0.19 | -0.01 | 0.15 | 0.14 | 0.17 | 0.00 | 0.01 | 0.02 | 2.124 | 0.036 | 1.19 | 12.9 |
| 3.4 | 4.16 | 4.73 | 4.78 | 0.18 | -0.19 | -0.02 | 0.15 | 0.14 | 0.18 | 0.01 | 0.01 | 0.02 | 2.135 | 0.037 | 1.27 | 13.1 |
| 3.5 | 4.21 | 4.80 | 4.83 | 0.18 | -0.20 | -0.03 | 0.15 | 0.13 | 0.18 | 0.00 | 0.02 | 0.02 | 2.148 | 0.036 | 1.28 | 13.3 |
| 3.6 | 4.26 | 4.88 | 4.91 | 0.19 | -0.21 | -0.03 | 0.14 | 0.13 | 0.17 | 0.00 | 0.02 | 0.01 | 2.164 | 0.034 | 1.24 | 13.5 |
| 3.7 | 4.33 | 4.98 | 5.01 | 0.20 | -0.22 | -0.03 | 0.14 | 0.13 | 0.16 | 0.00 | 0.01 | -0.01 | 2.185 | 0.033 | 1.22 | 13.8 |
| 3.8 | 4.41 | 5.10 | 5.14 | 0.20 | -0.23 | -0.02 | 0.14 | 0.13 | 0.16 | 0.00 | 0.01 | -0.02 | 2.209 | 0.032 | 1.24 | 14.2 |
| 3.9 | 4.50 | 5.25 | 5.26 | 0.21 | -0.23 | 0.00 | 0.13 | 0.12 | 0.17 | 0.00 | 0.01 | -0.03 | 2.237 | 0.031 | 1.23 | 14.6 |
| 4.0 | 4.63 | 5.47 | 5.46 | 0.22 | -0.24 | 0.03 | 0.14 | 0.16 | 0.16 | 0.00 | 0.01 | -0.03 | 2.278 | 0.033 | 1.33 | 15.2 |
| 4.1 | 4.76 | 5.71 | 5.73 | 0.24 | -0.25 | 0.08 | 0.21 | 0.27 | 0.25 | -0.01 | 0.01 | -0.02 | 2.324 | 0.052 | 2.17 | 15.8 |
| 4.2 | 4.86 | 5.91 | 5.92 | 0.26 | -0.25 | 0.11 | 0.25 | 0.49 | 0.45 | 0.02 | 0.01 | 0.08 | 2.361 | 0.084 | 3.58 | 16.4 |
| 4.3 | 5.02 | 6.02 | 6.07 | 0.26 | -0.26 | 0.06 | 0.28 | 0.67 | 0.57 | 0.00 | 0.04 | 0.13 | 2.391 | 0.106 | 4.64 | 16.9 |
| 4.4 | 5.25 | 6.19 | 6.39 | 0.29 | -0.32 | 0.05 | 0.37 | 0.89 | 0.77 | 0.05 | 0.03 | 0.19 | 2.442 | 0.138 | 6.17 | 17.6 |
| 4.5 | 5.55 | 6.28 | 6.60 | 0.23 | -0.32 | -0.04 | 0.58 | 1.13 | 1.22 | 0.03 | 0.00 | 0.26 | 2.486 | 0.196 | 8.94 | 18.4 |
| 4.6 | 5.69 | 6.40 | 6.61 | 0.28 | -0.35 | -0.15 | 1.07 | 1.35 | 1.70 | -0.03 | 0.02 | 0.26 | 2.511 | 0.274 | 12.76 | 19.0 |
| 4.7 | 5.45 | 6.64 | 6.40 | 0.38 | -0.41 | -0.22 | 1.42 | 1.62 | 2.11 | -0.01 | 0.01 | 0.20 | 2.507 | 0.343 | 16.33 | 19.2 |
| 4.8 | 5.27 | 6.78 | 6.15 | 0.45 | -0.49 | -0.21 | 1.44 | 2.37 | 2.20 | 0.12 | -0.06 | 0.28 | 2.496 | 0.401 | 19.51 | 19.3 |
| 4.9 | 5.40 | 6.23 | 6.23 | 0.35 | -0.47 | -0.54 | 1.49 | 2.97 | 2.31 | 0.24 | -0.19 | 0.35 | 2.482 | 0.454 | 22.57 | 19.5 |
| 5.0 | 5.42 | 5.76 | 6.19 | 0.22 | -0.35 | -0.79 | 1.79 | 2.93 | 2.67 | 0.17 | -0.22 | -0.01 | 2.458 | 0.501 | 25.38 | 19.4 |
| 5.1 | 5.30 | 5.70 | 5.97 | 0.33 | -0.38 | -0.69 | 2.02 | 2.93 | 2.80 | 0.10 | -0.13 | -0.39 | 2.437 | 0.530 | 27.42 | 19.3 |
| 5.2 | 5.20 | 5.65 | 6.12 | 0.34 | -0.48 | -0.46 | 2.12 | 3.14 | 2.91 | 0.21 | -0.24 | -0.51 | 2.444 | 0.557 | 29.37 | 19.6 |
| 5.3 | 5.22 | 5.30 | 6.15 | 0.26 | -0.37 | -0.34 | 2.36 | 3.45 | 3.53 | 0.23 | -0.35 | -0.57 | 2.442 | 0.637 | 34.20 | 20.2 |
| 5.4 | 4.98 | 5.04 | 5.66 | 0.27 | -0.29 | -0.28 | 2.66 | 3.33 | 4.03 | 0.16 | -0.31 | -0.67 | 2.391 | 0.699 | 38.26 | 20.1 |
| 5.5 | 4.67 | 4.87 | 5.01 | 0.29 | -0.27 | 0.02 | 2.73 | 3.46 | 4.23 | 0.22 | -0.34 | -0.87 | 2.326 | 0.747 | 41.63 | 19.9 |
| 5.6 | 4.46 | 4.59 | 4.50 | 0.24 | -0.18 | 0.39 | 2.68 | 3.30 | 3.90 | 0.17 | -0.27 | -0.60 | 2.248 | 0.733 | 41.59 | 19.0 |
| 5.7 | 4.36 | 4.75 | 4.50 | 0.35 | -0.30 | 0.30 | 2.65 | 3.19 | 3.79 | 0.18 | -0.19 | -0.29 | 2.247 | 0.714 | 41.28 | 18.7 |
| 5.8 | 4.27 | 4.75 | 4.23 | 0.29 | -0.31 | 0.17 | 2.62 | 3.50 | 3.81 | 0.29 | -0.37 | -0.31 | 2.228 | 0.743 | 43.67 | 18.7 |
| 5.9 | 4.27 | 4.47 | 4.15 | 0.26 | -0.17 | 0.17 | 2.61 | 3.69 | 3.61 | 0.22 | -0.34 | -0.33 | 2.204 | 0.749 | 44.81 | 18.6 |
| 6.0 | 4.23 | 4.08 | 4.06 | 0.28 | -0.13 | 0.19 | 2.72 | 3.73 | 3.76 | 0.24 | -0.31 | -0.43 | 2.176 | 0.782 | 47.55 | 18.7 |
| 6.1 | 4.10 | 3.79 | 3.71 | 0.33 | -0.09 | 0.40 | 2.72 | 3.41 | 3.55 | 0.20 | -0.19 | -0.42 | 2.110 | 0.765 | 47.27 | 17.8 |
| 6.2 | 4.20 | 3.97 | 3.87 | 0.41 | -0.19 | 0.46 | 2.72 | 3.15 | 3.31 | 0.31 | -0.09 | -0.26 | 2.128 | 0.718 | 45.14 | 17.4 |
| 6.3 | 4.13 | 4.10 | 3.92 | 0.36 | -0.38 | 0.42 | 3.03 | 3.30 | 3.42 | 0.42 | -0.14 | -0.13 | 2.149 | 0.756 | 48.27 | 18.0 |
| 6.4 | 3.87 | 3.98 | 3.85 | 0.27 | -0.36 | 0.34 | 3.08 | 3.37 | 3.45 | 0.45 | -0.36 | -0.16 | 2.122 | 0.777 | 50.40 | 17.9 |
| 6.5 | 3.76 | 4.03 | 3.84 | 0.24 | -0.22 | 0.42 | 3.13 | 3.39 | 3.46 | 0.45 | -0.37 | -0.20 | 2.119 | 0.785 | 51.71 | 18.0 |
| 6.6 | 3.52 | 3.91 | 3.78 | 0.19 | -0.17 | 0.53 | 3.21 | 3.60 | 3.55 | 0.47 | -0.34 | -0.11 | 2.100 | 0.822 | 54.98 | 18.3 |
| 6.7 | 3.26 | 3.72 | 3.66 | 0.16 | -0.13 | 0.54 | 3.11 | 3.56 | 3.57 | 0.47 | -0.27 | 0.05 | 2.058 | 0.830 | 56.35 | 18.0 |
| 6.8 | 3.13 | 3.68 | 3.62 | 0.10 | -0.19 | 0.45 | 2.94 | 3.58 | 3.51 | 0.47 | -0.20 | 0.16 | 2.037 | 0.821 | 56.57 | 17.6 |
| 6.9 | 3.11 | 3.58 | 3.67 | 0.08 | -0.29 | 0.37 | 2.80 | 3.60 | 3.61 | 0.43 | -0.22 | 0.16 | 2.032 | 0.822 | 57.46 | 17.5 |
| 7.0 | 3.14 | 3.50 | 3.57 | 0.07 | -0.32 | 0.37 | 2.73 | 3.66 | 3.76 | 0.42 | -0.29 | 0.19 | 2.025 | 0.835 | 59.24 | 17.6 |
| 7.1 | 3.11 | 3.32 | 3.41 | 0.08 | -0.33 | 0.29 | 2.79 | 3.66 | 3.86 | 0.42 | -0.34 | 0.26 | 2.004 | 0.857 | 61.68 | 17.7 |
| 7.2 | 3.01 | 3.26 | 3.22 | 0.06 | -0.33 | 0.20 | 2.73 | 3.53 | 3.90 | 0.43 | -0.42 | 0.23 | 1.975 | 0.857 | 62.54 | 17.4 |
| 7.3 | 2.94 | 3.35 | 3.02 | 0.04 | -0.24 | 0.19 | 2.71 | 3.61 | 3.88 | 0.45 | -0.50 | 0.19 | 1.963 | 0.866 | 64.04 | 17.5 |
| 7.4 | 2.84 | 3.15 | 2.86 | -0.03 | -0.18 | 0.15 | 2.56 | 3.75 | 3.77 | 0.42 | -0.43 | 0.18 | 1.926 | 0.872 | 65.38 | 17.2 |
| 7.5 | 2.92 | 2.96 | 2.80 | 0.00 | -0.23 | 0.15 | 2.44 | 3.64 | 3.67 | 0.36 | -0.43 | 0.11 | 1.903 | 0.854 | 64.89 | 16.8 |
| 7.6 | 2.92 | 2.99 | 2.79 | 0.05 | -0.24 | 0.22 | 2.42 | 3.54 | 3.60 | 0.37 | -0.51 | 0.10 | 1.899 | 0.840 | 64.67 | 16.5 |
| 7.7 | 2.92 | 2.97 | 2.78 | 0.06 | -0.16 | 0.23 | 2.31 | 3.63 | 3.67 | 0.44 | -0.59 | 0.16 | 1.897 | 0.844 | 65.88 | 16.6 |
| 7.8 | 3.05 | 2.82 | 2.56 | 0.01 | -0.03 | 0.20 | 2.21 | 3.69 | 3.72 | 0.47 | -0.59 | 0.21 | 1.880 | 0.852 | 67.39 | 16.7 |
| 7.9 | 3.16 | 2.61 | 2.40 | -0.04 | 0.03 | 0.15 | 2.24 | 3.57 | 3.50 | 0.49 | -0.44 | 0.17 | 1.851 | 0.838 | 67.12 | 16.4 |
| 8.0 | 3.23 | 2.65 | 2.47 | -0.08 | -0.08 | 0.22 | 2.23 | 3.40 | 3.35 | 0.46 | -0.40 | 0.13 | 1.853 | 0.808 | 65.52 | 15.9 |
| 8.1 | 3.34 | 2.69 | 2.50 | -0.11 | -0.10 | 0.27 | 2.26 | 3.40 | 3.33 | 0.47 | -0.46 | 0.18 | 1.867 | 0.802 | 65.87 | 16.0 |
| 8.2 | 3.42 | 2.66 | 2.52 | -0.16 | -0.11 | 0.29 | 2.29 | 3.42 | 3.32 | 0.44 | -0.47 | 0.26 | 1.873 | 0.803 | 66.77 | 16.1 |
| 8.3 | 3.58 | 2.66 | 2.50 | -0.16 | -0.10 | 0.28 | 2.29 | 3.31 | 3.28 | 0.40 | -0.52 | 0.32 | 1.881 | 0.788 | 66.25 | 15.9 |
| 8.4 | 3.84 | 2.82 | 2.58 | -0.13 | -0.08 | 0.24 | 2.46 | 3.43 | 3.27 | 0.38 | -0.54 | 0.43 | 1.926 | 0.792 | 67.46 | 16.4 |
| 8.5 | 3.98 | 2.71 | 2.61 | -0.13 | -0.09 | 0.17 | 2.87 | 3.55 | 3.35 | 0.45 | -0.59 | 0.45 | 1.949 | 0.835 | 71.94 | 17.2 |
| 8.6 | 3.77 | 2.65 | 2.58 | -0.22 | -0.01 | 0.15 | 3.22 | 3.65 | 3.50 | 0.43 | -0.67 | 0.54 | 1.947 | 0.888 | 77.36 | 17.9 |
| 8.7 | 3.61 | 2.45 | 2.36 | -0.19 | 0.06 | -0.01 | 3.29 | 3.62 | 3.52 | 0.41 | -0.63 | 0.62 | 1.908 | 0.912 | 80.40 | 18.0 |
| 8.8 | 3.57 | 2.49 | 2.33 | -0.23 | 0.04 | -0.18 | 3.45 | 3.53 | 3.34 | 0.47 | -0.63 | 0.57 | 1.901 | 0.904 | 80.67 | 17.8 |
| 8.9 | 3.43 | 2.53 | 2.49 | -0.32 | 0.04 | -0.25 | 3.63 | 3.65 | 3.35 | 0.48 | -0.70 | 0.48 | 1.916 | 0.925 | 83.42 | 18.3 |
| 9.0 | 3.27 | 2.39 | 2.45 | -0.45 | 0.13 | -0.33 | 3.71 | 3.75 | 3.52 | 0.42 | -0.79 | 0.42 | 1.904 | 0.960 | 87.61 | 18.9 |
| 9.1 | 3.28 | 2.29 | 2.39 | -0.49 | 0.19 | -0.36 | 3.87 | 3.73 | 3.56 | 0.26 | -0.84 | 0.29 | 1.901 | 0.979 | 90.31 | 19.2 |
| 9.2 | 2.95 | 2.24 | 2.30 | -0.39 | 0.41 | -0.32 | 4.28 | 3.72 | 3.63 | 0.18 | -0.97 | 0.25 | 1.885 | 1.029 | 95.92 | 19.9 |
| 9.3 | 2.39 | 2.22 | 2.25 | -0.38 | 0.68 | -0.37 | 4.17 | 3.77 | 3.63 | 0.23 | -0.88 | 0.23 | 1.839 | 1.048 | 98.81 | 20.2 |
| 9.4 | 2.30 | 2.14 | 2.22 | -0.45 | 0.89 | -0.42 | 3.89 | 3.85 | 3.68 | 0.21 | -0.71 | 0.11 | 1.820 | 1.046 | 99.68 | 20.3 |
| 9.5 | 2.25 | 1.98 | 2.17 | -0.50 | 1.00 | -0.36 | 3.88 | 3.93 | 3.78 | 0.06 | -0.40 | -0.02 | 1.810 | 1.068 | 102.79 | 20.7 |
| 9.6 | 2.19 | 1.88 | 2.03 | -0.36 | 0.93 | -0.23 | 3.87 | 3.84 | 3.89 | -0.07 | -0.10 | -0.06 | 1.789 | 1.081 | 105.22 | 20.6 |
| 9.7 | 2.03 | 1.85 | 1.85 | -0.19 | 0.69 | -0.14 | 3.98 | 3.96 | 3.93 | -0.02 | 0.07 | 0.01 | 1.775 | 1.114 | 109.51 | 20.9 |
| 9.8 | 1.78 | 1.63 | 1.69 | -0.21 | 0.53 | -0.19 | 3.91 | 3.98 | 3.93 | 0.11 | -0.01 | 0.09 | 1.730 | 1.137 | 112.98 | 21.1 |
| 9.9 | 1.69 | 1.49 | 1.48 | -0.28 | 0.58 | -0.25 | 3.80 | 3.97 | 3.88 | 0.10 | -0.02 | 0.03 | 1.694 | 1.146 | 115.02 | 21.3 |
| 10.0 | 1.53 | 1.31 | 1.42 | -0.28 | 0.55 | -0.25 | 3.84 | 3.90 | 3.69 | 0.07 | 0.10 | -0.02 | 1.656 | 1.150 | 116.52 | 21.2 |
| 10.1 | 1.26 | 1.18 | 1.45 | -0.29 | 0.43 | -0.21 | 3.66 | 3.81 | 3.70 | 0.05 | 0.15 | -0.10 | 1.619 | 1.151 | 117.78 | 21.1 |
| 10.2 | 1.23 | 1.12 | 1.37 | -0.25 | 0.34 | -0.11 | 3.40 | 3.65 | 3.76 | 0.01 | 0.14 | -0.11 | 1.588 | 1.134 | 117.20 | 20.6 |
| 10.3 | 1.26 | 1.15 | 1.23 | -0.22 | 0.28 | -0.03 | 3.26 | 3.66 | 3.74 | 0.05 | 0.12 | -0.07 | 1.577 | 1.128 | 117.71 | 20.3 |
| 10.4 | 1.31 | 1.02 | 1.13 | -0.27 | 0.20 | 0.00 | 3.21 | 3.70 | 3.74 | 0.08 | 0.08 | 0.05 | 1.563 | 1.135 | 119.68 | 20.5 |
| 10.5 | 1.27 | 0.82 | 0.94 | -0.30 | 0.20 | -0.13 | 3.19 | 3.61 | 3.69 | 0.03 | -0.01 | 0.13 | 1.524 | 1.147 | 122.05 | 20.8 |
| 10.6 | 1.24 | 0.81 | 0.88 | -0.30 | 0.25 | -0.19 | 3.08 | 3.44 | 3.56 | -0.01 | -0.03 | 0.01 | 1.496 | 1.123 | 120.63 | 20.3 |
| 10.7 | 1.31 | 0.74 | 0.76 | -0.28 | 0.29 | -0.13 | 3.03 | 3.44 | 3.52 | -0.07 | -0.01 | 0.01 | 1.483 | 1.123 | 121.79 | 20.3 |
| 10.8 | 1.32 | 0.64 | 0.70 | -0.22 | 0.27 | -0.15 | 3.07 | 3.31 | 3.36 | -0.09 | 0.04 | 0.00 | 1.459 | 1.114 | 121.96 | 20.2 |
| 10.9 | 1.22 | 0.64 | 0.70 | -0.20 | 0.23 | -0.12 | 3.07 | 3.21 | 3.30 | -0.08 | 0.03 | 0.03 | 1.443 | 1.107 | 122.30 | 20.0 |
| 11.0 | 1.22 | 0.62 | 0.66 | -0.18 | 0.25 | -0.22 | 2.95 | 3.17 | 3.26 | -0.08 | 0.01 | 0.06 | 1.426 | 1.096 | 122.16 | 19.8 |
| 11.1 | 1.32 | 0.59 | 0.61 | -0.18 | 0.25 | -0.26 | 2.99 | 3.11 | 3.23 | -0.08 | 0.05 | -0.06 | 1.425 | 1.091 | 122.78 | 19.8 |
| 11.2 | 1.25 | 0.53 | 0.50 | -0.16 | 0.22 | -0.18 | 3.08 | 3.09 | 3.17 | -0.11 | 0.07 | -0.12 | 1.408 | 1.106 | 125.54 | 20.1 |
| 11.3 | 1.15 | 0.46 | 0.46 | -0.13 | 0.18 | -0.15 | 3.07 | 2.99 | 3.02 | -0.11 | 0.09 | -0.11 | 1.378 | 1.098 | 125.81 | 20.0 |
| 11.4 | 1.07 | 0.45 | 0.51 | -0.09 | 0.15 | -0.13 | 3.05 | 2.93 | 2.98 | -0.12 | 0.06 | -0.13 | 1.367 | 1.092 | 126.18 | 19.8 |
| 11.5 | 1.03 | 0.38 | 0.45 | -0.06 | 0.15 | -0.09 | 2.97 | 2.90 | 2.97 | -0.11 | 0.05 | -0.13 | 1.347 | 1.094 | 127.48 | 19.9 |
| 12.0 | 0.76 | 0.43 | 0.29 | -0.01 | 0.04 | -0.08 | 3.16 | 2.51 | 2.61 | 0.14 | -0.02 | -0.10 | 1.283 | 1.076 | 130.82 | 19.5 |
| 12.5 | 0.19 | 0.33 | 0.25 | -0.26 | 0.20 | -0.05 | 2.67 | 2.25 | 2.22 | 0.03 | -0.06 | -0.09 | 1.152 | 1.033 | 130.88 | 19.2 |
| 13.0 | 0.20 | 0.37 | 0.35 | -0.14 | 0.18 | -0.01 | 2.06 | 1.93 | 1.87 | -0.11 | 0.02 | -0.08 | 1.069 | 0.914 | 120.44 | 16.6 |
| 13.5 | 0.44 | 0.51 | 0.48 | -0.04 | 0.13 | 0.00 | 1.81 | 1.77 | 1.78 | -0.05 | 0.06 | -0.14 | 1.078 | 0.828 | 113.26 | 13.9 |
| 14.0 | 0.50 | 0.65 | 0.52 | -0.02 | 0.06 | 0.10 | 1.67 | 1.66 | 1.71 | -0.02 | 0.08 | -0.10 | 1.079 | 0.780 | 110.67 | 12.5 |
| 14.5 | 0.69 | 0.78 | 0.68 | -0.02 | 0.01 | 0.16 | 1.69 | 1.84 | 1.72 | -0.01 | 0.02 | 0.07 | 1.142 | 0.766 | 112.63 | 11.8 |
| 15.0 | 0.66 | 0.53 | 0.55 | -0.01 | 0.06 | -0.02 | 1.65 | 1.85 | 1.71 | 0.00 | -0.01 | 0.12 | 1.098 | 0.791 | 120.27 | 12.6 |
| 15.5 | 0.66 | 0.52 | 0.61 | 0.00 | 0.01 | -0.06 | 1.65 | 1.69 | 1.69 | 0.01 | 0.04 | 0.04 | 1.090 | 0.769 | 120.79 | 12.1 |
| 16.0 | 0.52 | 0.43 | 0.47 | -0.05 | 0.04 | -0.09 | 1.60 | 1.66 | 1.71 | 0.01 | 0.03 | -0.05 | 1.049 | 0.790 | 128.18 | 13.1 |
| 16.5 | 0.54 | 0.38 | 0.44 | -0.03 | 0.01 | 0.01 | 1.53 | 1.48 | 1.54 | 0.03 | -0.01 | -0.09 | 1.010 | 0.752 | 125.80 | 12.3 |
| 17.0 | 0.47 | 0.40 | 0.39 | -0.06 | 0.02 | 0.05 | 1.43 | 1.36 | 1.40 | 0.02 | -0.03 | -0.01 | 0.969 | 0.720 | 124.10 | 11.9 |
| 17.5 | 0.52 | 0.44 | 0.43 | -0.06 | 0.07 | -0.02 | 1.36 | 1.30 | 1.35 | 0.02 | -0.03 | -0.02 | 0.970 | 0.690 | 122.40 | 11.0 |
| 18.0 | 0.50 | 0.45 | 0.48 | -0.06 | 0.07 | 0.04 | 1.24 | 1.23 | 1.27 | -0.01 | 0.00 | -0.05 | 0.952 | 0.655 | 119.50 | 10.2 |
| 18.5 | 0.57 | 0.51 | 0.45 | -0.08 | 0.08 | 0.05 | 1.19 | 1.19 | 1.27 | -0.01 | 0.01 | -0.05 | 0.956 | 0.636 | 119.17 | 9.7 |
| 19.0 | 0.60 | 0.53 | 0.42 | -0.05 | 0.08 | 0.07 | 1.19 | 1.23 | 1.18 | -0.01 | 0.01 | -0.02 | 0.955 | 0.627 | 120.82 | 9.5 |
| 19.5 | 0.63 | 0.52 | 0.49 | -0.06 | 0.07 | 0.08 | 1.13 | 1.12 | 1.08 | -0.02 | 0.04 | 0.04 | 0.944 | 0.589 | 116.36 | 8.6 |
| 20.0 | 0.63 | 0.54 | 0.51 | -0.08 | 0.06 | 0.02 | 1.12 | 1.12 | 1.08 | -0.02 | 0.06 | 0.08 | 0.949 | 0.584 | 118.44 | 8.4 |
| 20.5 | 0.70 | 0.54 | 0.56 | -0.08 | 0.05 | -0.03 | 1.13 | 1.07 | 1.03 | -0.05 | 0.04 | 0.05 | 0.957 | 0.561 | 116.65 | 7.8 |
| 21.0 | 0.68 | 0.59 | 0.57 | -0.05 | 0.05 | -0.02 | 1.08 | 1.02 | 0.99 | -0.05 | 0.08 | 0.00 | 0.953 | 0.541 | 115.08 | 7.2 |
| 21.5 | 0.76 | 0.69 | 0.68 | -0.05 | 0.04 | 0.00 | 1.09 | 1.00 | 0.95 | -0.10 | 0.09 | -0.01 | 0.988 | 0.514 | 111.99 | 6.3 |
| 22.0 | 0.80 | 0.81 | 0.80 | 0.02 | -0.01 | 0.03 | 1.12 | 1.05 | 1.01 | -0.08 | 0.06 | 0.01 | 1.033 | 0.513 | 114.46 | 6.0 |
| 22.5 | 0.86 | 0.90 | 0.91 | 0.01 | -0.05 | 0.06 | 1.33 | 1.16 | 1.20 | -0.07 | 0.12 | -0.01 | 1.099 | 0.560 | 127.70 | 6.9 |
| 23.0 | 0.73 | 0.92 | 0.84 | 0.02 | -0.07 | 0.15 | 1.50 | 1.49 | 1.46 | -0.11 | -0.01 | 0.03 | 1.125 | 0.658 | 153.50 | 9.2 |
| 23.5 | 0.57 | 0.61 | 0.65 | 0.12 | -0.01 | 0.05 | 1.45 | 1.53 | 1.44 | -0.07 | -0.07 | 0.20 | 1.050 | 0.702 | 167.22 | 10.5 |
| 24.0 | 0.49 | 0.48 | 0.55 | 0.04 | 0.03 | -0.13 | 1.53 | 1.78 | 1.63 | 0.09 | 0.02 | 0.14 | 1.055 | 0.780 | 189.70 | 12.7 |

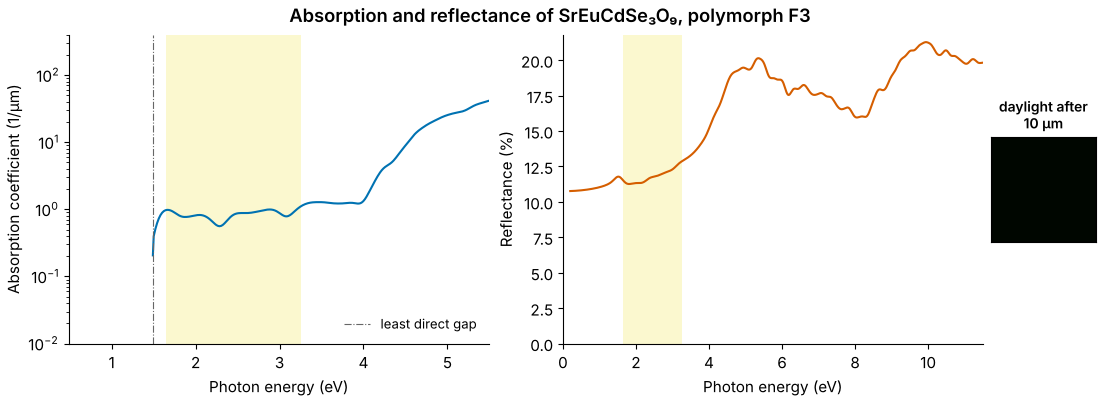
Ordering F3-1 (P1). The absorption coefficient of the mean permittivity (left), and the reflectance face on as a mean over polarisations, smoothed by 0.05 eV (middle), moved down by 0.02 eV to HSE06's gap. Yellow marks the visible range. The square is the colour of daylight after 10 µm of the crystal, with no loss to reflection.

Daylight that has passed 10 µm of the crystal has the CIELAB coordinates L* 1, a* -2, b* 2, which is black. With no shift it has L* 1, a* -2, b* 2, which is black. Daylight and the eye are the CIE's standards, D65 and the observer of 1931.

These are the most prominent peaks of the mean ε₂ between bands below 11 eV, after smoothing by 0.1 eV. The shares are those of the transitions within 0.25 eV of each, by the shells on which they start and end.

| Energy (eV) | ε₂ | Largest shares |
| --- | --- | --- |
| 6.64 | 3.40 | O p → O p 27% and O p → Se p 23% |
| 9.74 | 3.92 | O p → O p 20%, O p → Se p 15% and O p → Sr d 13% |

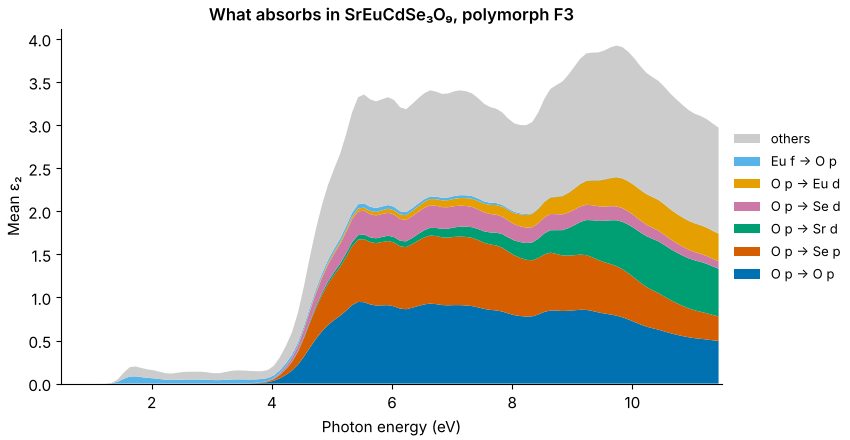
Ordering F3-1 (P1). The mean ε₂, moved down by 0.02 eV to HSE06's gap, smoothed by 0.1 eV and split by the shells on which its transitions start and end. The shares are those at the coarser mesh's points, by the states' weights in the atoms' spheres.

#### Energy loss and films

A fast electron loses energy in proportion to −Im(1/ε), which peaks at a plasmon, where ε₁ passes through zero. A peak at which ε₁ stays far from zero comes from transitions between bands, and the main plasmon can lie above the range shown. Local fields, which are left out, move such peaks, and transitions above 30 eV count here only by their static part.

A free-standing film of thickness d passes the share |(1 − r²) e^(iδ) / (1 − r² e^(2iδ))|² of the light, with r = (√ε − 1)/(√ε + 1) and δ = 2π √ε d/λ. The table gives it in %, for the mean permittivity.

| Wavelength (nm) | 50 nm | 200 nm | 1000 nm |
| --- | --- | --- | --- |
| 193 | 6.1 | 0.0 | 0.0 |
| 248 | 21.1 | 0.4 | 0.0 |
| 355 | 58.5 | 48.7 | 22.2 |
| 405 | 58.9 | 80.0 | 33.0 |
| 486 | 61.2 | 60.3 | 29.5 |
| 589 | 66.3 | 58.5 | 37.5 |
| 656 | 68.9 | 68.0 | 38.8 |
| 1064 | 85.0 | 78.3 | 79.9 |
| 1550 | 92.2 | 64.5 | 65.4 |
| 2500 | 96.8 | 72.3 | 66.4 |

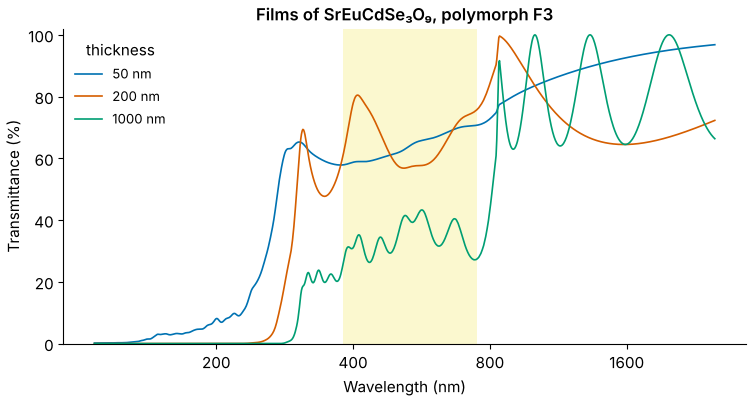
Ordering F3-1 (P1). The transmittance of free-standing films of fine grains, with their interference fringes, moved down by 0.02 eV to HSE06's gap. Yellow marks the visible range.

#### Refractive index

Under the gap the principal indices are the roots of the tensor's eigenvalues, and the birefringence is the greatest less the least. The lattice's part, which lowers the index in the infrared, is left out.

| Wavelength (nm) | Least | Middle | Greatest | Mean | Birefringence |
| --- | --- | --- | --- | --- | --- |
| 1064 | 1.923 | 2.028 | 2.061 | 2.004 | 0.138 |
| 1550 | 1.906 | 2.013 | 2.043 | 1.987 | 0.137 |
| 2500 | 1.899 | 2.006 | 2.035 | 1.980 | 0.136 |
| 5000 | 1.896 | 2.003 | 2.032 | 1.977 | 0.136 |

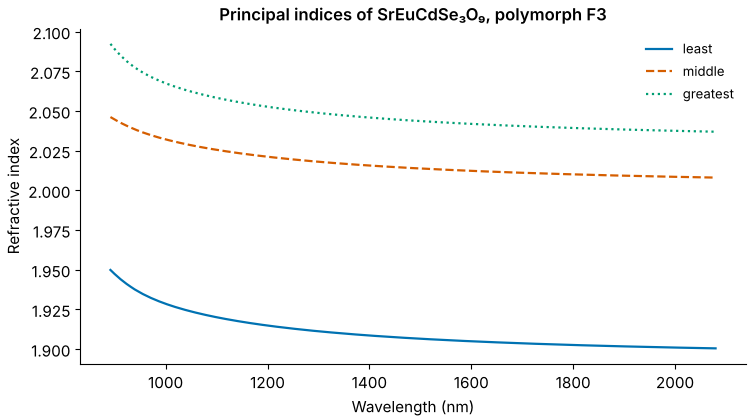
Ordering F3-1 (P1). The three principal refractive indices where the crystal doesn't absorb by direct transitions, moved down by 0.02 eV to HSE06's gap. The lattice's part is left out.

Up to 1.12 eV the mean permittivity fits Sellmeier's form n² = 3.5173 + 0.3899 λ²/(λ² − 0.24900), with λ in µm, and misses by 1.4e-04 as a root mean square. From it come the group index, n − λ dn/dλ, and the dispersion of the group velocity, λ³/(2πc²) d²n/dλ². The lattice's part, which turns the dispersion negative in the infrared, is left out.

| Wavelength (nm) | Index | Group index | Dispersion (fs²/mm) |
| --- | --- | --- | --- |
| 1550 | 1.988 | 2.013 | 240 |
| 2500 | 1.981 | 1.989 | 119 |

#### As a solar absorber

A film of thickness d with a mirror behind it absorbs the share 1 − exp(−2αd) of each energy in the standard spectrum AM1.5G (ASTM G173, 1000 W/m²), which gives its short-circuit current J. Its dark current is taken as the emission of a perfect absorber with its gap of 1.4855 eV, without spin–orbit coupling, at 300 K: J₀ = 2πq (kT)³ (x² + 2x + 2) exp(−x)/(h³c²) = 1.04e-19 mA/cm², with q the electron's charge and x the gap over kT. So a weak edge lowers the current, and isn't allowed to raise the open-circuit voltage, V = kT ln(J/J₀ + 1)/q. The efficiency is the greatest power on the diode's curve, J × V × the fill factor, over the sunlight's. All the sunlight above the gap would give 29.5 mA/cm² and 32.3%, which is Shockley and Queisser's limit. Defects, reflection and transport are left out.

| Thickness (nm) | J (mA/cm²) | Share of the light above the gap (%) | V (V) | Fill factor | Efficiency (%) |
| --- | --- | --- | --- | --- | --- |
| 50 | 2.28 | 8 | 1.151 | 0.894 | 2.4 |
| 100 | 4.39 | 15 | 1.168 | 0.895 | 4.6 |
| 200 | 8.09 | 27 | 1.184 | 0.897 | 8.6 |
| 500 | 16.15 | 55 | 1.202 | 0.898 | 17.4 |
| 1000 | 23.24 | 79 | 1.211 | 0.898 | 25.3 |
| 2000 | 27.91 | 95 | 1.216 | 0.899 | 30.5 |
| 5000 | 29.28 | 99 | 1.217 | 0.899 | 32.0 |

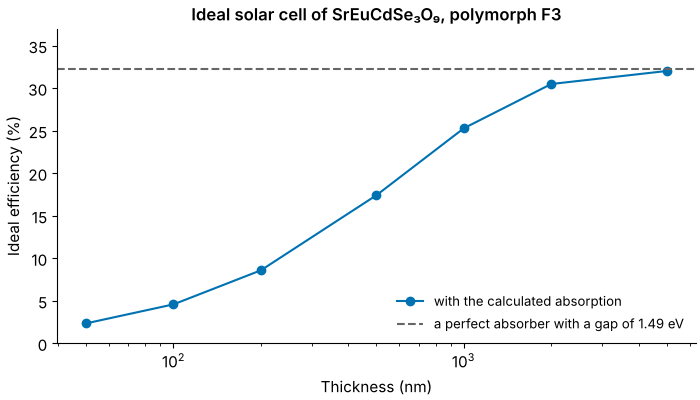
Ordering F3-1 (P1). An ideal solar cell's efficiency against the film's thickness, with two passes of the light and a perfect absorber's dark current.

#### Error bars

Each value was found again from the coarser mesh's spectrum, and with the gap raised by its own error bar. Its error bar is the root of the sum of the two changes' squares. That covers the sampling of the Brillouin zone alone, and not along a₃, where both meshes have the same count. The last column has each value with r²SCAN+rVV10+U's own gap. Neither covers excitons, local fields or the lattice's motion.

|  | Finer mesh | Coarser mesh | Gap raised by its error bar | ± | Shifted by 0.94 eV | With no shift |
| --- | --- | --- | --- | --- | --- | --- |
| Mean electronic permittivity after the shift | 3.907 | 3.906 | 3.875 | 0.032 | 3.604 | 3.901 |
| Least principal permittivity | 3.589 | 3.590 | 3.562 | 0.028 | 3.326 | 3.585 |
| Greatest principal permittivity | 4.123 | 4.122 | 4.087 | 0.035 | 3.790 | 4.115 |
| Mean index at 1064 nm | 2.0038 | 2.0034 | 1.9927 | 0.0110 | 1.9113 | 2.0017 |
| Birefringence at 1064 nm without local fields | 0.1385 | 0.1379 | 0.1371 | 0.0015 | 0.1252 | 0.1382 |
| Energy at which absorption first reaches 1 per µm (eV) | 3.206 | 1.998 | 1.714 | 1.920 | 2.493 | 2.883 |
| Absorption 0.5 eV above the least direct gap (1/µm) | 0.81 | 0.98 | 0.85 | 0.18 | 1.22 | 0.82 |
| Absorption 1 eV above the least direct gap (1/µm) | 0.87 | 0.76 | 0.90 | 0.12 | 1.22 | 0.87 |
| Ideal solar efficiency of a 500 nm film (%) | 17.42 | 17.30 | 17.25 | 0.20 | 9.43 | 17.39 |
| Ideal solar efficiency of a 2 µm film (%) | 30.49 | 30.28 | 29.52 | 1.00 | 13.37 | 30.32 |
| Solar limit of a perfect absorber with the same gap (%) | 32.25 | 32.25 | 31.02 | 1.23 | 13.70 | 32.06 |
| Reflectance at 589 nm (%) | 11.32 | 11.21 | 11.27 | 0.12 | 10.39 | 11.31 |

The error bar of HSE06's gaps is the 0.0883 eV between its two meshes, and covers the mesh alone.

### Means over the orderings

The weights are scaled to add to one: 0.599 and 0.401. The spread is the weighted standard deviation, and the error bar is the weighted mean of the orderings' own.

|  | F3-27 (P1) | F3-1 (P1) | Weighted mean | Spread |
| --- | --- | --- | --- | --- |
| Gap in r²SCAN+rVV10+U (eV) | 1.61 | 1.50 | 1.57 | 0.05 |
| Least direct gap in r²SCAN+rVV10+U (eV) | 1.61 | 1.51 | 1.57 | 0.05 |
| Gap in HSE06 (eV) | 1.55 | 1.49 | 1.53 ± 0.06 | 0.03 |
| Least direct gap after the shift (eV) | 1.55 | 1.49 | 1.53 ± 0.06 | 0.03 |
| Change of the gap by spin–orbit coupling (eV) | -0.21 | -0.23 | -0.22 | 0.01 |
| Gap in HSE06 with r²SCAN+U's spin–orbit change (eV) | 1.34 | 1.25 | 1.31 ± 0.06 | 0.04 |
| Mean electronic permittivity after the shift | 3.90 | 3.91 | 3.90 ± 0.02 | 0.00 |
| Most that the missing bands could add to it, by the sum rule | 0.47 | 0.47 | 0.47 | 0.00 |
| Least principal permittivity | 3.58 | 3.59 | 3.58 ± 0.02 | 0.00 |
| Greatest principal permittivity | 4.11 | 4.12 | 4.12 ± 0.02 | 0.01 |
| Mean permittivity with no shift | 3.88 | 3.90 | 3.89 | 0.01 |
| Mean index at 1064 nm | 2.000 | 2.004 | 2.001 ± 0.007 | 0.002 |
| Birefringence at 1064 nm without local fields | 0.138 | 0.138 | 0.138 ± 0.001 | 0.000 |
| Energy at which absorption first reaches 1 per µm (eV) | 1.73 | 3.21 | 2.32 ± 0.79 | 0.73 |
| Absorption 0.5 eV above the least direct gap (1/µm) | 0.9 | 0.8 | 0.8 ± 0.2 | 0.0 |
| Absorption 1 eV above the least direct gap (1/µm) | 0.8 | 0.9 | 0.8 ± 0.1 | 0.0 |
| Ideal solar efficiency of a 500 nm film (%) | 16.9 | 17.4 | 17.1 ± 0.3 | 0.2 |
| Ideal solar efficiency of a 2 µm film (%) | 29.6 | 30.5 | 29.9 ± 0.8 | 0.4 |
| Solar limit of a perfect absorber with the same gap (%) | 31.4 | 32.3 | 31.7 ± 0.9 | 0.4 |
| Reflectance at 589 nm (%) | 11.2 | 11.3 | 11.2 ± 0.1 | 0.1 |

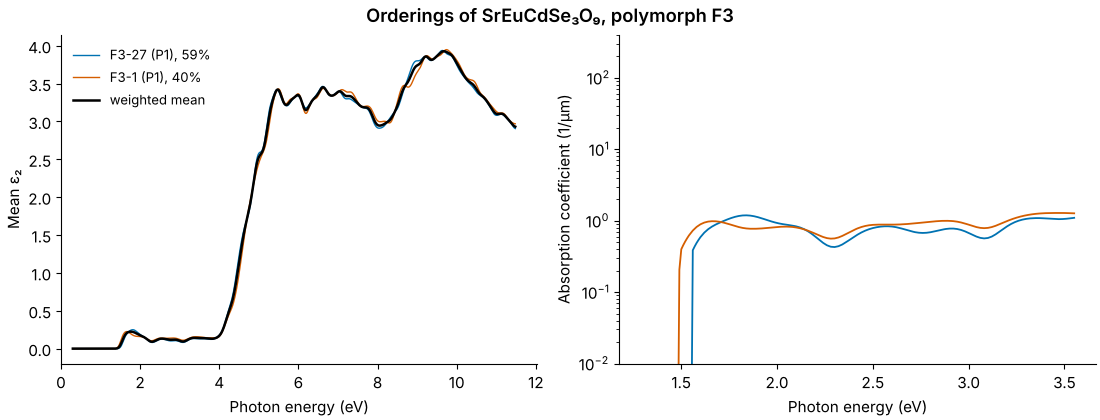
The mean ε₂ of each ordering, with the weight that it stands for at 300 K, and their weighted mean, smoothed by 0.05 eV (left), and each one's absorption near its edge (right). Any shift is each ordering's own.

### Limits

The filling of the f shell comes from one start, and other fillings weren't searched here.

The shift rests on HSE06. Another hybrid can give another gap, which the error bars don't cover.

Local fields differ between the axes, so they can change the birefringence by far more than its error bar here. A self-consistent response to a field includes them, and this spectrum doesn't.

Gaussians at a few k-points give the absorption just above the edge as separate bumps, and what they spill under the least direct gap is cut from ε₂ but kept in ε₁. So the onset and any thin film's efficiency are rough.

Transitions within an open shell (d–d or f–f), which are weak but can set a crystal's colour, aren't described by independent electrons. Nor are the multiplets and the pull of a hole left in such a shell, so an edge that starts on one is rough.



Further known sources of error: the limited number of empty bands.

## Carrier masses

The bands are VASP's, in r²SCAN, with a Hubbard U where the polymorph has one.

### Carrier masses of SrEuCdSe3O9 (F3)

The values are means over the orderings F3-1 (40%) and F3-27 (59%), by the shares that they stand for at 300 K. The other 1% of the polymorph is left out, and may differ. Each is treated as a perfect crystal, so the scattering by disorder among them is left out.

### Ordering F3-1

#### The bands

The cell, in Å, is the one relaxed in r²SCAN+rVV10, with 60 atoms. Tensors below are in its Cartesian frame, directions in square brackets are the nearest short multiples of its vectors, within 8°, and k-points are fractions of its reciprocal vectors.

```
    6.5530     0.0159     0.0093
   -1.3400     6.8657    -0.0062
   -0.6857    -0.8084    19.4549
```

The density was found in r²SCAN+U without spin–orbit coupling, in VASP, with plane waves to 500 eV on a 4×4×2 mesh. rVV10, which serves the forces, is left out. U − J is 5.8 eV on Eu f, as fixed by matching HSE06's gap in this compound. The moments were started parallel, as in the lowest of the calculated orders that fit this cell, though those were compared in another arrangement of the atoms, and the cell ended with 28.0 μB. That state is kept at every temperature. That parts the two spins' edges by over 1.2 eV for holes and 28 meV for electrons. Once heat disorders the moments both spins would count alike, which can double a band's effective density of states and add up to (k/e) ln 2 to the size of its Seebeck coefficient.

VASP printed these iterations, with the energy, its change and the residuals:

```
       N       E                     dE             d eps       ncg     rms          rms(c)
DAV:   1     0.575076787834E+04    0.57508E+04   -0.19556E+05 25200   0.157E+03
DAV:   2     0.291131852635E+03   -0.54596E+04   -0.49038E+04 32370   0.640E+02
DAV:   3    -0.866329073534E+03   -0.11575E+04   -0.10997E+04 39360   0.283E+02
DAV:   4    -0.970089725321E+03   -0.10376E+03   -0.10096E+03 41205   0.907E+01
DAV:   5    -0.976412616720E+03   -0.63229E+01   -0.62238E+01 42495   0.232E+01
DAV:   6    -0.976890035942E+03   -0.47742E+00   -0.47452E+00 44175   0.586E+00    0.835E+01
DAV:   7    -0.815979309720E+03    0.16091E+03   -0.45604E+01 35745   0.265E+01    0.546E+01
DAV:   8    -0.803712655166E+03    0.12267E+02   -0.10568E+02 39870   0.296E+01    0.453E+01
DAV:   9    -0.805810846388E+03   -0.20982E+01   -0.14289E+01 40380   0.987E+00    0.407E+01
DAV:  10    -0.805645817246E+03    0.16503E+00   -0.16492E+00 41070   0.552E+00    0.363E+01
DAV:  11    -0.806066186835E+03   -0.42037E+00   -0.45335E+00 37395   0.109E+01    0.273E+01
DAV:  12    -0.806244234830E+03   -0.17805E+00   -0.18480E+00 41115   0.435E+00    0.178E+01
DAV:  13    -0.805837789661E+03    0.40645E+00   -0.10600E+00 42825   0.413E+00    0.566E+00
DAV:  14    -0.805839830011E+03   -0.20403E-02   -0.30016E-01 41535   0.144E+00    0.455E+00
DAV:  15    -0.805834954412E+03    0.48756E-02   -0.19591E-01 40830   0.169E+00    0.230E+00
DAV:  16    -0.805836820279E+03   -0.18659E-02   -0.80944E-02 47895   0.834E-01    0.133E+00
DAV:  17    -0.805838743747E+03   -0.19235E-02   -0.39908E-02 47415   0.512E-01    0.117E+00
DAV:  18    -0.805837525035E+03    0.12187E-02   -0.21522E-02 47535   0.461E-01    0.309E-01
DAV:  19    -0.805837068382E+03    0.45665E-03   -0.12685E-02 46275   0.376E-01    0.286E-01
DAV:  20    -0.805836926401E+03    0.14198E-03   -0.82996E-03 46875   0.267E-01    0.156E-01
DAV:  21    -0.805836573929E+03    0.35247E-03   -0.42670E-03 39825   0.249E-01    0.175E-01
DAV:  22    -0.805836236819E+03    0.33711E-03   -0.26445E-03 35835   0.258E-01    0.799E-02
DAV:  23    -0.805836418411E+03   -0.18159E-03   -0.30183E-03 43245   0.146E-01    0.848E-02
DAV:  24    -0.805836496376E+03   -0.77964E-04   -0.11624E-03 24000   0.824E-02    0.978E-02
DAV:  25    -0.805836532660E+03   -0.36284E-04   -0.61280E-04 19755   0.749E-02    0.348E-02
DAV:  26    -0.805836567055E+03   -0.34395E-04   -0.41690E-04 18780   0.522E-02    0.211E-02
DAV:  27    -0.805836594092E+03   -0.27037E-04   -0.26417E-04 18435   0.475E-02    0.118E-02
DAV:  28    -0.805836618749E+03   -0.24657E-04   -0.18636E-04 17535   0.354E-02    0.774E-03
DAV:  29    -0.805836631164E+03   -0.12415E-04   -0.11704E-04 17205   0.335E-02    0.107E-02
DAV:  30    -0.805836639516E+03   -0.83518E-05   -0.77064E-05 16815   0.248E-02
   1 F= -.80583664E+03 E0= -.80583664E+03  d E =-.123771E-35  mag=    28.0000
```

Transport needs the bands' slopes within a few kT of each edge, which a uniform mesh smooths over where a valley is narrow. So the levels were found on a 6×6×2 mesh. No band bends sharply enough near an edge to need a finer spacing there. The mesh has 40 distinct k-points. 28 valence and 20 conduction levels come within 1.2 eV of the edges, and BoltzTraP2 fitted each by a Fourier series that reaches 76 Å in real space. The density, the levels and the fit took 7763 s on 60 CPUs (AMD EPYC).

These are the levels in eV that VASP returned at those k-points, beginning with the nearest to either edge. V1 is the highest valence level and C1 the lowest conduction level.

| k | V3 | V2 | V1 | C1 | C2 | C3 |
| --- | --- | --- | --- | --- | --- | --- |
| (0, 0.5, 0) | 5.3889 | 5.3987 | 5.4301 | 6.9618 | 6.9778 | 7.2067 |
| (0, 0.5, 0.5) | 5.3889 | 5.3987 | 5.4301 | 6.9628 | 6.9792 | 7.1957 |
| (0, 0.333, 0) | 5.3879 | 5.3993 | 5.4289 | 6.9879 | 7.0023 | 7.2281 |
| (0, 0.333, 0.5) | 5.3879 | 5.3994 | 5.4289 | 6.9879 | 7.0025 | 7.2234 |
| (0.333, −0.333, 0.5) | 5.3859 | 5.3987 | 5.4241 | 6.9395 | 6.9673 | 7.1928 |
| (0.167, 0.5, 0) | 5.3875 | 5.3979 | 5.4281 | 6.9586 | 6.9765 | 7.2073 |
| (0.167, 0.5, 0.5) | 5.3875 | 5.3979 | 5.4281 | 6.9583 | 6.9764 | 7.2129 |
| (0.167, 0.333, 0.5) | 5.3867 | 5.3965 | 5.4276 | 7.0076 | 7.0216 | 7.2479 |
| (0.167, 0.333, 0) | 5.3867 | 5.3965 | 5.4275 | 7.0073 | 7.0209 | 7.2563 |
| (0.333, −0.333, 0) | 5.3859 | 5.3986 | 5.4240 | 6.9410 | 6.9687 | 7.1946 |
| (0.167, −0.333, 0) | 5.3869 | 5.3999 | 5.4267 | 6.9534 | 6.9746 | 7.1940 |
| (0.167, −0.333, 0.5) | 5.3869 | 5.3999 | 5.4267 | 6.9522 | 6.9734 | 7.1909 |
| (0, 0.167, 0) | 5.3880 | 5.3998 | 5.4255 | 7.0484 | 7.0619 | 7.2000 |
| (0, 0.167, 0.5) | 5.3880 | 5.3998 | 5.4255 | 7.0496 | 7.0629 | 7.1970 |
| (0.167, 0.167, 0.5) | 5.3855 | 5.3962 | 5.4251 | 7.0876 | 7.1007 | 7.2337 |
| (0.333, 0.5, 0.5) | 5.3865 | 5.3968 | 5.4251 | 6.9548 | 6.9762 | 7.2558 |
| (0.167, 0.167, 0) | 5.3855 | 5.3962 | 5.4250 | 7.0877 | 7.1008 | 7.2282 |
| (0.333, 0.5, 0) | 5.3865 | 5.3968 | 5.4250 | 6.9566 | 6.9780 | 7.2285 |
| (0.333, 0.333, 0) | 5.3873 | 5.3956 | 5.4249 | 6.9820 | 7.0044 | 7.2408 |
| (0.333, 0.333, 0.5) | 5.3873 | 5.3957 | 5.4249 | 6.9792 | 7.0018 | 7.2516 |
| (0.5, 0.5, 0) | 5.3885 | 5.3966 | 5.4241 | 6.9571 | 6.9800 | 7.2524 |
| (0.5, 0.5, 0.5) | 5.3886 | 5.3966 | 5.4241 | 6.9559 | 6.9786 | 7.2699 |
| (0.167, −0.167, 0) | 5.3884 | 5.4000 | 5.4240 | 6.9921 | 7.0167 | 7.1439 |
| (0.167, −0.167, 0.5) | 5.3884 | 5.3999 | 5.4240 | 6.9914 | 7.0160 | 7.1431 |
| (0.5, 0.333, 0) | 5.3886 | 5.3973 | 5.4238 | 6.9512 | 6.9805 | 7.2275 |
| (0.5, 0.333, 0.5) | 5.3885 | 5.3973 | 5.4237 | 6.9488 | 6.9781 | 7.2240 |
| (0.333, 0.167, 0) | 5.3884 | 5.3944 | 5.4232 | 7.0475 | 7.0743 | 7.2100 |
| (0.333, 0.167, 0.5) | 5.3884 | 5.3944 | 5.4232 | 7.0445 | 7.0712 | 7.2149 |
| (0, 0, 0) | 5.3905 | 5.3994 | 5.4231 | 7.0936 | 7.1099 | 7.1713 |
| (0, 0, 0.5) | 5.3905 | 5.3993 | 5.4230 | 7.0912 | 7.1074 | 7.1804 |
| (0.167, 0, 0) | 5.3903 | 5.3966 | 5.4229 | 7.0735 | 7.0990 | 7.1614 |
| (0.167, 0, 0.5) | 5.3903 | 5.3965 | 5.4229 | 7.0743 | 7.0993 | 7.1618 |
| (0.333, −0.167, 0) | 5.3869 | 5.3986 | 5.4226 | 6.9642 | 7.0012 | 7.1265 |
| (0.333, −0.167, 0.5) | 5.3870 | 5.3986 | 5.4226 | 6.9620 | 6.9992 | 7.1270 |
| (0.5, 0.167, 0) | 5.3889 | 5.3973 | 5.4224 | 6.9832 | 7.0225 | 7.1739 |
| (0.5, 0.167, 0.5) | 5.3890 | 5.3973 | 5.4224 | 6.9803 | 7.0197 | 7.1702 |
| (0.333, 0, 0) | 5.3898 | 5.3949 | 5.4220 | 7.0509 | 7.0877 | 7.1559 |
| (0.333, 0, 0.5) | 5.3897 | 5.3949 | 5.4220 | 7.0482 | 7.0844 | 7.1596 |
| (0.5, 0, 0) | 5.3898 | 5.3962 | 5.4214 | 7.0497 | 7.0912 | 7.1709 |
| (0.5, 0, 0.5) | 5.3898 | 5.3963 | 5.4214 | 7.0450 | 7.0862 | 7.1748 |

BoltzTraP2 returned 5.4301 eV for the valence band's top and 6.9378 eV for the conduction band's bottom. Their difference is a gap of 1.508 eV, against 0.191 eV in the run that relaxed the cell, which had rVV10 and other settings, and no Hubbard term. The gap is left as it is, with no hybrid's correction.

A series can swing between its points, so 40 further k-points beside the edges were calculated and kept out of the fit:

| k | V1 calculated | V1 fitted | C1 calculated | C1 fitted |
| --- | --- | --- | --- | --- |
| (−0.005, 0.341, 0.035) | 5.4290 | 5.4290 | 6.9848 | 6.9848 |
| (0.026, 0.315, 0.026) | 5.4287 | 5.4286 | 6.9999 | 7.0002 |
| (0.016, 0.381, −0.095) | 5.4295 | 5.4295 | 6.9782 | 6.9780 |
| (0.068, 0.295, −0.176) | 5.4282 | 5.4282 | 7.0160 | 7.0176 |
| (−0.005, 0.341, −0.464) | 5.4290 | 5.4290 | 6.9849 | 6.9847 |
| (0.026, 0.315, −0.474) | 5.4287 | 5.4287 | 6.9999 | 7.0004 |
| (0.016, 0.381, 0.405) | 5.4295 | 5.4295 | 6.9785 | 6.9782 |
| (0.068, 0.295, 0.324) | 5.4283 | 5.4282 | 7.0164 | 7.0178 |
| (−0.005, −0.493, 0.035) | 5.4301 | 5.4301 | 6.9619 | 6.9619 |
| (0.026, 0.481, 0.026) | 5.4301 | 5.4300 | 6.9627 | 6.9626 |
| (0.016, −0.453, −0.095) | 5.4300 | 5.4300 | 6.9629 | 6.9631 |
| (0.068, 0.462, −0.176) | 5.4297 | 5.4297 | 6.9656 | 6.9654 |
| (−0.005, −0.493, −0.464) | 5.4301 | 5.4301 | 6.9629 | 6.9629 |
| (0.026, 0.481, −0.474) | 5.4300 | 5.4300 | 6.9637 | 6.9635 |
| (0.016, −0.453, 0.405) | 5.4300 | 5.4300 | 6.9639 | 6.9637 |
| (0.068, 0.462, 0.324) | 5.4297 | 5.4297 | 6.9666 | 6.9658 |
| (0.162, −0.493, 0.035) | 5.4282 | 5.4282 | 6.9578 | 6.9578 |
| (0.193, 0.481, 0.026) | 5.4276 | 5.4276 | 6.9613 | 6.9608 |
| (0.183, −0.453, −0.095) | 5.4276 | 5.4276 | 6.9520 | 6.9531 |
| (0.235, 0.462, −0.176) | 5.4268 | 5.4268 | 6.9631 | 6.9626 |
| (0.162, −0.326, −0.464) | 5.4267 | 5.4267 | 6.9537 | 6.9535 |
| (0.193, −0.352, −0.474) | 5.4264 | 5.4264 | 6.9475 | 6.9479 |
| (0.183, −0.286, 0.405) | 5.4257 | 5.4257 | 6.9552 | 6.9540 |
| (0.235, −0.371, 0.324) | 5.4258 | 5.4258 | 6.9445 | 6.9450 |
| (0.329, −0.326, 0.035) | 5.4240 | 5.4240 | 6.9408 | 6.9406 |
| (0.359, −0.352, 0.026) | 5.4240 | 5.4239 | 6.9423 | 6.9426 |
| (0.349, −0.286, −0.095) | 5.4236 | 5.4235 | 6.9405 | 6.9394 |
| (0.401, −0.371, −0.176) | 5.4239 | 5.4239 | 6.9447 | 6.9452 |
| (0.329, −0.326, −0.464) | 5.4241 | 5.4241 | 6.9392 | 6.9391 |
| (0.359, −0.352, −0.474) | 5.4240 | 5.4240 | 6.9408 | 6.9411 |
| (0.349, −0.286, 0.405) | 5.4236 | 5.4236 | 6.9392 | 6.9380 |
| (0.401, −0.371, 0.324) | 5.4239 | 5.4239 | 6.9444 | 6.9446 |
| (0.495, 0.341, 0.035) | 5.4238 | 5.4238 | 6.9518 | 6.9519 |
| (−0.474, 0.315, 0.026) | 5.4236 | 5.4236 | 6.9479 | 6.9476 |
| (−0.484, 0.381, −0.095) | 5.4239 | 5.4239 | 6.9512 | 6.9514 |
| (−0.432, 0.295, −0.176) | 5.4234 | 5.4234 | 6.9434 | 6.9423 |
| (0.495, 0.341, −0.464) | 5.4238 | 5.4238 | 6.9496 | 6.9496 |
| (−0.474, 0.315, −0.474) | 5.4236 | 5.4235 | 6.9457 | 6.9453 |
| (−0.484, 0.381, 0.405) | 5.4239 | 5.4239 | 6.9494 | 6.9498 |
| (−0.432, 0.295, 0.324) | 5.4234 | 5.4234 | 6.9421 | 6.9413 |

Over all the bands, weighted by how near each level is to its edge, the root mean square miss is 0.8 meV. The series overshoots the calculated edges by 2 meV at most.

#### Valleys and band edges

A valley is a minimum of a band's distance from the gap. Minima with a barrier of under 15 meV between them count as one valley, which is placed at a point of symmetry if it holds one, and its depth is that of its lowest point. These lie within 0.3 eV of their edge. Copies are those that symmetry makes, less any that are joined in that way, and more copies or bands hold more carriers at the same energy. Each band here holds one electron to a cell, since the two spins are counted apart.

| Carriers | k | Depth (eV) | Copies | Bands |
| --- | --- | --- | --- | --- |
| holes | (0, 0.5, 0) | 0.000 | 1 | 1 |
| holes | (0, 0, 0) | 0.029 | 1 | 2 |
| holes | (0.5, 0, 0) | 0.046 | 1 | 1 |
| holes | (0, 0, 0) | 0.058 | 1 | 2 |
| holes | (0, 0.5, 0) | 0.076 | 1 | 1 |
| holes | (0.5, 0.5, 0) | 0.088 | 1 | 1 |
| holes | (0, 0, 0.5) | 0.101 | 1 | 1 |
| holes | (0.5, 0, 0.5) | 0.111 | 1 | 1 |
| holes | (0.5, 0, 0) | 0.117 | 1 | 1 |
| holes | (0.5, 0, 0.5) | 0.128 | 1 | 1 |
| electrons | (0.35, −0.283, 0.5) | 0.000 | 2 | 1 |
| electrons | (0, 0.5, 0) | 0.029 | 1 | 1 |
| electrons | (0.283, −0.133, 0) | 0.183 | 2 | 2 |

The highest valence band is 0.01 eV wide among the calculated points, and the lowest conduction band 0.15 eV.

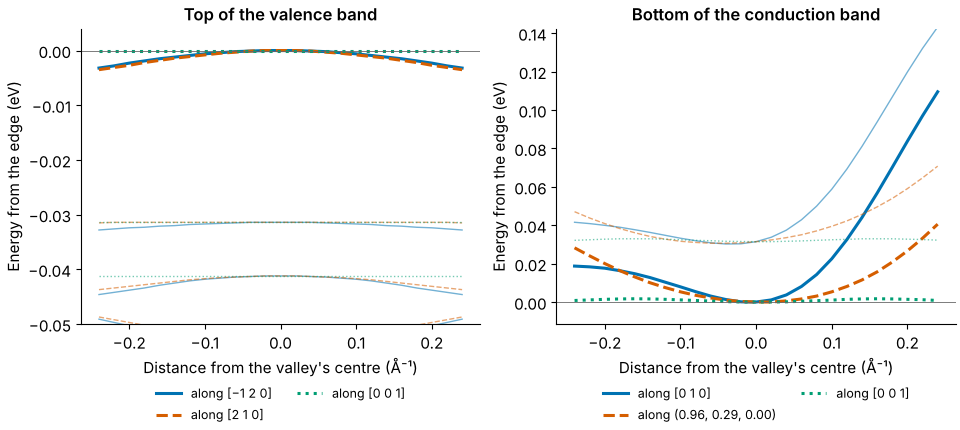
The interpolated bands of ordering F3-1 of SrEuCdSe3O9 (F3) near each edge, in r²SCAN+U, along the three principal axes of that side's conductivity. Thick lines are the band at the edge, and thin ones any of the next three that come into view. The two panels have their own scales.

The band at the holes' edge, in eV from that edge, through k = (0, 0.5, 0):

| Distance (Å⁻¹) | Along [−1 2 0] | Along [2 1 0] | Along [0 0 1] |
| --- | --- | --- | --- |
| −0.24 | −0.0032 | −0.0035 | 0.0000 |
| −0.22 | −0.0028 | −0.0031 | 0.0000 |
| −0.20 | −0.0023 | −0.0027 | 0.0000 |
| −0.18 | −0.0019 | −0.0022 | 0.0000 |
| −0.16 | −0.0015 | −0.0018 | 0.0000 |
| −0.14 | −0.0012 | −0.0014 | 0.0000 |
| −0.12 | −0.0009 | −0.0011 | 0.0000 |
| −0.10 | −0.0006 | −0.0008 | 0.0000 |
| −0.08 | −0.0004 | −0.0005 | 0.0000 |
| −0.06 | −0.0002 | −0.0003 | 0.0000 |
| −0.04 | −0.0001 | −0.0001 | 0.0000 |
| −0.02 | 0.0000 | 0.0000 | 0.0000 |
| 0.00 | 0.0000 | 0.0000 | 0.0000 |
| 0.02 | 0.0000 | 0.0000 | 0.0000 |
| 0.04 | −0.0001 | −0.0001 | 0.0000 |
| 0.06 | −0.0002 | −0.0003 | 0.0000 |
| 0.08 | −0.0004 | −0.0005 | 0.0000 |
| 0.10 | −0.0006 | −0.0008 | 0.0000 |
| 0.12 | −0.0009 | −0.0011 | 0.0000 |
| 0.14 | −0.0012 | −0.0014 | 0.0000 |
| 0.16 | −0.0015 | −0.0018 | 0.0000 |
| 0.18 | −0.0019 | −0.0022 | 0.0000 |
| 0.20 | −0.0023 | −0.0027 | 0.0000 |
| 0.22 | −0.0028 | −0.0031 | 0.0000 |
| 0.24 | −0.0032 | −0.0035 | 0.0000 |

Its rise is its mean move away from the gap at ±0.04 Å⁻¹, and a parabola has m/mₑ = 3.81 eV Å² × k² over that rise. These masses are the fitted series' at this one point, and the next section's average over all the warm carriers.

| Along | Rise (meV) | Mass (mₑ) |
| --- | --- | --- |
| [−1 2 0] | 0.10 | flat |
| [2 1 0] | 0.10 | flat |
| [0 0 1] | 0.00 | flat |

The band at the electrons' edge, in eV from that edge, through k = (0.35, −0.283, 0.5):

| Distance (Å⁻¹) | Along [0 1 0] | Along (0.96, 0.29, 0.00) | Along [0 0 1] |
| --- | --- | --- | --- |
| −0.24 | 0.0188 | 0.0283 | 0.0009 |
| −0.22 | 0.0184 | 0.0241 | 0.0012 |
| −0.20 | 0.0177 | 0.0201 | 0.0015 |
| −0.18 | 0.0164 | 0.0164 | 0.0017 |
| −0.16 | 0.0148 | 0.0131 | 0.0018 |
| −0.14 | 0.0128 | 0.0101 | 0.0017 |
| −0.12 | 0.0104 | 0.0076 | 0.0015 |
| −0.10 | 0.0080 | 0.0054 | 0.0012 |
| −0.08 | 0.0055 | 0.0036 | 0.0009 |
| −0.06 | 0.0032 | 0.0022 | 0.0006 |
| −0.04 | 0.0014 | 0.0011 | 0.0003 |
| −0.02 | 0.0002 | 0.0004 | 0.0001 |
| 0.00 | 0.0001 | 0.0001 | 0.0001 |
| 0.02 | 0.0012 | 0.0001 | 0.0001 |
| 0.04 | 0.0038 | 0.0007 | 0.0002 |
| 0.06 | 0.0082 | 0.0017 | 0.0005 |
| 0.08 | 0.0144 | 0.0032 | 0.0008 |
| 0.10 | 0.0226 | 0.0054 | 0.0011 |
| 0.12 | 0.0326 | 0.0082 | 0.0015 |
| 0.14 | 0.0441 | 0.0116 | 0.0017 |
| 0.16 | 0.0568 | 0.0158 | 0.0018 |
| 0.18 | 0.0702 | 0.0209 | 0.0017 |
| 0.20 | 0.0838 | 0.0267 | 0.0015 |
| 0.22 | 0.0970 | 0.0333 | 0.0013 |
| 0.24 | 0.1095 | 0.0406 | 0.0009 |

Its rises and masses are found in the same way.

| Along | Rise (meV) | Mass (mₑ) |
| --- | --- | --- |
| [0 1 0] | 2.50 | 2.4 |
| (0.96, 0.29, 0.00) | 0.80 | 7.6 |
| [0 0 1] | 0.15 | flat |

#### Effective masses

The mass that counts for conduction averages over every valley and band that the carriers occupy. With one time τ between collisions, σ = ne²τ/m, so the calculated σ/τ and n give the tensor 1/m without any knowledge of τ.

For holes at 300 K, BoltzTraP2 returned these densities and conductivities, with σ/τ in 10¹⁶ S/(m s):

| Fermi level into the band (eV) | Holes per cm³ | xx | xy | xz | yy | yz | zz |
| --- | --- | --- | --- | --- | --- | --- | --- |
| −0.310 | 1.22×10¹⁶ | 0.0000 | 0.0000 | 0.0000 | 0.0000 | 0.0000 | 0.0000 |
| −0.290 | 2.63×10¹⁶ | 0.0001 | 0.0000 | 0.0000 | 0.0001 | 0.0000 | 0.0000 |
| −0.270 | 5.71×10¹⁶ | 0.0001 | 0.0000 | 0.0000 | 0.0001 | 0.0000 | 0.0000 |
| −0.250 | 1.24×10¹⁷ | 0.0003 | 0.0000 | 0.0000 | 0.0003 | 0.0000 | 0.0000 |
| −0.230 | 2.68×10¹⁷ | 0.0006 | −0.0001 | 0.0000 | 0.0006 | 0.0000 | 0.0000 |
| −0.210 | 5.81×10¹⁷ | 0.0012 | −0.0002 | 0.0000 | 0.0014 | 0.0000 | 0.0000 |
| −0.190 | 1.26×10¹⁸ | 0.0026 | −0.0004 | 0.0000 | 0.0030 | 0.0000 | 0.0000 |
| −0.170 | 2.73×10¹⁸ | 0.0056 | −0.0008 | 0.0000 | 0.0065 | 0.0000 | 0.0000 |
| −0.150 | 5.91×10¹⁸ | 0.0122 | −0.0017 | 0.0000 | 0.0141 | 0.0000 | 0.0000 |
| −0.130 | 1.28×10¹⁹ | 0.0263 | −0.0036 | 0.0000 | 0.0305 | 0.0000 | 0.0000 |
| −0.110 | 2.76×10¹⁹ | 0.0567 | −0.0077 | 0.0001 | 0.0656 | −0.0001 | 0.0000 |
| −0.090 | 5.94×10¹⁹ | 0.1212 | −0.0166 | 0.0002 | 0.1404 | −0.0001 | 0.0001 |

Between those rows, the 1.0×10¹⁷ holes per cm³ of a net doping of 10¹⁷ have this σ/τ, in the same unit:

```
    0.000206    -0.000028     0.000000
   -0.000028     0.000239     0.000000
    0.000000     0.000000     0.000000
```

Dividing by ne²/mₑ = 0.2818, also in that unit, gives 1/m in 1/mₑ:

```
    0.00073    -0.00010     0.00000
   -0.00010     0.00085     0.00000
    0.00000     0.00000     0.00000
```

Its principal masses are over 30 along [−1 2 0], over 30 along [2 1 0] and over 30 along [0 0 1]. The conductivity mass of grains side by side is their harmonic mean, 1900 mₑ, which says only that the band is flat and its carriers are localised. The Fermi level lies 0.256 eV from the edge, inside the gap, where one parabolic band of free electrons would hold 1.28×10¹⁵ per cm³. The density-of-states mass is therefore (1.00×10¹⁷/1.28×10¹⁵)^(2/3) = 18.3 mₑ.

With four different tenths of the k-points left out of the fit, though never the two at the edges, the conductivity mass is 1993, 1908, 1929 and 1910. Its largest change, 93 mₑ, is taken as the error from the sampling.

For electrons at 300 K, BoltzTraP2 returned these densities and conductivities, with σ/τ in 10¹⁶ S/(m s):

| Fermi level into the band (eV) | Electrons per cm³ | xx | xy | xz | yy | yz | zz |
| --- | --- | --- | --- | --- | --- | --- | --- |
| −0.268 | 1.31×10¹⁶ | 0.0032 | −0.0017 | 0.0000 | 0.0082 | 0.0000 | 0.0000 |
| −0.248 | 2.84×10¹⁶ | 0.0068 | −0.0036 | 0.0000 | 0.0177 | 0.0000 | 0.0001 |
| −0.228 | 6.16×10¹⁶ | 0.0148 | −0.0078 | 0.0000 | 0.0384 | 0.0000 | 0.0001 |
| −0.208 | 1.33×10¹⁷ | 0.0321 | −0.0170 | 0.0001 | 0.0832 | −0.0001 | 0.0002 |
| −0.188 | 2.89×10¹⁷ | 0.0695 | −0.0368 | 0.0001 | 0.1803 | −0.0002 | 0.0005 |
| −0.168 | 6.27×10¹⁷ | 0.1506 | −0.0797 | 0.0002 | 0.3906 | −0.0004 | 0.0011 |
| −0.148 | 1.36×10¹⁸ | 0.3262 | −0.1727 | 0.0005 | 0.8459 | −0.0009 | 0.0025 |
| −0.128 | 2.94×10¹⁸ | 0.7056 | −0.3737 | 0.0011 | 1.8305 | −0.0019 | 0.0053 |
| −0.108 | 6.34×10¹⁸ | 1.5225 | −0.8067 | 0.0025 | 3.9531 | −0.0040 | 0.0114 |
| −0.088 | 1.36×10¹⁹ | 3.2677 | −1.7333 | 0.0053 | 8.5002 | −0.0086 | 0.0243 |
| −0.068 | 2.91×10¹⁹ | 6.9366 | −3.6880 | 0.0113 | 18.1133 | −0.0183 | 0.0510 |
| −0.048 | 6.09×10¹⁹ | 14.3981 | −7.6935 | 0.0235 | 37.8954 | −0.0381 | 0.1034 |

Between those rows, the 1.0×10¹⁷ electrons per cm³ of a net doping of 10¹⁷ have this σ/τ, in the same unit:

```
    0.024046    -0.012729     0.000039
   -0.012729     0.062338    -0.000063
    0.000039    -0.000063     0.000181
```

Dividing by ne²/mₑ = 0.2818, also in that unit, gives 1/m in 1/mₑ:

```
    0.08533    -0.04517     0.00014
   -0.04517     0.22122    -0.00022
    0.00014    -0.00022     0.00064
```

Its principal masses are 4.3 along [0 1 0], 14 along (0.96, 0.29, 0.00) and over 30 along [0 0 1]. The conductivity mass of grains side by side is their harmonic mean, 9.77 mₑ. The Fermi level lies 0.215 eV from the edge, inside the gap, where one parabolic band of free electrons would hold 6.09×10¹⁵ per cm³. The density-of-states mass is therefore (1.00×10¹⁷/6.09×10¹⁵)^(2/3) = 6.46 mₑ.

With four different tenths of the k-points left out of the fit, though never the two at the edges, the conductivity mass is 9.730, 9.769, 9.773 and 9.815. Its largest change, 0.049 mₑ, is taken as the error from the sampling. BoltzTraP2's four fits and sums, for both carriers, took 13 s on 4 CPUs (AMD EPYC).

Hotter carriers reach further from the edge, where a band is no longer a parabola and other valleys begin:

| Carriers | T (K) | Lightest | Middle | Heaviest | Conductivity mass | Density-of-states mass |
| --- | --- | --- | --- | --- | --- | --- |
| holes | 300 | over 30 | over 30 | over 30 | over 30 | 18.3 |
| holes | 600 | over 30 | over 30 | over 30 | over 30 | 16.2 |
| holes | 900 | over 30 | over 30 | over 30 | over 30 | 14.9 |
| electrons | 300 | 4.26 | 13.9 | over 30 | 9.77 | 6.46 |
| electrons | 600 | 5.15 | 19.1 | over 30 | 12.1 | 5.03 |
| electrons | 900 | 6.53 | 24.7 | over 30 | 15.4 | 4.26 |

#### The undoped crystal

A band holds carriers as N = 2(m kT/2πħ²)^(3/2) levels at its edge would, with m the density-of-states mass above. Heat then excites nᵢ = √(N_c N_v) exp(−E_g/2kT) of each kind. The gap is 1.508 eV, as these bands have it, and is kept at its value for atoms at rest.

| T (K) | N_c (per cm³) | N_v (per cm³) | E_g/2kT | nᵢ (per cm³) | Fermi level above the valence top (eV) |
| --- | --- | --- | --- | --- | --- |
| 300 | 4.12×10²⁰ | 1.96×10²¹ | 29.16 | 1.95×10⁸ | 0.774 |
| 600 | 8.00×10²⁰ | 4.62×10²¹ | 14.58 | 8.94×10¹⁴ | 0.799 |
| 900 | 1.15×10²¹ | 7.47×10²¹ | 9.72 | 1.76×10¹⁷ | 0.827 |

### Ordering F3-27

#### The bands

The cell, in Å, is the one relaxed in r²SCAN+rVV10, with 60 atoms. Tensors below are in its Cartesian frame, directions in square brackets are the nearest short multiples of its vectors, within 8°, and k-points are fractions of its reciprocal vectors.

```
    6.5676     0.0122    -0.0026
   -1.3673     6.8760    -0.0127
   -0.7009    -0.7822    19.4835
```

The density was found in r²SCAN+U without spin–orbit coupling, in VASP, with plane waves to 500 eV on a 4×4×2 mesh. rVV10, which serves the forces, is left out. U − J is 5.8 eV on Eu f, as fixed by matching HSE06's gap in this compound. The moments were started parallel, as in the lowest of the calculated orders that fit this cell, and the cell ended with 28.0 μB. That state is kept at every temperature. That parts the two spins' edges by over 1.2 eV for holes and 16 meV for electrons. Once heat disorders the moments both spins would count alike, which can double a band's effective density of states and add up to (k/e) ln 2 to the size of its Seebeck coefficient.

VASP printed these iterations, with the energy, its change and the residuals:

```
       N       E                     dE             d eps       ncg     rms          rms(c)
DAV:   1     0.571555780578E+04    0.57156E+04   -0.19604E+05 25200   0.157E+03
DAV:   2     0.284325644138E+03   -0.54312E+04   -0.48799E+04 32295   0.638E+02
DAV:   3    -0.867185908080E+03   -0.11515E+04   -0.10950E+04 39195   0.282E+02
DAV:   4    -0.969926373508E+03   -0.10274E+03   -0.99992E+02 41190   0.902E+01
DAV:   5    -0.976090418921E+03   -0.61640E+01   -0.60656E+01 42525   0.228E+01
DAV:   6    -0.976558012561E+03   -0.46759E+00   -0.46471E+00 44580   0.578E+00    0.828E+01
DAV:   7    -0.815659795421E+03    0.16090E+03   -0.45733E+01 35790   0.267E+01    0.537E+01
DAV:   8    -0.803720400503E+03    0.11939E+02   -0.10477E+02 39840   0.289E+01    0.444E+01
DAV:   9    -0.805776920544E+03   -0.20565E+01   -0.13665E+01 40230   0.964E+00    0.412E+01
DAV:  10    -0.805648332093E+03    0.12859E+00   -0.15315E+00 41715   0.504E+00    0.361E+01
DAV:  11    -0.806077077524E+03   -0.42875E+00   -0.45575E+00 38145   0.109E+01    0.261E+01
DAV:  12    -0.806310324200E+03   -0.23325E+00   -0.18029E+00 41490   0.429E+00    0.165E+01
DAV:  13    -0.805931438373E+03    0.37889E+00   -0.92987E-01 43305   0.375E+00    0.648E+00
DAV:  14    -0.805890628101E+03    0.40810E-01   -0.46637E-01 40710   0.220E+00    0.295E+00
DAV:  15    -0.805901851409E+03   -0.11223E-01   -0.15619E-01 42390   0.141E+00    0.156E+00
DAV:  16    -0.805904273187E+03   -0.24218E-02   -0.80697E-02 45570   0.814E-01    0.971E-01
DAV:  17    -0.805906653769E+03   -0.23806E-02   -0.38578E-02 49170   0.446E-01    0.765E-01
DAV:  18    -0.805905186161E+03    0.14676E-02   -0.20747E-02 44835   0.616E-01    0.329E-01
DAV:  19    -0.805905948290E+03   -0.76213E-03   -0.14365E-02 45810   0.294E-01    0.154E-01
DAV:  20    -0.805906449355E+03   -0.50106E-03   -0.75770E-03 44205   0.187E-01    0.157E-01
DAV:  21    -0.805906264488E+03    0.18487E-03   -0.39811E-03 35640   0.204E-01    0.152E-01
DAV:  22    -0.805905881324E+03    0.38316E-03   -0.25537E-03 37065   0.266E-01    0.960E-02
DAV:  23    -0.805906134623E+03   -0.25330E-03   -0.24034E-03 39405   0.115E-01    0.630E-02
DAV:  24    -0.805906145552E+03   -0.10929E-04   -0.84144E-04 21405   0.923E-02    0.480E-02
DAV:  25    -0.805906168843E+03   -0.23291E-04   -0.55505E-04 22035   0.877E-02    0.223E-02
DAV:  26    -0.805906208690E+03   -0.39848E-04   -0.38505E-04 18060   0.536E-02    0.169E-02
DAV:  27    -0.805906228275E+03   -0.19584E-04   -0.23373E-04 17955   0.471E-02    0.148E-02
DAV:  28    -0.805906249461E+03   -0.21186E-04   -0.16525E-04 17370   0.358E-02    0.610E-03
DAV:  29    -0.805906259292E+03   -0.98312E-05   -0.10060E-04 17085   0.343E-02
   1 F= -.80590626E+03 E0= -.80590626E+03  d E =-.211706E-11  mag=    28.0000
```

Transport needs the bands' slopes within a few kT of each edge, which a uniform mesh smooths over where a valley is narrow. So the levels were found on a 6×6×2 mesh, and its spacing was then halved, up to three times, wherever a band bends sharply near an edge. That gave 54 distinct k-points, 40 of them on the uniform mesh. 28 valence and 21 conduction levels come within 1.2 eV of the edges, and BoltzTraP2 fitted each by a Fourier series that reaches 76 Å in real space. The density, the levels and the fit took 10665 s on 60 CPUs (Intel Xeon).

These are the levels in eV that VASP returned at those k-points, beginning with the nearest to either edge. V1 is the highest valence level and C1 the lowest conduction level.

| k | V3 | V2 | V1 | C1 | C2 | C3 |
| --- | --- | --- | --- | --- | --- | --- |
| (0, 0.5, 0) | 5.3001 | 5.3145 | 5.3420 | 6.9682 | 6.9838 | 7.1711 |
| (0.5, 0.5, 0.5) | 5.2986 | 5.3002 | 5.3429 | 7.0380 | 7.0511 | 7.1879 |
| (0.5, 0.5, 0) | 5.2985 | 5.3001 | 5.3428 | 7.0460 | 7.0599 | 7.1561 |
| (0.333, 0.5, 0.5) | 5.2989 | 5.3034 | 5.3422 | 7.0150 | 7.0300 | 7.1833 |
| (0.333, 0.5, 0) | 5.2989 | 5.3032 | 5.3421 | 7.0199 | 7.0352 | 7.1558 |
| (0, 0.5, 0.5) | 5.3001 | 5.3145 | 5.3420 | 6.9728 | 6.9890 | 7.1510 |
| (0.167, 0.5, 0) | 5.2995 | 5.3106 | 5.3417 | 6.9811 | 6.9965 | 7.1643 |
| (0.167, 0.5, 0.5) | 5.2995 | 5.3107 | 5.3417 | 6.9838 | 6.9999 | 7.1565 |
| (0.5, 0.333, 0) | 5.2978 | 5.3006 | 5.3410 | 7.0222 | 7.0477 | 7.1551 |
| (0.5, 0.333, 0.5) | 5.2979 | 5.3007 | 5.3410 | 7.0150 | 7.0398 | 7.1700 |
| (0.333, 0.333, 0.5) | 5.2980 | 5.3020 | 5.3400 | 7.0283 | 7.0482 | 7.2001 |
| (0.333, 0.333, 0) | 5.2979 | 5.3018 | 5.3399 | 7.0333 | 7.0531 | 7.1827 |
| (0.333, −0.333, 0.5) | 5.2985 | 5.3035 | 5.3395 | 7.0014 | 7.0240 | 7.1273 |
| (0.333, −0.333, 0) | 5.2985 | 5.3034 | 5.3394 | 7.0038 | 7.0264 | 7.1302 |
| (0, 0.333, 0.5) | 5.2991 | 5.3123 | 5.3387 | 7.0017 | 7.0183 | 7.1485 |
| (0.167, 0.333, 0) | 5.2975 | 5.3084 | 5.3387 | 7.0325 | 7.0456 | 7.2115 |
| (0.167, 0.333, 0.5) | 5.2975 | 5.3084 | 5.3387 | 7.0363 | 7.0501 | 7.1954 |
| (0, 0.333, 0) | 5.2991 | 5.3123 | 5.3386 | 6.9975 | 7.0133 | 7.1824 |
| (0.167, −0.333, 0.5) | 5.2995 | 5.3093 | 5.3384 | 6.9828 | 7.0026 | 7.1146 |
| (0.167, −0.333, 0) | 5.2995 | 5.3093 | 5.3383 | 6.9807 | 6.9996 | 7.1354 |
| (0.417, −0.25, 0.25) | 5.2971 | 5.3021 | 5.3382 | 7.0068 | 7.0385 | 7.1142 |
| (0.417, −0.25, 0.5) | 5.2971 | 5.3022 | 5.3382 | 7.0058 | 7.0383 | 7.1064 |
| (0.333, −0.25, 0.5) | 5.2979 | 5.3036 | 5.3370 | 7.0020 | 7.0314 | 7.0876 |
| (0.333, −0.25, −0.25) | 5.2978 | 5.3035 | 5.3370 | 7.0002 | 7.0287 | 7.0928 |
| (0.5, 0.167, 0.5) | 5.2969 | 5.3014 | 5.3362 | 7.0373 | 7.0753 | 7.1112 |
| (0.5, 0.167, 0) | 5.2969 | 5.3014 | 5.3361 | 7.0388 | 7.0725 | 7.1213 |
| (0.417, −0.167, 0.5) | 5.2962 | 5.3028 | 5.3357 | 7.0257 | 7.0647 | 7.0808 |
| (0.417, −0.167, 0.25) | 5.2963 | 5.3027 | 5.3356 | 7.0240 | 7.0584 | 7.0890 |
| (0.333, −0.167, 0.5) | 5.2966 | 5.3043 | 5.3344 | 7.0226 | 7.0535 | 7.0634 |
| (0.333, 0.167, 0.5) | 5.2951 | 5.3029 | 5.3343 | 7.0956 | 7.1156 | 7.1585 |
| (0.333, −0.167, 0) | 5.2967 | 5.3042 | 5.3343 | 7.0170 | 7.0428 | 7.0783 |
| (0.333, −0.167, 0.25) | 5.2967 | 5.3042 | 5.3343 | 7.0227 | 7.0510 | 7.0672 |
| (0.333, −0.167, −0.25) | 5.2966 | 5.3043 | 5.3343 | 7.0167 | 7.0436 | 7.0743 |
| (0.333, 0.167, 0) | 5.2951 | 5.3028 | 5.3342 | 7.0987 | 7.1154 | 7.1593 |
| (0.5, 0, 0.5) | 5.2960 | 5.3023 | 5.3331 | 7.0903 | 7.0938 | 7.1373 |
| (0.5, 0, 0) | 5.2960 | 5.3023 | 5.3330 | 7.0878 | 7.0929 | 7.1556 |
| (0.25, −0.167, 0.5) | 5.2980 | 5.3058 | 5.3330 | 7.0221 | 7.0444 | 7.0638 |
| (0.25, −0.167, −0.25) | 5.2980 | 5.3058 | 5.3330 | 7.0138 | 7.0346 | 7.0796 |
| (0.167, 0.167, 0) | 5.2956 | 5.3073 | 5.3327 | 7.1250 | 7.1412 | 7.1682 |
| (0.167, 0.167, 0.5) | 5.2956 | 5.3073 | 5.3327 | 7.1268 | 7.1436 | 7.1696 |
| (0, 0.167, 0.5) | 5.2989 | 5.3101 | 5.3323 | 7.0604 | 7.0771 | 7.1326 |
| (0, 0.167, 0) | 5.2989 | 5.3102 | 5.3322 | 7.0566 | 7.0723 | 7.1393 |
| (0.167, −0.167, 0) | 5.2993 | 5.3077 | 5.3322 | 7.0192 | 7.0363 | 7.0925 |
| (0.167, −0.167, 0.5) | 5.2993 | 5.3078 | 5.3322 | 7.0245 | 7.0431 | 7.0798 |
| (0.333, −0.083, 0.25) | 5.2952 | 5.3049 | 5.3322 | 7.0547 | 7.0588 | 7.0783 |
| (0.333, −0.083, 0.5) | 5.2951 | 5.3050 | 5.3322 | 7.0528 | 7.0583 | 7.0793 |
| (0.333, 0, 0.5) | 5.2940 | 5.3050 | 5.3313 | 7.0725 | 7.0757 | 7.1507 |
| (0.333, 0, 0) | 5.2941 | 5.3049 | 5.3312 | 7.0725 | 7.0757 | 7.1535 |
| (0.25, −0.083, 0.5) | 5.2963 | 5.3066 | 5.3309 | 7.0479 | 7.0536 | 7.0858 |
| (0.25, −0.083, −0.25) | 5.2963 | 5.3066 | 5.3309 | 7.0398 | 7.0492 | 7.1003 |
| (0.167, 0, 0.5) | 5.2966 | 5.3083 | 5.3296 | 7.0778 | 7.0826 | 7.1495 |
| (0, 0, 0.5) | 5.2991 | 5.3102 | 5.3295 | 7.0767 | 7.0871 | 7.1598 |
| (0.167, 0, 0) | 5.2966 | 5.3082 | 5.3295 | 7.0762 | 7.0811 | 7.1470 |
| (0, 0, 0) | 5.2991 | 5.3102 | 5.3294 | 7.0770 | 7.0873 | 7.1535 |

BoltzTraP2 returned 5.3429 eV for the valence band's top and 6.9682 eV for the conduction band's bottom. Their difference is a gap of 1.625 eV, against 0.176 eV in the run that relaxed the cell, which had rVV10 and other settings, and no Hubbard term. The gap is left as it is, with no hybrid's correction.

A series can swing between its points, so 28 further k-points beside the edges were calculated and kept out of the fit:

| k | V1 calculated | V1 fitted | C1 calculated | C1 fitted |
| --- | --- | --- | --- | --- |
| (−0.005, −0.493, 0.035) | 5.3420 | 5.3420 | 6.9684 | 6.9683 |
| (0.026, 0.481, 0.026) | 5.3420 | 5.3419 | 6.9696 | 6.9693 |
| (0.016, −0.453, −0.095) | 5.3418 | 5.3417 | 6.9699 | 6.9699 |
| (0.068, 0.462, −0.176) | 5.3418 | 5.3417 | 6.9758 | 6.9750 |
| (−0.005, −0.493, −0.464) | 5.3420 | 5.3420 | 6.9728 | 6.9728 |
| (0.026, 0.481, −0.474) | 5.3420 | 5.3419 | 6.9741 | 6.9738 |
| (0.016, −0.453, 0.405) | 5.3417 | 5.3417 | 6.9742 | 6.9736 |
| (0.068, 0.462, 0.324) | 5.3418 | 5.3417 | 6.9788 | 6.9770 |
| (0.162, −0.493, 0.035) | 5.3417 | 5.3417 | 6.9798 | 6.9797 |
| (0.193, 0.481, 0.026) | 5.3417 | 5.3417 | 6.9890 | 6.9879 |
| (0.183, −0.453, −0.095) | 5.3413 | 5.3413 | 6.9779 | 6.9804 |
| (0.235, 0.462, −0.176) | 5.3416 | 5.3416 | 6.9984 | 6.9981 |
| (0.162, −0.326, 0.035) | 5.3381 | 5.3380 | 6.9821 | 6.9815 |
| (0.193, −0.352, 0.026) | 5.3390 | 5.3390 | 6.9815 | 6.9817 |
| (0.183, −0.286, −0.095) | 5.3367 | 5.3366 | 6.9867 | 6.9881 |
| (0.235, −0.371, −0.176) | 5.3396 | 5.3397 | 6.9844 | 6.9875 |
| (0.162, −0.326, −0.464) | 5.3381 | 5.3381 | 6.9829 | 6.9834 |
| (0.193, −0.352, −0.474) | 5.3390 | 5.3391 | 6.9819 | 6.9829 |
| (0.183, −0.286, 0.405) | 5.3367 | 5.3367 | 6.9922 | 6.9916 |
| (0.235, −0.371, 0.324) | 5.3397 | 5.3397 | 6.9895 | 6.9887 |
| (0.495, −0.493, 0.035) | 5.3428 | 5.3428 | 7.0458 | 7.0458 |
| (−0.474, 0.481, 0.026) | 5.3428 | 5.3427 | 7.0446 | 7.0445 |
| (−0.484, −0.453, −0.095) | 5.3427 | 5.3427 | 7.0420 | 7.0417 |
| (−0.432, 0.462, −0.176) | 5.3425 | 5.3425 | 7.0379 | 7.0367 |
| (0.495, −0.493, −0.464) | 5.3429 | 5.3429 | 7.0380 | 7.0380 |
| (−0.474, 0.481, −0.474) | 5.3428 | 5.3428 | 7.0370 | 7.0369 |
| (−0.484, −0.453, 0.405) | 5.3427 | 5.3428 | 7.0353 | 7.0353 |
| (−0.432, 0.462, 0.324) | 5.3425 | 5.3426 | 7.0330 | 7.0334 |

Over all the bands, weighted by how near each level is to its edge, the root mean square miss is 0.9 meV. The series doesn't overshoot the calculated edges.

#### Valleys and band edges

A valley is a minimum of a band's distance from the gap. Minima with a barrier of under 15 meV between them count as one valley, which is placed at a point of symmetry if it holds one, and its depth is that of its lowest point. These lie within 0.3 eV of their edge. Copies are those that symmetry makes, less any that are joined in that way, and more copies or bands hold more carriers at the same energy. Each band here holds one electron to a cell, since the two spins are counted apart.

| Carriers | k | Depth (eV) | Copies | Bands |
| --- | --- | --- | --- | --- |
| holes | (0.5, 0.5, 0.5) | 0.000 | 1 | 1 |
| holes | (0, 0.5, 0) | 0.028 | 1 | 2 |
| holes | (0, 0.5, 0) | 0.058 | 1 | 2 |
| holes | (0.5, 0.5, 0) | 0.082 | 1 | 1 |
| holes | (0.5, 0, 0.5) | 0.087 | 1 | 2 |
| holes | (0, 0, 0.5) | 0.102 | 1 | 4 |
| holes | (0.5, 0, 0) | 0.109 | 1 | 1 |
| holes | (0, 0, 0) | 0.116 | 1 | 4 |
| holes | (0, 0.5, 0) | 0.128 | 1 | 2 |
| holes | (0.5, 0, 0) | 0.136 | 1 | 1 |
| electrons | (0, 0.5, 0) | 0.000 | 1 | 1 |
| electrons | (0, 0.5, 0) | 0.016 | 1 | 1 |
| electrons | (0.3, −0.183, 0.417) | 0.102 | 2 | 1 |
| electrons | (−0.233, 0.3, 0) | 0.215 | 2 | 1 |
| electrons | (0.2, −0.317, 0) | 0.232 | 2 | 1 |

The highest valence band is 0.01 eV wide among the calculated points, and the lowest conduction band 0.16 eV.

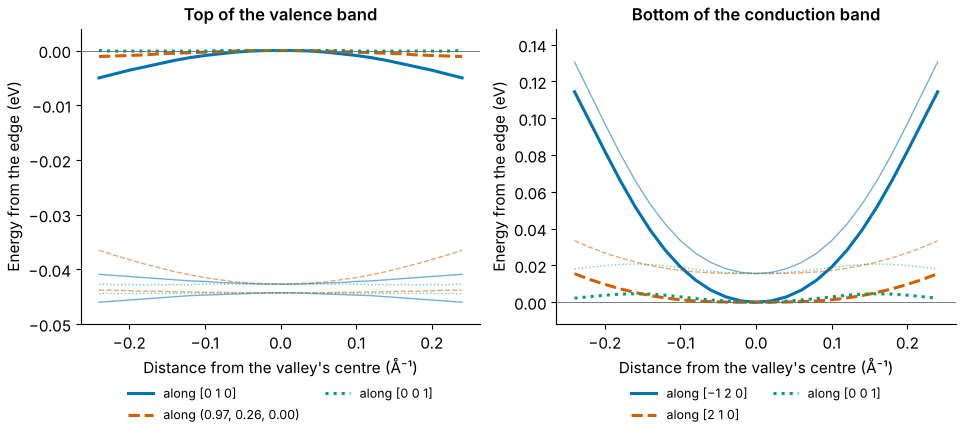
The interpolated bands of ordering F3-27 of SrEuCdSe3O9 (F3) near each edge, in r²SCAN+U, along the three principal axes of that side's conductivity. Thick lines are the band at the edge, and thin ones any of the next three that come into view. The two panels have their own scales.

The band at the holes' edge, in eV from that edge, through k = (0.5, 0.5, 0.5):

| Distance (Å⁻¹) | Along [0 1 0] | Along (0.97, 0.26, 0.00) | Along [0 0 1] |
| --- | --- | --- | --- |
| −0.24 | −0.0050 | −0.0011 | 0.0000 |
| −0.22 | −0.0043 | −0.0010 | −0.0001 |
| −0.20 | −0.0036 | −0.0009 | −0.0001 |
| −0.18 | −0.0030 | −0.0008 | −0.0001 |
| −0.16 | −0.0024 | −0.0006 | −0.0001 |
| −0.14 | −0.0018 | −0.0005 | −0.0001 |
| −0.12 | −0.0013 | −0.0004 | −0.0001 |
| −0.10 | −0.0009 | −0.0003 | −0.0001 |
| −0.08 | −0.0006 | −0.0002 | 0.0000 |
| −0.06 | −0.0003 | −0.0001 | 0.0000 |
| −0.04 | −0.0001 | 0.0000 | 0.0000 |
| −0.02 | 0.0000 | 0.0000 | 0.0000 |
| 0.00 | 0.0000 | 0.0000 | 0.0000 |
| 0.02 | 0.0000 | 0.0000 | 0.0000 |
| 0.04 | −0.0001 | 0.0000 | 0.0000 |
| 0.06 | −0.0003 | −0.0001 | 0.0000 |
| 0.08 | −0.0006 | −0.0002 | 0.0000 |
| 0.10 | −0.0009 | −0.0003 | −0.0001 |
| 0.12 | −0.0013 | −0.0004 | −0.0001 |
| 0.14 | −0.0018 | −0.0005 | −0.0001 |
| 0.16 | −0.0024 | −0.0006 | −0.0001 |
| 0.18 | −0.0030 | −0.0008 | −0.0001 |
| 0.20 | −0.0036 | −0.0009 | −0.0001 |
| 0.22 | −0.0043 | −0.0010 | −0.0001 |
| 0.24 | −0.0050 | −0.0011 | 0.0000 |

Its rise is its mean move away from the gap at ±0.04 Å⁻¹, and a parabola has m/mₑ = 3.81 eV Å² × k² over that rise. These masses are the fitted series' at this one point, and the next section's average over all the warm carriers.

| Along | Rise (meV) | Mass (mₑ) |
| --- | --- | --- |
| [0 1 0] | 0.10 | flat |
| (0.97, 0.26, 0.00) | 0.00 | flat |
| [0 0 1] | 0.00 | flat |

The band at the electrons' edge, in eV from that edge, through k = (0, 0.5, 0):

| Distance (Å⁻¹) | Along [−1 2 0] | Along [2 1 0] | Along [0 0 1] |
| --- | --- | --- | --- |
| −0.24 | 0.1144 | 0.0155 | 0.0022 |
| −0.22 | 0.0983 | 0.0124 | 0.0030 |
| −0.20 | 0.0821 | 0.0097 | 0.0038 |
| −0.18 | 0.0664 | 0.0073 | 0.0044 |
| −0.16 | 0.0520 | 0.0053 | 0.0046 |
| −0.14 | 0.0392 | 0.0036 | 0.0044 |
| −0.12 | 0.0282 | 0.0023 | 0.0038 |
| −0.10 | 0.0192 | 0.0013 | 0.0029 |
| −0.08 | 0.0120 | 0.0007 | 0.0020 |
| −0.06 | 0.0066 | 0.0003 | 0.0012 |
| −0.04 | 0.0029 | 0.0001 | 0.0006 |
| −0.02 | 0.0007 | 0.0000 | 0.0001 |
| 0.00 | 0.0000 | 0.0000 | 0.0000 |
| 0.02 | 0.0007 | 0.0000 | 0.0001 |
| 0.04 | 0.0029 | 0.0001 | 0.0006 |
| 0.06 | 0.0066 | 0.0003 | 0.0012 |
| 0.08 | 0.0120 | 0.0007 | 0.0020 |
| 0.10 | 0.0192 | 0.0013 | 0.0029 |
| 0.12 | 0.0282 | 0.0023 | 0.0038 |
| 0.14 | 0.0392 | 0.0036 | 0.0044 |
| 0.16 | 0.0520 | 0.0053 | 0.0046 |
| 0.18 | 0.0664 | 0.0073 | 0.0044 |
| 0.20 | 0.0821 | 0.0097 | 0.0038 |
| 0.22 | 0.0983 | 0.0124 | 0.0030 |
| 0.24 | 0.1144 | 0.0155 | 0.0022 |

Its rises and masses are found in the same way. A rise that is smaller than the fit's miss gives only a rough mass.

| Along | Rise (meV) | Mass (mₑ) |
| --- | --- | --- |
| [−1 2 0] | 2.90 | 2.1 |
| [2 1 0] | 0.10 | flat |
| [0 0 1] | 0.60 | 10 |

#### Effective masses

The mass that counts for conduction averages over every valley and band that the carriers occupy. With one time τ between collisions, σ = ne²τ/m, so the calculated σ/τ and n give the tensor 1/m without any knowledge of τ.

For holes at 300 K, BoltzTraP2 returned these densities and conductivities, with σ/τ in 10¹⁶ S/(m s):

| Fermi level into the band (eV) | Holes per cm³ | xx | xy | xz | yy | yz | zz |
| --- | --- | --- | --- | --- | --- | --- | --- |
| −0.310 | 1.10×10¹⁶ | 0.0000 | 0.0000 | 0.0000 | 0.0001 | 0.0000 | 0.0000 |
| −0.290 | 2.38×10¹⁶ | 0.0001 | 0.0000 | 0.0000 | 0.0002 | 0.0000 | 0.0000 |
| −0.270 | 5.17×10¹⁶ | 0.0001 | −0.0001 | 0.0000 | 0.0003 | 0.0000 | 0.0000 |
| −0.250 | 1.12×10¹⁷ | 0.0003 | −0.0001 | 0.0000 | 0.0007 | 0.0000 | 0.0000 |
| −0.230 | 2.43×10¹⁷ | 0.0007 | −0.0002 | 0.0000 | 0.0015 | 0.0000 | 0.0000 |
| −0.210 | 5.26×10¹⁷ | 0.0015 | −0.0005 | 0.0000 | 0.0034 | 0.0000 | 0.0000 |
| −0.190 | 1.14×10¹⁸ | 0.0033 | −0.0011 | 0.0000 | 0.0073 | 0.0000 | 0.0000 |
| −0.170 | 2.47×10¹⁸ | 0.0071 | −0.0024 | 0.0000 | 0.0157 | 0.0000 | 0.0000 |
| −0.150 | 5.35×10¹⁸ | 0.0154 | −0.0053 | 0.0000 | 0.0341 | −0.0001 | 0.0000 |
| −0.130 | 1.16×10¹⁹ | 0.0333 | −0.0114 | 0.0000 | 0.0735 | −0.0001 | 0.0001 |
| −0.110 | 2.50×10¹⁹ | 0.0718 | −0.0244 | 0.0000 | 0.1576 | −0.0003 | 0.0001 |
| −0.090 | 5.38×10¹⁹ | 0.1540 | −0.0514 | 0.0001 | 0.3338 | −0.0006 | 0.0003 |

Between those rows, the 1.0×10¹⁷ holes per cm³ of a net doping of 10¹⁷ have this σ/τ, in the same unit:

```
    0.000288    -0.000099     0.000000
   -0.000099     0.000638    -0.000001
    0.000000    -0.000001     0.000001
```

Dividing by ne²/mₑ = 0.2818, also in that unit, gives 1/m in 1/mₑ:

```
    0.00102    -0.00035     0.00000
   -0.00035     0.00226     0.00000
    0.00000     0.00000     0.00000
```

Its principal masses are over 30 along [0 1 0], over 30 along (0.97, 0.25, 0.00) and over 30 along [0 0 1]. The conductivity mass of grains side by side is their harmonic mean, 913 mₑ, which says only that the band is flat and its carriers are localised. The Fermi level lies 0.253 eV from the edge, inside the gap, where one parabolic band of free electrons would hold 1.41×10¹⁵ per cm³. The density-of-states mass is therefore (1.00×10¹⁷/1.41×10¹⁵)^(2/3) = 17.1 mₑ.

With four different tenths of the k-points left out of the fit, though never the two at the edges, the conductivity mass is 916.1, 916.6, 918.6 and 914.6. Its largest change, 5.8 mₑ, is taken as the error from the sampling.

For electrons at 300 K, BoltzTraP2 returned these densities and conductivities, with σ/τ in 10¹⁶ S/(m s):

| Fermi level into the band (eV) | Electrons per cm³ | xx | xy | xz | yy | yz | zz |
| --- | --- | --- | --- | --- | --- | --- | --- |
| −0.265 | 1.04×10¹⁶ | 0.0041 | −0.0034 | 0.0000 | 0.0071 | 0.0000 | 0.0002 |
| −0.245 | 2.26×10¹⁶ | 0.0089 | −0.0073 | 0.0000 | 0.0154 | 0.0000 | 0.0004 |
| −0.225 | 4.91×10¹⁶ | 0.0193 | −0.0158 | 0.0000 | 0.0334 | 0.0000 | 0.0008 |
| −0.205 | 1.06×10¹⁷ | 0.0419 | −0.0342 | 0.0001 | 0.0723 | −0.0001 | 0.0017 |
| −0.185 | 2.31×10¹⁷ | 0.0909 | −0.0741 | 0.0001 | 0.1567 | −0.0002 | 0.0038 |
| −0.165 | 5.00×10¹⁷ | 0.1969 | −0.1606 | 0.0003 | 0.3395 | −0.0004 | 0.0081 |
| −0.145 | 1.08×10¹⁸ | 0.4264 | −0.3478 | 0.0007 | 0.7352 | −0.0010 | 0.0176 |
| −0.125 | 2.34×10¹⁸ | 0.9222 | −0.7522 | 0.0015 | 1.5909 | −0.0021 | 0.0382 |
| −0.105 | 5.06×10¹⁸ | 1.9897 | −1.6225 | 0.0032 | 3.4355 | −0.0045 | 0.0824 |
| −0.085 | 1.09×10¹⁹ | 4.2700 | −3.4805 | 0.0067 | 7.3866 | −0.0096 | 0.1770 |
| −0.065 | 2.32×10¹⁹ | 9.0616 | −7.3788 | 0.0139 | 15.7383 | −0.0201 | 0.3766 |
| −0.045 | 4.88×10¹⁹ | 18.7978 | −15.2750 | 0.0270 | 32.9197 | −0.0408 | 0.7859 |
| −0.025 | 9.95×10¹⁹ | 37.3489 | −30.2150 | 0.0463 | 66.4847 | −0.0771 | 1.5843 |

Between those rows, the 1.0×10¹⁷ electrons per cm³ of a net doping of 10¹⁷ have this σ/τ, in the same unit:

```
    0.039424    -0.032162     0.000063
   -0.032162     0.067962    -0.000089
    0.000063    -0.000089     0.001631
```

Dividing by ne²/mₑ = 0.2818, also in that unit, gives 1/m in 1/mₑ:

```
    0.13990    -0.11413     0.00023
   -0.11413     0.24118    -0.00032
    0.00023    -0.00032     0.00579
```

Its principal masses are 3.2 along [−1 2 0], 15 along [2 1 0] and over 30 along [0 0 1]. The conductivity mass of grains side by side is their harmonic mean, 7.75 mₑ. The Fermi level lies 0.207 eV from the edge, inside the gap, where one parabolic band of free electrons would hold 8.39×10¹⁵ per cm³. The density-of-states mass is therefore (1.00×10¹⁷/8.39×10¹⁵)^(2/3) = 5.22 mₑ.

With four different tenths of the k-points left out of the fit, though never the two at the edges, the conductivity mass is 7.770, 7.854, 7.678 and 7.666. Its largest change, 0.099 mₑ, is taken as the error from the sampling. BoltzTraP2's four fits and sums, for both carriers, took 12 s on 4 CPUs (AMD EPYC).

Hotter carriers reach further from the edge, where a band is no longer a parabola and other valleys begin:

| Carriers | T (K) | Lightest | Middle | Heaviest | Conductivity mass | Density-of-states mass |
| --- | --- | --- | --- | --- | --- | --- |
| holes | 300 | over 30 | over 30 | over 30 | over 30 | 17.1 |
| holes | 600 | over 30 | over 30 | over 30 | over 30 | 16.8 |
| holes | 900 | over 30 | over 30 | over 30 | over 30 | 15.9 |
| electrons | 300 | 3.17 | 15.2 | over 30 | 7.75 | 5.22 |
| electrons | 600 | 4.70 | 18.1 | over 30 | 10.9 | 4.83 |
| electrons | 900 | 6.44 | 22.7 | over 30 | 14.5 | 4.52 |

#### The undoped crystal

A band holds carriers as N = 2(m kT/2πħ²)^(3/2) levels at its edge would, with m the density-of-states mass above. Heat then excites nᵢ = √(N_c N_v) exp(−E_g/2kT) of each kind. The gap is 1.625 eV, as these bands have it, and is kept at its value for atoms at rest.

| T (K) | N_c (per cm³) | N_v (per cm³) | E_g/2kT | nᵢ (per cm³) | Fermi level above the valence top (eV) |
| --- | --- | --- | --- | --- | --- |
| 300 | 2.99×10²⁰ | 1.77×10²¹ | 31.43 | 1.62×10⁷ | 0.836 |
| 600 | 7.54×10²⁰ | 4.87×10²¹ | 15.72 | 2.86×10¹⁴ | 0.861 |
| 900 | 1.25×10²¹ | 8.24×10²¹ | 10.48 | 9.04×10¹⁶ | 0.886 |

### The polymorph's means

Each ordering counts by the share that it stands for at 300 K, among those that have the value.

| Ordering | Share | Holes' mass | Electrons' mass |
| --- | --- | --- | --- |
| F3-1 | 0.397 | 1900 | 9.77 |
| F3-27 | 0.592 | 913 | 7.75 |
| Mean | 0.990 | none | 8.56 |

#### Limits

A mass's error bar is its largest change when a tenth of the k-points is left out of the fit. That covers the sampling alone, and not the functional or the model. Spin–orbit coupling is left out of F3-1 and F3-27, though heavy elements make up much of a band edge in the run that relaxed the cell, so that side's mass is uncertain. U − J is 5.8 eV on Eu f, as fixed by matching HSE06's gap in this compound. For F3-1: The moments were started parallel, as in the lowest of the calculated orders that fit this cell, though those were compared in another arrangement of the atoms, and the cell ended with 28.0 μB. That state is kept at every temperature. That parts the two spins' edges by over 1.2 eV for holes and 28 meV for electrons. For F3-27: The moments were started parallel, as in the lowest of the calculated orders that fit this cell, and the cell ended with 28.0 μB. That state is kept at every temperature. That parts the two spins' edges by over 1.2 eV for holes and 16 meV for electrons. Once heat disorders the moments both spins would count alike, which can double a band's effective density of states and add up to (k/e) ln 2 to the size of its Seebeck coefficient. Spin–orbit coupling is left out, though it's strong in the open f shell of Eu. So the moments are of spin alone, and wherever f states carry the current these values may be off by far more than their error bars. Any open shell's filling is the one in which the run settled, and wasn't compared with others. No Boltzmann mobility is given. Moments that heat has disordered would scatter the carriers and change their bands, which this calculation leaves out. Whether the crystal can be doped is a question for its defects.

## Thermoelectric transport

The bands are VASP's, in r²SCAN, with a Hubbard U where the polymorph has one.

### Thermoelectric transport in SrEuCdSe3O9 (F3)

The values are means over the orderings F3-1 (40%) and F3-27 (59%), by the shares that they stand for at 300 K. The other 1% of the polymorph is left out, and may differ. Each is treated as a perfect crystal, so the scattering by disorder among them is left out. The bands, and any rates of scattering, are those of the calculation of the carriers.

### Ordering F3-1

#### From the bands alone

The Seebeck coefficient S is the mean entropy that a carrier takes with it, over its charge. It depends on how the time between collisions changes with energy, and not on its size, so with few carriers, all of one kind, the bands nearly settle it. Rigid bands are filled to each doping. Two simple models show how much it hangs on the scattering: one time for all carriers, and a rate in proportion to the density of states, as sound waves give. σ/τ is the conductivity for each second of that one time. A mean S is tr(σS)/tr σ, in which each direction counts by its conductivity, so off-diagonal terms can put it outside the three entries shown. The second model's rate can turn the sign of S, which is that model's doing and no prediction. Where heat excites about as many carriers as the doping gives, electrons and holes cancel in S, which then hangs on the gap and on the ratio of their times.

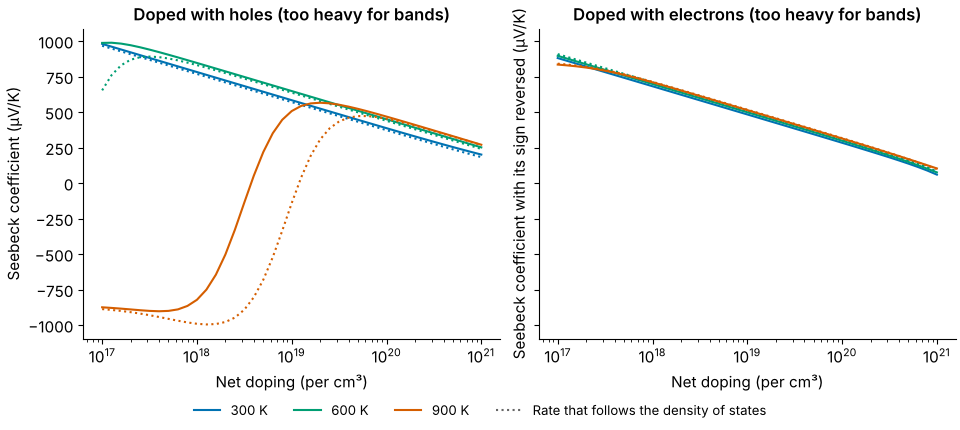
The Seebeck coefficient of ordering F3-1 of SrEuCdSe3O9 (F3) from its bands alone, for grains side by side. Solid lines give every carrier the same time between collisions, and dotted ones a rate of scattering in proportion to the density of states. Where the carriers are too heavy for bands, the values are only formal.

With holes, which are too heavy for band transport, so that these are formal values, BoltzTraP2's sums give the following, with S in μV/K:

| T (K) | Net doping per cm³ | Fermi level into the band (eV) | S xx | S yy | S zz | Mean S | Mean S in the second model | σ/τ (S/(m s)) |
| --- | --- | --- | --- | --- | --- | --- | --- | --- |
| 300 | 10¹⁷ | −0.256 | +971 | +987 | +963 | +980 | +966 | 1.48×10¹² |
| 300 | 3×10¹⁷ | −0.227 | +876 | +893 | +868 | +885 | +872 | 4.45×10¹² |
| 300 | 10¹⁸ | −0.196 | +772 | +789 | +764 | +781 | +768 | 1.48×10¹³ |
| 300 | 3×10¹⁸ | −0.168 | +678 | +694 | +670 | +687 | +673 | 4.45×10¹³ |
| 300 | 10¹⁹ | −0.136 | +574 | +591 | +566 | +583 | +570 | 1.48×10¹⁴ |
| 300 | 3×10¹⁹ | −0.108 | +480 | +496 | +471 | +489 | +475 | 4.43×10¹⁴ |
| 300 | 10²⁰ | −0.076 | +377 | +394 | +369 | +386 | +372 | 1.46×10¹⁵ |
| 300 | 3×10²⁰ | −0.047 | +285 | +303 | +276 | +295 | +279 | 4.23×10¹⁵ |
| 300 | 10²¹ | −0.011 | +188 | +210 | +181 | +200 | +182 | 1.28×10¹⁶ |
| 600 | 10¹⁷ | −0.555 | +1009 | +973 | +712 | +987 | +653 | 8.99×10¹¹ |
| 600 | 3×10¹⁷ | −0.499 | +944 | +944 | +906 | +943 | +891 | 2.65×10¹² |
| 600 | 10¹⁸ | −0.436 | +843 | +848 | +839 | +845 | +830 | 8.80×10¹² |
| 600 | 3×10¹⁸ | −0.379 | +749 | +754 | +748 | +751 | +740 | 2.64×10¹³ |
| 600 | 10¹⁹ | −0.317 | +645 | +651 | +644 | +648 | +636 | 8.79×10¹³ |
| 600 | 3×10¹⁹ | −0.260 | +550 | +556 | +550 | +553 | +542 | 2.63×10¹⁴ |
| 600 | 10²⁰ | −0.198 | +447 | +452 | +446 | +449 | +438 | 8.74×10¹⁴ |
| 600 | 3×10²⁰ | −0.140 | +352 | +358 | +352 | +355 | +343 | 2.59×10¹⁵ |
| 600 | 10²¹ | −0.074 | +249 | +253 | +250 | +251 | +240 | 8.27×10¹⁵ |
| 900 | 10¹⁷ | −0.805 | −866 | −874 | −1136 | −875 | −888 | 2.44×10¹⁴ |
| 900 | 3×10¹⁷ | −0.767 | −874 | −901 | −1177 | −899 | −928 | 1.51×10¹⁴ |
| 900 | 10¹⁸ | −0.689 | −678 | −850 | −1249 | −822 | −991 | 6.11×10¹³ |
| 900 | 3×10¹⁸ | −0.606 | +104 | −288 | −1226 | −182 | −907 | 3.70×10¹³ |
| 900 | 10¹⁹ | −0.513 | +577 | +464 | −567 | +507 | −141 | 6.62×10¹³ |
| 900 | 3×10¹⁹ | −0.428 | +565 | +547 | +291 | +554 | +425 | 1.83×10¹⁴ |
| 900 | 10²⁰ | −0.334 | +471 | +466 | +442 | +468 | +452 | 6.02×10¹⁴ |
| 900 | 3×10²⁰ | −0.248 | +378 | +373 | +373 | +374 | +370 | 1.79×10¹⁵ |
| 900 | 10²¹ | −0.151 | +273 | +268 | +272 | +270 | +267 | 5.76×10¹⁵ |

With four different tenths of the k-points left out of the fit, the mean S at 300 K and 10¹⁹ holes per cm³ is +581.6, +582.8, +582.7 and +582.9.

With electrons, which are too heavy for band transport, so that these are formal values, BoltzTraP2's sums give the following, with S in μV/K:

| T (K) | Net doping per cm³ | Fermi level into the band (eV) | S xx | S yy | S zz | Mean S | Mean S in the second model | σ/τ (S/(m s)) |
| --- | --- | --- | --- | --- | --- | --- | --- | --- |
| 300 | 10¹⁷ | −0.215 | −863 | −886 | −815 | −880 | −898 | 2.89×10¹⁴ |
| 300 | 3×10¹⁷ | −0.187 | −768 | −792 | −720 | −785 | −803 | 8.66×10¹⁴ |
| 300 | 10¹⁸ | −0.156 | −664 | −688 | −617 | −681 | −700 | 2.89×10¹⁵ |
| 300 | 3×10¹⁸ | −0.127 | −569 | −593 | −522 | −587 | −605 | 8.65×10¹⁵ |
| 300 | 10¹⁹ | −0.096 | −466 | −489 | −418 | −483 | −501 | 2.88×10¹⁶ |
| 300 | 3×10¹⁹ | −0.067 | −371 | −394 | −324 | −388 | −407 | 8.63×10¹⁶ |
| 300 | 10²⁰ | −0.034 | −266 | −289 | −220 | −283 | −304 | 2.86×10¹⁷ |
| 300 | 3×10²⁰ | +0.001 | −170 | −190 | −126 | −185 | −209 | 8.42×10¹⁷ |
| 300 | 10²¹ | +0.059 | −51 | −59 | −35 | −59 | −79 | 2.54×10¹⁸ |
| 600 | 10¹⁷ | −0.465 | −890 | −896 | −989 | −896 | −908 | 2.32×10¹⁴ |
| 600 | 3×10¹⁷ | −0.408 | −795 | −801 | −895 | −801 | −813 | 6.96×10¹⁴ |
| 600 | 10¹⁸ | −0.346 | −691 | −698 | −791 | −697 | −709 | 2.32×10¹⁵ |
| 600 | 3×10¹⁸ | −0.289 | −597 | −603 | −696 | −602 | −615 | 6.96×10¹⁵ |
| 600 | 10¹⁹ | −0.226 | −493 | −499 | −593 | −498 | −511 | 2.32×10¹⁶ |
| 600 | 3×10¹⁹ | −0.169 | −398 | −404 | −501 | −403 | −415 | 6.93×10¹⁶ |
| 600 | 10²⁰ | −0.104 | −293 | −298 | −404 | −298 | −310 | 2.28×10¹⁷ |
| 600 | 3×10²⁰ | −0.040 | −194 | −198 | −330 | −198 | −209 | 6.61×10¹⁷ |
| 600 | 10²¹ | +0.052 | −78 | −71 | −311 | −75 | −81 | 1.82×10¹⁸ |
| 900 | 10¹⁷ | −0.659 | −832 | −831 | −1088 | −834 | −840 | 4.26×10¹⁴ |
| 900 | 3×10¹⁷ | −0.621 | −794 | −791 | −1046 | −794 | −798 | 6.97×10¹⁴ |
| 900 | 10¹⁸ | −0.544 | −710 | −706 | −961 | −709 | −713 | 1.88×10¹⁵ |
| 900 | 3×10¹⁸ | −0.461 | −618 | −614 | −868 | −617 | −620 | 5.50×10¹⁵ |
| 900 | 10¹⁹ | −0.367 | −514 | −510 | −765 | −513 | −516 | 1.83×10¹⁶ |
| 900 | 3×10¹⁹ | −0.281 | −420 | −415 | −671 | −418 | −421 | 5.45×10¹⁶ |
| 900 | 10²⁰ | −0.186 | −315 | −310 | −569 | −313 | −316 | 1.79×10¹⁷ |
| 900 | 3×10²⁰ | −0.093 | −218 | −211 | −480 | −216 | −217 | 5.14×10¹⁷ |
| 900 | 10²¹ | +0.030 | −111 | −96 | −383 | −103 | −98 | 1.42×10¹⁸ |

With four different tenths of the k-points left out of the fit, the mean S at 300 K and 10¹⁹ electrons per cm³ is −480.2, −482.4, −482.9 and −483.4.

### Ordering F3-27

#### From the bands alone

The Seebeck coefficient S is the mean entropy that a carrier takes with it, over its charge. It depends on how the time between collisions changes with energy, and not on its size, so with few carriers, all of one kind, the bands nearly settle it. Rigid bands are filled to each doping. Two simple models show how much it hangs on the scattering: one time for all carriers, and a rate in proportion to the density of states, as sound waves give. σ/τ is the conductivity for each second of that one time. A mean S is tr(σS)/tr σ, in which each direction counts by its conductivity, so off-diagonal terms can put it outside the three entries shown. The second model's rate can turn the sign of S, which is that model's doing and no prediction. Where heat excites about as many carriers as the doping gives, electrons and holes cancel in S, which then hangs on the gap and on the ratio of their times.

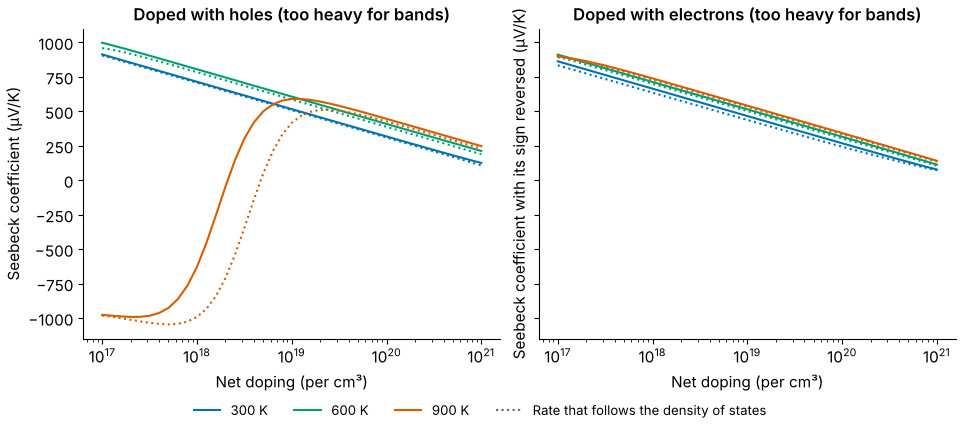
The Seebeck coefficient of ordering F3-27 of SrEuCdSe3O9 (F3) from its bands alone, for grains side by side. Solid lines give every carrier the same time between collisions, and dotted ones a rate of scattering in proportion to the density of states. Where the carriers are too heavy for bands, the values are only formal.

With holes, which are too heavy for band transport, so that these are formal values, BoltzTraP2's sums give the following, with S in μV/K:

| T (K) | Net doping per cm³ | Fermi level into the band (eV) | S xx | S yy | S zz | Mean S | Mean S in the second model | σ/τ (S/(m s)) |
| --- | --- | --- | --- | --- | --- | --- | --- | --- |
| 300 | 10¹⁷ | −0.253 | +976 | +891 | +995 | +913 | +906 | 3.09×10¹² |
| 300 | 3×10¹⁷ | −0.225 | +881 | +796 | +900 | +818 | +811 | 9.26×10¹² |
| 300 | 10¹⁸ | −0.193 | +777 | +692 | +796 | +715 | +707 | 3.09×10¹³ |
| 300 | 3×10¹⁸ | −0.165 | +682 | +598 | +702 | +620 | +613 | 9.25×10¹³ |
| 300 | 10¹⁹ | −0.134 | +579 | +494 | +598 | +516 | +509 | 3.07×10¹⁴ |
| 300 | 3×10¹⁹ | −0.105 | +484 | +399 | +504 | +422 | +414 | 9.15×10¹⁴ |
| 300 | 10²⁰ | −0.074 | +380 | +295 | +401 | +318 | +310 | 2.97×10¹⁵ |
| 300 | 3×10²⁰ | −0.044 | +284 | +200 | +311 | +224 | +214 | 8.22×10¹⁵ |
| 300 | 10²¹ | −0.008 | +175 | +97 | +221 | +126 | +108 | 2.12×10¹⁶ |
| 600 | 10¹⁷ | −0.558 | +1026 | +979 | +936 | +998 | +959 | 1.02×10¹² |
| 600 | 3×10¹⁷ | −0.501 | +936 | +891 | +962 | +909 | +886 | 3.04×10¹² |
| 600 | 10¹⁸ | −0.439 | +832 | +787 | +873 | +805 | +784 | 1.01×10¹³ |
| 600 | 3×10¹⁸ | −0.382 | +738 | +693 | +779 | +711 | +690 | 3.04×10¹³ |
| 600 | 10¹⁹ | −0.320 | +634 | +589 | +676 | +607 | +586 | 1.01×10¹⁴ |
| 600 | 3×10¹⁹ | −0.263 | +539 | +494 | +581 | +512 | +492 | 3.03×10¹⁴ |
| 600 | 10²⁰ | −0.201 | +436 | +391 | +477 | +409 | +388 | 9.98×10¹⁴ |
| 600 | 3×10²⁰ | −0.143 | +341 | +297 | +383 | +315 | +293 | 2.91×10¹⁵ |
| 600 | 10²¹ | −0.078 | +236 | +195 | +280 | +213 | +189 | 8.75×10¹⁵ |
| 900 | 10¹⁷ | −0.845 | −960 | −981 | −1076 | −976 | −980 | 1.04×10¹⁴ |
| 900 | 3×10¹⁷ | −0.786 | −923 | −992 | −1138 | −985 | −1031 | 5.06×10¹³ |
| 900 | 10¹⁸ | −0.699 | −362 | −666 | −1208 | −629 | −992 | 2.14×10¹³ |
| 900 | 3×10¹⁸ | −0.614 | +441 | +193 | −1093 | +268 | −393 | 2.20×10¹³ |
| 900 | 10¹⁹ | −0.521 | +626 | +565 | −193 | +590 | +416 | 5.72×10¹³ |
| 900 | 3×10¹⁹ | −0.435 | +562 | +529 | +439 | +544 | +507 | 1.67×10¹⁴ |
| 900 | 10²⁰ | −0.342 | +462 | +432 | +476 | +446 | +427 | 5.52×10¹⁴ |
| 900 | 3×10²⁰ | −0.256 | +368 | +338 | +395 | +352 | +334 | 1.63×10¹⁵ |
| 900 | 10²¹ | −0.160 | +263 | +234 | +292 | +248 | +230 | 5.11×10¹⁵ |

With four different tenths of the k-points left out of the fit, the mean S at 300 K and 10¹⁹ holes per cm³ is +516.1, +515.7, +515.7 and +515.9.

With electrons, which are too heavy for band transport, so that these are formal values, BoltzTraP2's sums give the following, with S in μV/K:

| T (K) | Net doping per cm³ | Fermi level into the band (eV) | S xx | S yy | S zz | Mean S | Mean S in the second model | σ/τ (S/(m s)) |
| --- | --- | --- | --- | --- | --- | --- | --- | --- |
| 300 | 10¹⁷ | −0.207 | −852 | −896 | −894 | −863 | −834 | 3.63×10¹⁴ |
| 300 | 3×10¹⁷ | −0.179 | −758 | −801 | −799 | −768 | −740 | 1.09×10¹⁵ |
| 300 | 10¹⁸ | −0.147 | −654 | −697 | −695 | −665 | −636 | 3.63×10¹⁵ |
| 300 | 3×10¹⁸ | −0.119 | −559 | −603 | −601 | −570 | −541 | 1.09×10¹⁶ |
| 300 | 10¹⁹ | −0.088 | −456 | −499 | −498 | −466 | −438 | 3.62×10¹⁶ |
| 300 | 3×10¹⁹ | −0.058 | −361 | −404 | −405 | −372 | −344 | 1.08×10¹⁷ |
| 300 | 10²⁰ | −0.025 | −258 | −300 | −306 | −269 | −244 | 3.53×10¹⁷ |
| 300 | 3×10²⁰ | +0.010 | −166 | −204 | −223 | −176 | −157 | 9.99×10¹⁷ |
| 300 | 10²¹ | +0.064 | −71 | −93 | −141 | −78 | −73 | 2.71×10¹⁸ |
| 600 | 10¹⁷ | −0.462 | −906 | −926 | −988 | −912 | −899 | 2.58×10¹⁴ |
| 600 | 3×10¹⁷ | −0.405 | −811 | −831 | −894 | −817 | −804 | 7.74×10¹⁴ |
| 600 | 10¹⁸ | −0.343 | −707 | −727 | −790 | −713 | −700 | 2.58×10¹⁵ |
| 600 | 3×10¹⁸ | −0.286 | −613 | −633 | −695 | −619 | −606 | 7.73×10¹⁵ |
| 600 | 10¹⁹ | −0.223 | −509 | −529 | −592 | −515 | −502 | 2.57×10¹⁶ |
| 600 | 3×10¹⁹ | −0.166 | −414 | −434 | −497 | −420 | −407 | 7.69×10¹⁶ |
| 600 | 10²⁰ | −0.102 | −310 | −329 | −394 | −316 | −304 | 2.52×10¹⁷ |
| 600 | 3×10²⁰ | −0.039 | −215 | −232 | −301 | −221 | −210 | 7.25×10¹⁷ |
| 600 | 10²¹ | +0.043 | −111 | −120 | −199 | −114 | −106 | 2.06×10¹⁸ |
| 900 | 10¹⁷ | −0.699 | −896 | −905 | −985 | −900 | −893 | 2.98×10¹⁴ |
| 900 | 3×10¹⁷ | −0.640 | −835 | −841 | −921 | −836 | −828 | 6.31×10¹⁴ |
| 900 | 10¹⁸ | −0.553 | −738 | −744 | −823 | −739 | −731 | 1.96×10¹⁵ |
| 900 | 3×10¹⁸ | −0.468 | −644 | −650 | −729 | −645 | −637 | 5.82×10¹⁵ |
| 900 | 10¹⁹ | −0.374 | −540 | −547 | −625 | −541 | −533 | 1.94×10¹⁶ |
| 900 | 3×10¹⁹ | −0.289 | −446 | −452 | −531 | −447 | −438 | 5.79×10¹⁶ |
| 900 | 10²⁰ | −0.193 | −342 | −347 | −427 | −343 | −334 | 1.90×10¹⁷ |
| 900 | 3×10²⁰ | −0.103 | −247 | −251 | −332 | −247 | −239 | 5.50×10¹⁷ |
| 900 | 10²¹ | +0.009 | −143 | −142 | −227 | −141 | −135 | 1.60×10¹⁸ |

With four different tenths of the k-points left out of the fit, the mean S at 300 K and 10¹⁹ electrons per cm³ is −465.6, −463.7, −465.1 and −462.9.

#### Limits

The error bar on a Seebeck coefficient from the bands alone is its largest change when a tenth of the k-points is left out of the fit. That covers the sampling alone, and not the functional or the model. Spin–orbit coupling is left out of F3-1 and F3-27, though heavy elements make up much of a band edge in the run that relaxed the cell, so that side's mass is uncertain. U − J is 5.8 eV on Eu f, as fixed by matching HSE06's gap in this compound. For F3-1: The moments were started parallel, as in the lowest of the calculated orders that fit this cell, though those were compared in another arrangement of the atoms, and the cell ended with 28.0 μB. That state is kept at every temperature. That parts the two spins' edges by over 1.2 eV for holes and 28 meV for electrons. For F3-27: The moments were started parallel, as in the lowest of the calculated orders that fit this cell, and the cell ended with 28.0 μB. That state is kept at every temperature. That parts the two spins' edges by over 1.2 eV for holes and 16 meV for electrons. Once heat disorders the moments both spins would count alike, which can double a band's effective density of states and add up to (k/e) ln 2 to the size of its Seebeck coefficient. Spin–orbit coupling is left out, though it's strong in the open f shell of Eu. So the moments are of spin alone, and wherever f states carry the current these values may be off by far more than their error bars. Any open shell's filling is the one in which the run settled, and wasn't compared with others. No power factor is given. Moments that heat has disordered would scatter the carriers and change their bands, which this calculation leaves out. The holes are so heavy that they may hop, and the Seebeck coefficient of a band then doesn't apply. The electrons are so heavy that they may hop, and the Seebeck coefficient of a band then doesn't apply. The bands are taken as rigid, and as they are at 0 K. Whether the crystal can be doped so far, or survives these temperatures, isn't decided here.
